# Simulated properties of ZnCr2CuI2Br8, polymorph F1

The nominal charges in ZnCr2CuI2Br8 are Zn +2, Cr +3, Cu +2, I -1 and Br -1. A structure search gave the polymorphs and their orderings their names. “The learned potential” is the interatomic potential of that search. Our DFT code, like VASP, is a plane-wave DFT code. r²SCAN+EpsX is a hybrid whose share of exact exchange is set by the crystal's calculated ε∞. These logs supplement a report on the compound, whose other calculations supply the inputs that aren't derived here.

F1-205, an ordering of polymorph F1, as relaxed in r²SCAN+rVV10 with no U, in fractional coordinates:
P1; a 8.714, b 9.017, c 10.905, α 109.5, β 99.4, γ 91.1
Zn 0.736 0.834 0.844
Zn 0.616 0.748 0.088
Cr 0.037 0.788 0.592
Cr 0.003 0.178 0.837
Cr 0.354 0.390 0.098
Cr 0.517 0.191 0.332
Cu 0.845 0.385 0.589
Cu 0.216 0.800 0.330
I 0.333 0.866 0.572
I 0.129 0.503 0.597
I 0.223 0.086 0.336
I 0.057 0.294 0.102
Br 0.956 0.057 0.590
Br 0.902 0.433 0.825
Br 0.968 0.683 0.347
Br 0.793 0.288 0.349
Br 0.102 0.917 0.838
Br 0.763 0.698 0.613
Br 0.872 0.838 0.058
Br 0.457 0.126 0.088
Br 0.421 0.458 0.343
Br 0.625 0.479 0.086
Br 0.486 0.723 0.864
Br 0.278 0.285 0.850
Br 0.725 0.100 0.843
Br 0.605 0.919 0.312
Br 0.261 0.655 0.110
Br 0.577 0.282 0.577
Zn has 4 Br at 2.41–2.47 Å; Cr has 6 I/Br at 2.48–2.72 Å; Cu has 4 or 5 I/Br at 2.42–2.86 Å.
By those neighbours, the Zn polyhedra share edges with one another and form isolated groups; the Cr polyhedra share edges with one another and form isolated groups; no two Cu share an anion. All the bonds between cations and anions together form a three-dimensional network.

F1-21, an ordering of polymorph F1, as relaxed in r²SCAN+rVV10 with no U, in fractional coordinates:
P1; a 8.540, b 9.001, c 10.993, α 109.3, β 97.3, γ 92.1
Zn 0.238 0.831 0.342
Zn 0.727 0.834 0.836
Cr 0.052 0.786 0.591
Cr 0.017 0.178 0.838
Cr 0.541 0.785 0.090
Cr 0.502 0.176 0.335
Cu 0.859 0.399 0.595
Cu 0.344 0.379 0.086
I 0.807 0.278 0.343
I 0.848 0.852 0.072
I 0.629 0.498 0.085
I 0.566 0.298 0.594
Br 0.334 0.846 0.567
Br 0.977 0.058 0.595
Br 0.929 0.437 0.827
Br 0.123 0.519 0.592
Br 0.985 0.693 0.349
Br 0.219 0.099 0.348
Br 0.106 0.909 0.835
Br 0.767 0.704 0.608
Br 0.069 0.285 0.080
Br 0.463 0.055 0.092
Br 0.403 0.431 0.321
Br 0.477 0.697 0.846
Br 0.299 0.272 0.849
Br 0.728 0.105 0.846
Br 0.591 0.907 0.335
Br 0.261 0.694 0.109
Zn has 4 I/Br at 2.40–2.62 Å; Cr has 6 I/Br at 2.48–2.72 Å; Cu has 5 I/Br at 2.44–2.89 Å.
By those neighbours, no two Zn share an anion; the Cr polyhedra share edges with one another and form isolated groups; no two Cu share an anion. All the bonds between cations and anions together form a three-dimensional network.

F1-66, an ordering of polymorph F1, as relaxed in r²SCAN+rVV10 with no U, in fractional coordinates:
P1; a 8.569, b 9.018, c 10.966, α 109.5, β 97.6, γ 92.4
Zn 0.232 0.833 0.336
Zn 0.734 0.832 0.839
Cr 0.045 0.788 0.591
Cr 0.006 0.178 0.837
Cr 0.551 0.789 0.089
Cr 0.515 0.179 0.340
Cu 0.845 0.381 0.587
Cu 0.350 0.385 0.092
I 0.351 0.856 0.575
I 0.130 0.499 0.586
I 0.057 0.296 0.098
I 0.633 0.500 0.084
Br 0.971 0.058 0.593
Br 0.910 0.433 0.822
Br 0.981 0.699 0.346
Br 0.796 0.275 0.350
Br 0.228 0.103 0.345
Br 0.094 0.910 0.838
Br 0.765 0.694 0.607
Br 0.832 0.852 0.066
Br 0.475 0.060 0.095
Br 0.423 0.436 0.327
Br 0.483 0.694 0.846
Br 0.289 0.276 0.854
Br 0.720 0.098 0.840
Br 0.606 0.912 0.334
Br 0.269 0.700 0.107
Br 0.569 0.288 0.582
Zn has 4 I/Br at 2.40–2.62 Å; Cr has 6 I/Br at 2.48–2.72 Å; Cu has 5 I/Br at 2.43–2.91 Å.
By those neighbours, no two Zn share an anion; the Cr polyhedra share edges with one another and form isolated groups; no two Cu share an anion. All the bonds between cations and anions together form a three-dimensional network.

A calculation below may use another cell or other axes, or relax the structure again.

## Magnetism of ZnCr2CuI2Br8, polymorph F1

These runs look for the magnetic ground state. They fix a Hubbard U, try several fillings of the open shells, and go on to compare spin orders where there are any to compare.

Starting structure, polymorph F1 (state F1-1), as r²SCAN+rVV10 relaxed it
atoms  volume (Å³ an atom)
14     28.149

Our DFT code, linear response in r²SCAN+U, polymorph F1, in a first state, with U in = Cr 4.0 eV, Cu 4.0 eV, cell repeated 1×1×1
Crystal: 14 atoms, lattice volume = 394.082 Å³
Cr (atom 0 and its equivalents): n₀ = 4.4761, χ₀ = -0.3375 eV⁻¹, χ = -0.1500 eV⁻¹, U = 3.703 eV
Cr (atom 1 and its equivalents): n₀ = 4.5578, χ₀ = -0.3443 eV⁻¹, χ = -0.1498 eV⁻¹, U = 3.770 eV
Cu (atom 2 and its equivalents): n₀ = 9.7603, χ₀ = -0.0951 eV⁻¹, χ = -0.0529 eV⁻¹, U = 8.389 eV

Our DFT code, linear response in r²SCAN+U, polymorph F1, in the lowest state of an earlier search, with U in = Cr 3.74 eV, Cu 8.39 eV, cell repeated 1×1×1
Crystal: 14 atoms, lattice volume = 394.082 Å³
Cr (atom 0 and its equivalents): n₀ = 4.4788, χ₀ = -0.3404 eV⁻¹, χ = -0.1511 eV⁻¹, U = 3.681 eV
Cr (atom 1 and its equivalents): n₀ = 4.5585, χ₀ = -0.3487 eV⁻¹, χ = -0.1515 eV⁻¹, U = 3.732 eV
Cu (atom 2 and its equivalents): n₀ = 9.8490, χ₀ = -0.0499 eV⁻¹, χ = -0.0327 eV⁻¹, U = 10.490 eV

Our DFT code, linear response in r²SCAN+U, polymorph F1, in the lowest state of an earlier search, with U in = Cr 3.71 eV, Cu 10.49 eV, cell repeated 1×1×1
Crystal: 14 atoms, lattice volume = 394.082 Å³
Cr (atom 0 and its equivalents): n₀ = 4.4788, χ₀ = -0.3406 eV⁻¹, χ = -0.1512 eV⁻¹, U = 3.676 eV
Cr (atom 1 and its equivalents): n₀ = 4.5582, χ₀ = -0.3491 eV⁻¹, χ = -0.1517 eV⁻¹, U = 3.725 eV
Cu (atom 2 and its equivalents): n₀ = 9.8796, χ₀ = -0.0354 eV⁻¹, χ = -0.0248 eV⁻¹, U = 11.978 eV

Our DFT code, linear response in r²SCAN+U, polymorph F1, in the lowest state of the search below, with U in = Cr 3.7 eV, Cu 11.98 eV, cell repeated 1×1×1
Crystal: 14 atoms, lattice volume = 394.082 Å³
Cr (atom 0 and its equivalents): n₀ = 4.4787, χ₀ = -0.3406 eV⁻¹, χ = -0.1512 eV⁻¹, U = 3.676 eV
Cr (atom 1 and its equivalents): n₀ = 4.5579, χ₀ = -0.3493 eV⁻¹, χ = -0.1518 eV⁻¹, U = 3.724 eV
Cu (atom 2 and its equivalents): n₀ = 9.8968, χ₀ = -0.0278 eV⁻¹, χ = -0.0203 eV⁻¹, U = 13.207 eV

Mean energy of the shell's filled levels (eV), polymorph F1, and the U at which r²SCAN+U meets HSE06: U in + (HSE06 − at U in) / (at U in + 1 − at U in)
element  measured from                       HSE06  at U in  at U in + 1  U (eV)
Cu       the mean of the filled Br p levels  0.104  -3.359   -3.773       3.6



Occupation-matrix control in r²SCAN+U, polymorph F1, Cr with 3 electrons: 12 of 12 starts converged, and the lowest 10 end within 1 meV an ion of each other
above lowest (eV an ion)  gap (eV)  moments (μB)
0.0000                    0.00      Cr +3.09,+3.18 Cu -0.00 Br |m| 0.05 to 0.10

Occupation-matrix control in r²SCAN+U, polymorph F1, Cu with 10 electrons: 1 of 1 starts converged (the shell has 1 high-spin filling), and the lowest 1 are listed
start                                     above lowest (eV an ion)  gap (eV)  moments (μB)
↑ z2 xz yz x2-y2 xy, ↓ z2 xz yz x2-y2 xy  0.0000                    0.00      Cr +3.09,+3.18 Cu -0.00 Br |m| 0.05 to 0.10

U-ramping in r²SCAN+U, polymorph F1
share of U  E (eV)        gap (eV)
0           -54132.74635  0.0
0.1         -54132.16038  0.0
0.2         -54131.59306  0.0
0.4         -54130.51408  0.0
0.6         -54129.5072   0.0
0.8         -54128.56706  0.0
1           -54127.68637  0.0

The routes to the ground state at that U, polymorph F1. Each is named for its start, which the run is free to leave. The fillings tried have the nominal charge's count of electrons, or one within an electron of it. Where none of them beat the state that the search began with, an element's lowest filling is that state's
route                          E (eV)        gap (eV)  moments (μB)
lowest of all                  -54127.68637  0.0       Cr +3.09,+3.18 Cu -0.00 Br -0.06,-0.10,-0.07,-0.08,-0.06,-0.05,-0.10,-0.05
each element's lowest filling  -54127.68637  0.0       Cr +3.09,+3.18 Cu -0.00 Br -0.06,-0.10,-0.07,-0.08,-0.06,-0.05,-0.10,-0.05
Our code's search              -54127.68637  0.0       Cr +3.09,+3.18 Cu -0.00 Br -0.06,-0.10,-0.07,-0.08,-0.06,-0.05,-0.10,-0.05
U-ramping                      -54127.68637  0.0       Cr +3.09,+3.18 Cu -0.00 Br -0.06,-0.10,-0.07,-0.08,-0.06,-0.05,-0.10,-0.05

Unlike fillings after relaxation of the cell and atoms in r²SCAN+U+D4, polymorph F1. The spin orders are calculated on filling 1
state      atoms  volume (Å³ an atom)  space group  E (eV)        gap (eV)  moments (μB)
filling 1  14     28.959               P1           -54129.41805  0.0       Cr +3.13,+3.24 Cu -0.01 Br -0.06,-0.11,-0.09,-0.10,-0.07,-0.06,-0.11,-0.05
filling 2  14     28.762               P1           -54126.81048  0.0       Cr +1.09,+1.23 Cu -0.01

The same in HSE06+D4, polymorph F1
state      E (eV)        gap (eV)  moments (μB)
filling 1  -54026.59686  0.0       Cr +2.95,+3.01 Cu -0.04
filling 2  -54024.32034  0.0       Cr +0.99,+1.03 Cu -0.02

The primitive cell to which the supercells and wavevectors below refer, and its spins, polymorph F1
a =   6.7472  -0.0675  -0.0291  (Å; length 6.748)
b =   1.8003   6.9386   0.0331  (Å; length 7.168)
c =   2.5855   1.4597   8.6352  (Å; length 9.131)
element  fractional position   moment (μB)
Cr       0.6379 0.5390 0.2199  +3.13
Cr       0.8333 0.8305 0.8287  +3.24

The order that is called the lowest from here on, polymorph F1
uudd in 100/020/001

Heisenberg fit, E = −Σ J s·s′ over pairs of unit spins within 7.0 Å, polymorph F1: 19 orders, rms energy 19.006 meV, rms miss of an order that is left out 16.077 meV
pair   distance (Å)  pairs a cell  J (meV)         error (meV)
Cr–Cr  3.76–3.76     1             6.466           2.826
Cr–Cr  6.54–6.54     1             not determined
Cr–Cr  6.75–6.75     2             not determined
Cr–Cr  6.80–6.80     1             not determined
Cr–Cr  6.91–6.92     2             not determined
Cr–Cr  6.96–6.96     1             not determined

No Monte Carlo for polymorph F1, as the fit doesn't determine the couplings: it misses an order that is left out by over two fifths of the rms energy
range of the orders' energies, a spin, over k_B (K): 351

The lowest order after its own relaxation in r²SCAN+U+D4, polymorph F1. A supercell has its own k-mesh, so this energy doesn't compare with the primitive cell's
state         atoms  volume (Å³ an atom)  space group  E (eV)         gap (eV)  moments (μB)
lowest order  28     29.096               P1           -108258.61866  0.543     Cr +3.13,+3.26,-3.13,-3.26 Cu -0.07,+0.07 Br |m| 0.06 to 0.13 I -0.21,+0.24,+0.21,-0.24



Our DFT code, the lowest of the runs with spin–orbit coupling, polymorph F1. Fully relativistic potentials give this energy a zero of its own.
r²SCAN+U gives a shell that isn't half full too little orbital moment, in an f shell by several times, so its orbital and total moments here are unreliable
Magnetization: |M| = 0.0000 μB,  M = (-0.0000, -0.0000, +0.0000) μB
E sigma→0 (E₀):  -108140.893364 eV
--- Hubbard shell moments (per corrected site; Tr N in electrons; μ in μ_B) ---
  shell 0 (Cr): Tr N=4.4635  μ_S=(+3.1837, -0.8302, -0.7961)  μ_L=(+0.0073, -0.0047, -0.0030)  μ=(+3.1910, -0.8349, -0.7991)
  shell 1 (Cr): Tr N=4.5393  μ_S=(+3.3554, -0.8752, -0.8382)  μ_L=(+0.0133, +0.0002, -0.0021)  μ=(+3.3687, -0.8750, -0.8403)
  shell 2 (Cu): Tr N=9.9077  μ_S=(-0.0582, +0.0150, +0.0134)  μ_L=(+0.0032, -0.0003, -0.0023)  μ=(-0.0550, +0.0147, +0.0111)
  shell 3 (Cr): Tr N=4.4635  μ_S=(-3.1837, +0.8302, +0.7961)  μ_L=(-0.0073, +0.0047, +0.0030)  μ=(-3.1910, +0.8349, +0.7991)
  shell 4 (Cr): Tr N=4.5393  μ_S=(-3.3554, +0.8752, +0.8382)  μ_L=(-0.0133, -0.0002, +0.0021)  μ=(-3.3687, +0.8750, +0.8403)
  (the other shells' lines are left out)

Our DFT code, high-frequency dielectric tensor by linear response in HSE06, polymorph F1, and the hybrid's share of exact exchange
  4.534    0.150   -0.487
  0.150    4.841    0.282
 -0.487    0.282    4.445
3 / trace = 3 / 13.820 = 0.217
Our DFT code warned that the k-mesh looks too coarse for this response.

On the structure relaxed in r2SCAN+EpsX+D4, polymorph F1 (28 atoms, P1, 28.418 Å³ an atom). The gaps are between the points of a coarse k-mesh, and so are upper limits
method and order                E (eV)         gap (eV)  net moment (μB)  moments (μB)
r2SCAN+EpsX+D4, lowest order    -108252.16593  2.452     0.0              Cr +2.91,+2.99,-2.91,-2.99 Cu -0.49,+0.49 I -0.15,+0.15,+0.15,-0.15
r2SCAN+EpsX+D4, parallel spins  -108252.06984  2.052     14.0             Cr +2.91,+2.96,+2.91,+2.96 Cu +0.51,+0.51
HSE06+D4, lowest order          -108053.89502  1.662     0.0              Cr +2.91,+2.97,-2.91,-2.97 Cu -0.45,+0.45 I -0.14,+0.15,+0.14,-0.15

The lowest order's own cell after that relaxation, and its moments over 0.3 μB, polymorph F1
a =  -6.6010   0.0280  -0.0006  (Å; length 6.601)
b =  -2.5752  -1.4448  -8.4364  (Å; length 8.938)
c =   2.9951 -14.2957   0.0323  (Å; length 14.606)
element  fractional position   moment (μB)
Cr       0.5921 0.7817 0.2279  +2.92
Cr       0.2429 0.1750 0.0873  +2.99
Cu       0.6818 0.3942 0.1336  -0.49
Cr       0.0921 0.7817 0.7279  -2.92
Cr       0.7429 0.1751 0.5873  -2.99
Cu       0.1818 0.3942 0.6336  +0.49

### Limits

An order is the lowest only among the collinear ones that were tried, and on the one state of the open shells that they started from. Any temperature is for classical spins with fitted couplings. For an open f shell that isn't half filled, those leave out the shell's large anisotropy, and the temperature is no prediction.

## Charges and bonding of ZnCr2CuI2Br8 in polymorph F1

Values are weighted means over 3 orderings of this polymorph, ordering F1-205 (P1) (52%), ordering F1-21 (P1) (31%) and ordering F1-66 (P1) (12%), which together stand for 95% of its weight at 300 K. Each one's share includes the orderings that it stands for, which have no DFT of their own. Their spin orders differ, so the means and the spread mix the effect of that with the effect of the atoms' order.

Bader's analysis divides space at the surfaces across which the electron density has no gradient, so that each nucleus has a basin. The basins were found in the density of all electrons, rebuilt from the projector-augmented waves, with the weights of Yu and Trinkle in critic2. The smooth valence density was then added up in them, since a grid can't resolve the cusps at the nuclei.

### Ordering F1-205 (P1)

The cell has 28 atoms, and these vectors in Å, which fix the axes x, y and z and all fractional coordinates: a₁ = (8.7139, 0.0000, 0.0000); a₂ = (-0.1716, 9.0152, 0.0000); a₃ = (-1.7835, -3.6837, 10.1084). The density is that of r²SCAN+rVV10 in VASP at 600 eV, on a 2×2×2 mesh of k-points, and is tabulated on a grid of 150×160×192 points. A Hubbard U − J of 2.2 eV on the d shell of Cr is added, as calculated in VASP for this composition, chosen within the range tried to match HSE06's moment, and the structure is kept as it was relaxed, without a U and with the relaxation's own spins. The spins are collinear, with opposed sublattices, as in the relaxation, which need not be the lowest order.

```
       N       E                     dE             d eps       ncg     rms          rms(c)
DAV:   1     0.438695695725E+04    0.43870E+04   -0.92515E+04  5404   0.198E+03
DAV:   2     0.771262567330E+03   -0.36157E+04   -0.34156E+04  7120   0.821E+02
DAV:   3    -0.254614387956E+03   -0.10259E+04   -0.96254E+03  8968   0.489E+02
DAV:   4    -0.460902070560E+03   -0.20629E+03   -0.19555E+03  9984   0.289E+02
DAV:   5    -0.496395766287E+03   -0.35494E+02   -0.34242E+02  9984   0.147E+02
DAV:   6    -0.502770220295E+03   -0.63745E+01   -0.61771E+01  9984   0.735E+01    0.414E+01
DAV:   7    -0.423259353546E+03    0.79511E+02   -0.97599E+01  9464   0.108E+02    0.218E+01
DAV:   8    -0.427546043169E+03   -0.42867E+01   -0.48767E+01  9936   0.418E+01    0.246E+01
DAV:   9    -0.427074902059E+03    0.47114E+00   -0.83513E+00  8712   0.290E+01    0.167E+01
DAV:  10    -0.427587501691E+03   -0.51260E+00   -0.30625E+00  8544   0.177E+01    0.119E+01
DAV:  11    -0.428055335040E+03   -0.46783E+00   -0.24031E+00  9464   0.121E+01    0.736E+00
DAV:  12    -0.428142170754E+03   -0.86836E-01   -0.11179E+00  9672   0.102E+01    0.376E+00
DAV:  13    -0.428285376543E+03   -0.14321E+00   -0.59536E-01  9736   0.796E+00    0.267E+00
DAV:  14    -0.428314496837E+03   -0.29120E-01   -0.11185E-01  8728   0.383E+00    0.154E+00
DAV:  15    -0.428312107849E+03    0.23890E-02   -0.31393E-02  8424   0.174E+00    0.885E-01
DAV:  16    -0.428311056883E+03    0.10510E-02   -0.28527E-02  9888   0.136E+00    0.481E-01
DAV:  17    -0.428313023913E+03   -0.19670E-02   -0.12824E-02  9736   0.995E-01    0.386E-01
DAV:  18    -0.428313016584E+03    0.73284E-05   -0.38219E-03  7992   0.812E-01    0.223E-01
DAV:  19    -0.428313073478E+03   -0.56894E-04   -0.28034E-03  9768   0.353E-01    0.162E-01
DAV:  20    -0.428313079188E+03   -0.57104E-05   -0.56262E-04  8048   0.317E-01    0.709E-02
DAV:  21    -0.428313065340E+03    0.13849E-04   -0.25720E-04  8400   0.105E-01    0.507E-02
DAV:  22    -0.428313058428E+03    0.69121E-05   -0.28586E-05  5248   0.781E-02
   1 F= -.42831306E+03 E0= -.42831306E+03  d E =-.113050E-15  mag=    11.9993
```

This is critic2's table, with the atoms in order of atomic number. Volumes are in bohr³, each of 0.14818 Å³. The last column has the valence electrons in each basin, and the columns cp, ncp and mult, which label the sites, aren't used. Nor are Pop and Lap, the sums of the whole density and its Laplacian, which the cusps spoil.

```
* Integrated atomic properties
# Integrable properties 1 to 4
# Id   cp   ncp   Name  Z   mult     Volume            Pop             Lap          electrons
  1    1    1      Cr   24  --   7.09230927E+01  2.18930662E+01 -6.37148577E-01  1.25547547E+01
  2    2    2      Cr   24  --   6.87711090E+01  2.16801289E+01  2.08895250E-02  1.25117622E+01
  3    3    3      Cr   24  --   6.91498730E+01  2.22695402E+01 -3.44244574E-01  1.25104225E+01
  4    4    4      Cr   24  --   6.88651467E+01  2.17221088E+01  4.56610381E-01  1.25110591E+01
  5    5    5      Cu   29  --   8.47246880E+01  2.76606349E+01  5.93447766E-01  1.02441574E+01
  6    6    6      Cu   29  --   9.58067396E+01  2.79113774E+01  9.03334684E-02  1.03708077E+01
  7    7    7      Zn   30  --   8.83037643E+01  2.79172073E+01  4.57232005E+00  1.09814184E+01
  8    8    8      Zn   30  --   8.75808842E+01  2.79050130E+01  1.94981943E+00  1.09706727E+01
  9    9    9      Br   35  --   2.12577843E+02  3.46615904E+01  5.16241042E-02  7.54256864E+00
  10   10   10     Br   35  --   2.19789739E+02  3.42189759E+01  8.18519525E-02  7.47645722E+00
  11   11   11     Br   35  --   2.23293923E+02  3.42512874E+01 -4.74601797E-01  7.50253376E+00
  12   12   12     Br   35  --   2.24201169E+02  4.53311047E+01 -3.79140059E+00  7.46445419E+00
  13   13   13     Br   35  --   2.14899244E+02  3.50117394E+01  1.01976757E+00  7.53841893E+00
  14   14   14     Br   35  --   2.22287312E+02  3.42025855E+01 -2.64139312E-02  7.52964031E+00
  15   15   15     Br   35  --   2.39287579E+02  3.98480514E+01  5.08148001E-01  7.51189461E+00
  16   16   16     Br   35  --   2.16535449E+02  3.45096236E+01  8.64442419E-02  7.53126528E+00
  17   17   17     Br   35  --   2.19153653E+02  3.48455988E+01 -5.96037517E-02  7.53157177E+00
  18   18   18     Br   35  --   2.29502341E+02  3.42916474E+01 -1.02890393E+00  7.51123043E+00
  19   19   19     Br   35  --   2.44573970E+02  3.78076860E+01 -3.16771713E-01  7.51137550E+00
  20   20   20     Br   35  --   2.31868767E+02  3.44889901E+01  1.08318016E-01  7.52113765E+00
  21   21   21     Br   35  --   2.28468587E+02  3.81683181E+01 -5.05489046E+00  7.51399473E+00
  22   22   22     Br   35  --   2.29732571E+02  3.86987476E+01  5.66537532E-01  7.52621348E+00
  23   23   23     Br   35  --   2.23546446E+02  3.85435353E+01 -7.72419031E-01  7.52241390E+00
  24   24   24     Br   35  --   2.38465566E+02  3.47036446E+01  1.59737578E+00  7.46817652E+00
  25   25   25     I    53  --   2.80688863E+02  5.18758313E+01 -1.52135499E-01  7.24598364E+00
  26   26   26     I    53  --   2.83258338E+02  5.15706676E+01 -6.77134358E-01  7.30003032E+00
  27   27   27     I    53  --   2.75645686E+02  5.15417917E+01 -3.34667825E-01  7.26479922E+00
  28   28   28     I    53  --   2.66879358E+02  5.16675661E+01  1.96684822E+00  7.33078579E+00
------------------------------------------------------------------------------------------------
  Sum                            5.35878170E+03  9.89198060E+02  1.48769885E-14  2.42000001E+02
```

critic2 took 17.5 s, reading the grids included, with 16 threads (AMD EPYC).

The basins hold 242.000 of the cell's 242 valence electrons, and fill 794.09 of its 794.09 Å³. An atom's charge is the valence count that the calculation gives it, less the electrons N in its basin. Its radius is that of a sphere of the basin's volume.

The moments are sums of VASP's spin density in soft-edged spheres round the atoms, as large as can be without overlapping (radii I 1.15 Å, Cu 1.10 Å, Cr 1.12 Å). They miss the spin between the spheres, so they can lie below VASP's projected moments.

| Site | Atoms | Fractional position | Valence | N | Charge (e) | Volume (Å³) | Radius (Å) | Moment in a sphere (μB) |
| --- | --- | --- | --- | --- | --- | --- | --- | --- |
| Zn1 | 1 | 0.736 0.834 0.844 | 12 | 10.981 | +1.019 | 13.09 | 1.46 | 0.00 |
| Zn2 | 1 | 0.616 0.748 0.088 | 12 | 10.971 | +1.029 | 12.98 | 1.46 | 0.00 |
| Cr1 | 1 | 0.037 0.788 0.592 | 14 | 12.555 | +1.445 | 10.51 | 1.36 | +2.96 |
| Cr2 | 1 | 0.003 0.178 0.837 | 14 | 12.512 | +1.488 | 10.19 | 1.34 | +2.92 |
| Cr3 | 1 | 0.354 0.390 0.098 | 14 | 12.510 | +1.490 | 10.25 | 1.35 | +2.93 |
| Cr4 | 1 | 0.517 0.191 0.332 | 14 | 12.511 | +1.489 | 10.20 | 1.35 | +2.92 |
| Cu1 | 1 | 0.845 0.385 0.589 | 11 | 10.244 | +0.756 | 12.55 | 1.44 | +0.44 |
| Cu2 | 1 | 0.216 0.800 0.330 | 11 | 10.371 | +0.629 | 14.20 | 1.50 | -0.35 |
| I1 | 1 | 0.333 0.866 0.572 | 7 | 7.246 | -0.246 | 41.59 | 2.15 | -0.14 |
| I2 | 1 | 0.129 0.503 0.597 | 7 | 7.300 | -0.300 | 41.97 | 2.16 | +0.04 |
| I3 | 1 | 0.223 0.086 0.336 | 7 | 7.265 | -0.265 | 40.85 | 2.14 | -0.15 |
| I4 | 1 | 0.057 0.294 0.102 | 7 | 7.331 | -0.331 | 39.55 | 2.11 | -0.09 |
| Br1 | 1 | 0.956 0.057 0.590 | 7 | 7.543 | -0.543 | 31.50 | 1.96 | -0.04 |
| Br2 | 1 | 0.902 0.433 0.825 | 7 | 7.476 | -0.476 | 32.57 | 1.98 | +0.05 |
| Br3 | 1 | 0.968 0.683 0.347 | 7 | 7.503 | -0.503 | 33.09 | 1.99 | -0.06 |
| Br4 | 1 | 0.793 0.288 0.349 | 7 | 7.465 | -0.465 | 33.22 | 1.99 | +0.05 |
| Br5 | 1 | 0.102 0.917 0.838 | 7 | 7.538 | -0.538 | 31.84 | 1.97 | -0.05 |
| Br6 | 1 | 0.763 0.698 0.613 | 7 | 7.530 | -0.530 | 32.94 | 1.99 | -0.02 |
| Br7 | 1 | 0.872 0.838 0.058 | 7 | 7.512 | -0.512 | 35.46 | 2.04 | 0.00 |
| Br8 | 1 | 0.457 0.126 0.088 | 7 | 7.531 | -0.531 | 32.09 | 1.97 | -0.04 |
| Br9 | 1 | 0.421 0.458 0.343 | 7 | 7.532 | -0.532 | 32.48 | 1.98 | -0.05 |
| Br10 | 1 | 0.625 0.479 0.086 | 7 | 7.511 | -0.511 | 34.01 | 2.01 | -0.03 |
| Br11 | 1 | 0.486 0.723 0.864 | 7 | 7.511 | -0.511 | 36.24 | 2.05 | -0.01 |
| Br12 | 1 | 0.278 0.285 0.850 | 7 | 7.521 | -0.521 | 34.36 | 2.02 | -0.05 |
| Br13 | 1 | 0.725 0.100 0.843 | 7 | 7.514 | -0.514 | 33.86 | 2.01 | -0.03 |
| Br14 | 1 | 0.605 0.919 0.312 | 7 | 7.526 | -0.526 | 34.04 | 2.01 | -0.03 |
| Br15 | 1 | 0.261 0.655 0.110 | 7 | 7.522 | -0.522 | 33.13 | 1.99 | -0.04 |
| Br16 | 1 | 0.577 0.282 0.577 | 7 | 7.468 | -0.468 | 35.34 | 2.04 | +0.06 |

For an error bar the charges were found again in r²SCAN+U with lighter settings: 500 eV, a 1×1×1 mesh, a grid of 120×128×150 points and no rVV10.

```
* Integrated atomic properties
# Integrable properties 1 to 4
# Id   cp   ncp   Name  Z   mult     Volume            Pop             Lap          electrons
  1    1    1      Cr   24  --   7.05111646E+01  2.17480406E+01 -7.78369960E-01  1.25315588E+01
  2    2    2      Cr   24  --   6.85126650E+01  2.14427266E+01 -3.56877433E-01  1.24988451E+01
  3    3    3      Cr   24  --   6.88935162E+01  2.15735415E+01 -3.73227713E-01  1.24970734E+01
  4    4    4      Cr   24  --   6.85611428E+01  2.21128211E+01  1.24329200E+00  1.24951931E+01
  5    5    5      Cu   29  --   8.45698146E+01  2.72178199E+01  7.01307584E-01  1.02359304E+01
  6    6    6      Cu   29  --   9.55097365E+01  2.71762406E+01  5.26298995E-01  1.03668989E+01
  7    7    7      Zn   30  --   8.81923716E+01  2.78255154E+01 -5.44100621E-01  1.09791015E+01
  8    8    8      Zn   30  --   8.74609536E+01  2.90041006E+01 -6.61386406E-03  1.09689662E+01
  9    9    9      Br   35  --   2.12626425E+02  3.40867214E+01  6.26974601E-01  7.55004650E+00
  10   10   10     Br   35  --   2.19692237E+02  3.39613525E+01 -7.66382541E-02  7.47384951E+00
  11   11   11     Br   35  --   2.23327113E+02  3.43452943E+01  3.36802188E-01  7.50674410E+00
  12   12   12     Br   35  --   2.24302243E+02  3.46416491E+01 -4.69012358E-01  7.47010509E+00
  13   13   13     Br   35  --   2.14841581E+02  3.40879560E+01  1.82355465E-02  7.54070484E+00
  14   14   14     Br   35  --   2.22500861E+02  3.40717689E+01  4.40103853E-02  7.53728943E+00
  15   15   15     Br   35  --   2.39429469E+02  3.39725059E+01 -6.59295018E-02  7.51404740E+00
  16   16   16     Br   35  --   2.16506764E+02  3.91330633E+01 -1.77440844E+00  7.53229031E+00
  17   17   17     Br   35  --   2.19181097E+02  3.39354460E+01 -5.68516148E-01  7.53374471E+00
  18   18   18     Br   35  --   2.29766509E+02  3.51552244E+01  7.14690089E-01  7.51540889E+00
  19   19   19     Br   35  --   2.44554260E+02  3.39273566E+01 -3.50429573E-02  7.51195585E+00
  20   20   20     Br   35  --   2.31821545E+02  3.39513183E+01 -5.70103322E-02  7.52444359E+00
  21   21   21     Br   35  --   2.28703641E+02  3.44224431E+01  1.79693112E-01  7.51719347E+00
  22   22   22     Br   35  --   2.29719553E+02  3.42523709E+01  6.06027470E-01  7.52531081E+00
  23   23   23     Br   35  --   2.23675047E+02  3.40171149E+01  2.17271112E-01  7.52625316E+00
  24   24   24     Br   35  --   2.38444004E+02  3.41793590E+01 -4.13975961E-01  7.47020820E+00
  25   25   25     I    53  --   2.80988654E+02  5.85515076E+01  6.88172555E-01  7.25907932E+00
  26   26   26     I    53  --   2.83628944E+02  5.06197230E+01 -1.36970583E-01  7.31056307E+00
  27   27   27     I    53  --   2.75876806E+02  5.17210968E+01 -5.92288546E-01  7.26658175E+00
  28   28   28     I    53  --   2.66983583E+02  5.18047410E+01  3.46207036E-01  7.34061425E+00
------------------------------------------------------------------------------------------------
  Sum                            5.35878170E+03  9.62938819E+02  1.80833126E-12  2.42000001E+02
```

critic2 took 7.6 s, reading the grids included, with 16 threads (AMD EPYC).

Then they were found with those settings in the hybrid HSE06, with no U.

```
       N       E                     dE             d eps       ncg     rms          rms(c)
DAV:   1    -0.133519434052E+03   -0.13352E+03   -0.35501E+00   992   0.313E+01    0.138E+00
DAV:   2    -0.133670139969E+03   -0.15071E+00   -0.12999E+00   928   0.546E+00    0.147E+00
DAV:   3    -0.133671375102E+03   -0.12351E-02   -0.98164E-02  1056   0.309E+00    0.124E+00
DAV:   4    -0.133671301123E+03    0.73980E-04   -0.33457E-02  1024   0.123E+00    0.948E-01
DAV:   5    -0.133671464204E+03   -0.16308E-03   -0.16607E-02   928   0.136E+00    0.630E-01
DAV:   6    -0.133670445678E+03    0.10185E-02   -0.13605E-02   896   0.123E+00    0.429E-01
DAV:   7    -0.133670337346E+03    0.10833E-03   -0.72636E-03   736   0.666E-01    0.336E-01
DAV:   8    -0.133670138986E+03    0.19836E-03   -0.15609E-03   544   0.380E-01    0.220E-01
DAV:   9    -0.133669979672E+03    0.15931E-03   -0.68050E-04   416   0.348E-01    0.150E-01
DAV:  10    -0.133669919501E+03    0.60171E-04   -0.44209E-04   384   0.270E-01    0.110E-01
DAV:  11    -0.133669909811E+03    0.96901E-05   -0.36041E-04   384   0.274E-01    0.846E-02
DAV:  12    -0.133669925960E+03   -0.16150E-04   -0.33686E-04   384   0.230E-01    0.655E-02
DAV:  13    -0.133669951042E+03   -0.25082E-04   -0.27388E-04   384   0.241E-01    0.527E-02
DAV:  14    -0.133669977634E+03   -0.26592E-04   -0.23880E-04   384   0.201E-01
   1 F= -.13366998E+03 E0= -.13366998E+03  d E =-.782087E-53  mag=    12.0000
```

```
* Integrated atomic properties
# Integrable properties 1 to 4
# Id   cp   ncp   Name  Z   mult     Volume            Pop             Lap          electrons
  1    1    1      Cr   24  --   7.19213985E+01  2.17888544E+01 -9.33039124E-01  1.25719330E+01
  2    2    2      Cr   24  --   6.98032774E+01  2.14823402E+01 -2.92975816E-01  1.25379204E+01
  3    3    3      Cr   24  --   7.02036182E+01  2.16130757E+01 -1.78960030E-01  1.25360760E+01
  4    4    4      Cr   24  --   6.98691079E+01  2.21516859E+01  1.17398488E+00  1.25336217E+01
  5    5    5      Cu   29  --   8.33251220E+01  2.71847697E+01  9.48713578E-01  1.02019952E+01
  6    6    6      Cu   29  --   9.41827043E+01  2.71581946E+01  7.84084882E-01  1.03481055E+01
  7    7    7      Zn   30  --   8.71905584E+01  2.78111638E+01 -5.73878692E-01  1.09649620E+01
  8    8    8      Zn   30  --   8.64970399E+01  2.89902411E+01  2.99432576E-01  1.09552036E+01
  9    9    9      Br   35  --   2.12520869E+02  3.40779188E+01  4.89981546E-01  7.54118900E+00
  10   10   10     Br   35  --   2.19838195E+02  3.39640279E+01 -9.67187934E-02  7.47686334E+00
  11   11   11     Br   35  --   2.23392600E+02  3.43402601E+01  3.45291218E-01  7.50185238E+00
  12   12   12     Br   35  --   2.24346205E+02  3.46390858E+01 -4.70750321E-01  7.46768252E+00
  13   13   13     Br   35  --   2.14602549E+02  3.40765177E+01 -6.93248004E-02  7.52921144E+00
  14   14   14     Br   35  --   2.22721955E+02  3.40704224E+01  6.62906732E-02  7.53594158E+00
  15   15   15     Br   35  --   2.40076040E+02  3.39803036E+01 -1.28489973E-01  7.52190990E+00
  16   16   16     Br   35  --   2.16176220E+02  3.91215166E+01 -1.79156830E+00  7.52069513E+00
  17   17   17     Br   35  --   2.19094968E+02  3.39248046E+01 -5.73324696E-01  7.52312813E+00
  18   18   18     Br   35  --   2.29762764E+02  3.51531374E+01  4.49679829E-01  7.51336395E+00
  19   19   19     Br   35  --   2.45261226E+02  3.39361216E+01 -1.69672717E-01  7.52069409E+00
  20   20   20     Br   35  --   2.31573614E+02  3.39390269E+01  4.21121118E-03  7.51228751E+00
  21   21   21     Br   35  --   2.28816114E+02  3.44195107E+01  1.74558792E-01  7.51427225E+00
  22   22   22     Br   35  --   2.30000229E+02  3.42512626E+01  6.64077858E-01  7.52433216E+00
  23   23   23     Br   35  --   2.23814847E+02  3.40114048E+01  1.02313282E-01  7.52083994E+00
  24   24   24     Br   35  --   2.38523959E+02  3.41782275E+01 -4.04342406E-01  7.46936804E+00
  25   25   25     I    53  --   2.80327341E+02  5.85400896E+01  9.15424824E-01  7.24813789E+00
  26   26   26     I    53  --   2.83296506E+02  5.06228223E+01 -2.40572443E-01  7.31412038E+00
  27   27   27     I    53  --   2.75423682E+02  5.17163897E+01 -8.14867122E-01  7.26288969E+00
  28   28   28     I    53  --   2.66218994E+02  5.17955836E+01  3.20440078E-01  7.33140474E+00
------------------------------------------------------------------------------------------------
  Sum                            5.35878170E+03  9.62938760E+02 -3.25983684E-12  2.42000001E+02
```

The error bar is the root of the sum of the squares of the two changes in each element's mean. It covers the settings and the choice between these two functionals, and not the choice of how to divide space.

| Element | First run (e) | Lighter settings (e) | HSE06 (e) | ± |
| --- | --- | --- | --- | --- |
| Zn | +1.024 | +1.026 | +1.040 | 0.014 |
| Cr | +1.478 | +1.494 | +1.455 | 0.042 |
| Cu | +0.693 | +0.699 | +0.725 | 0.027 |
| I | -0.285 | -0.294 | -0.289 | 0.010 |
| Br | -0.513 | -0.516 | -0.512 | 0.005 |

Hirshfeld's rule divides space otherwise. It shares the density at each point among the atoms in proportion to their free, neutral densities, and usually gives smaller charges. Here it was applied to the smooth valence density of the first run.

```
* Integrated atomic properties
# Integrable properties 1 to 4
# Id   cp   ncp   Name  Z   mult     Volume            Pop             Lap          electrons
  1    1    1      Cr   24  --   1.33345079E+02  2.30115879E+01  1.39491711E+00  1.36198441E+01
  2    2    2      Cr   24  --   1.30406731E+02  2.28255724E+01  1.50015689E+00  1.36074563E+01
  3    3    3      Cr   24  --   1.33263847E+02  2.34139467E+01  1.50401604E+00  1.36059492E+01
  4    4    4      Cr   24  --   1.34666263E+02  2.28721445E+01  1.54298851E+00  1.36113443E+01
  5    5    5      Cu   29  --   1.18628256E+02  2.81758125E+01  2.04842060E-01  1.07483032E+01
  6    6    6      Cu   29  --   1.27724476E+02  2.83387013E+01 -8.19821475E-02  1.07817940E+01
  7    7    7      Zn   30  --   1.38150059E+02  2.86492099E+01  7.20291036E-01  1.16981267E+01
  8    8    8      Zn   30  --   1.38723006E+02  2.86385055E+01  7.53738051E-01  1.16891990E+01
  9    9    9      Br   35  --   1.89051378E+02  3.42506322E+01 -5.98484773E-01  7.14630084E+00
  10   10   10     Br   35  --   1.98993464E+02  3.38845801E+01 -3.78150895E-01  7.15126530E+00
  11   11   11     Br   35  --   2.00811453E+02  3.39031525E+01 -3.93609706E-01  7.16394299E+00
  12   12   12     Br   35  --   2.03632937E+02  4.50052986E+01 -3.99927804E-01  7.14792941E+00
  13   13   13     Br   35  --   1.93773129E+02  3.45975816E+01 -6.09505977E-01  7.13884021E+00
  14   14   14     Br   35  --   1.96709041E+02  3.37921657E+01 -5.31041240E-01  7.12967083E+00
  15   15   15     Br   35  --   2.12677187E+02  3.94833184E+01 -3.88238165E-01  7.15453095E+00
  16   16   16     Br   35  --   1.93673009E+02  3.41122748E+01 -5.71106980E-01  7.14862296E+00
  17   17   17     Br   35  --   1.96171258E+02  3.44456156E+01 -5.93015433E-01  7.14595907E+00
  18   18   18     Br   35  --   2.04633584E+02  3.39163978E+01 -4.42503672E-01  7.14712990E+00
  19   19   19     Br   35  --   2.17388997E+02  3.74415124E+01 -3.94002099E-01  7.15231042E+00
  20   20   20     Br   35  --   2.10045292E+02  3.40989492E+01 -5.61722514E-01  7.14515008E+00
  21   21   21     Br   35  --   2.04709267E+02  3.77898193E+01 -4.66595754E-01  7.14658583E+00
  22   22   22     Br   35  --   2.04002569E+02  3.83116303E+01 -5.10836696E-01  7.14991046E+00
  23   23   23     Br   35  --   1.99765278E+02  3.81728514E+01 -4.48308842E-01  7.16122277E+00
  24   24   24     Br   35  --   2.17416036E+02  3.43768956E+01 -3.61791701E-01  7.15100651E+00
  25   25   25     I    53  --   2.70992498E+02  5.16527831E+01  1.00795788E-01  7.04223246E+00
  26   26   26     I    53  --   2.70963575E+02  5.13412558E+01  3.23448470E-02  7.08844101E+00
  27   27   27     I    53  --   2.62851716E+02  5.13220355E+01  7.58994129E-02  7.06391446E+00
  28   28   28     I    53  --   2.55612315E+02  5.13738292E+01 -9.91653493E-02  7.06301732E+00
------------------------------------------------------------------------------------------------
  Sum                            5.35878170E+03  9.89198060E+02 -3.32720532E-10  2.42000001E+02
```

critic2 took 21.2 s, reading the grids included, with 16 threads (AMD EPYC).

| Element | Valence | Mean N | Hirshfeld charge (e) | Bader charge (e) |
| --- | --- | --- | --- | --- |
| Zn | 12 | 11.694 | +0.306 | +1.024 |
| Cr | 14 | 13.611 | +0.389 | +1.478 |
| Cu | 11 | 10.765 | +0.235 | +0.693 |
| I | 7 | 7.064 | -0.064 | -0.285 |
| Br | 7 | 7.149 | -0.149 | -0.513 |

The nominal charges are oxidation states that were assumed with the composition, and not calculated, so they need not be this structure's. Against them the mean Bader charges are Zn +1.02 for +2 (51%), Cr +1.48 for +3 (49%), Cu +0.69 for +2 (35%), I -0.29 for -1 (29%) and Br -0.51 for -1 (51%).

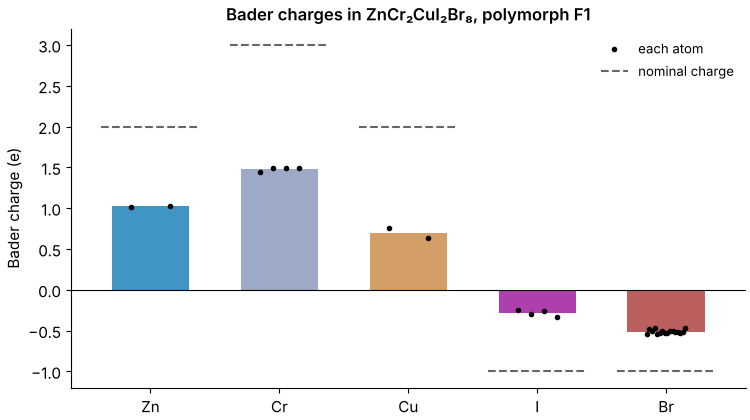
Ordering F1-205 (P1). The Bader charge of each atom (dots) and each element's mean (bars), with the assumed nominal charges (dashed).

Neighbours are pairs with no third atom in the sphere that they span, and within 1.2 times either atom's nearest distance, with each distance scaled by the two covalent radii. A contact with under a fifth of the density of the densest one between the same elements is left out, as is one whose line dips twice. Along each pair's straight line the density of all electrons was interpolated, and its least value found. That lies close to the bond critical point of an unbent bond. It is low where closed shells touch, and higher where electrons are shared. Its place divides the distance into two radii.

| Pair | Distance (Å) | In the cell | Least density (e/Å³) | First radius (Å) | Second radius (Å) |
| --- | --- | --- | --- | --- | --- |
| Zn1–Br13 | 2.408 | 1 | 0.447 | 1.06 | 1.35 |
| Zn2–Br10 | 2.419 | 1 | 0.437 | 1.06 | 1.35 |
| Zn1–Br7 | 2.420 | 1 | 0.438 | 1.06 | 1.36 |
| Zn2–Br14 | 2.437 | 1 | 0.420 | 1.07 | 1.36 |
| Zn1–Br11 | 2.448 | 1 | 0.413 | 1.08 | 1.37 |
| Zn2–Br11 | 2.452 | 1 | 0.410 | 1.08 | 1.37 |
| Zn1–Br6 | 2.467 | 1 | 0.396 | 1.09 | 1.38 |
| Zn2–Br7 | 2.468 | 1 | 0.397 | 1.09 | 1.38 |
| Cu2–I1 | 2.532 | 1 | 0.437 | 1.09 | 1.44 |
| Cu2–I3 | 2.561 | 1 | 0.412 | 1.13 | 1.43 |
| Cu1–I2 | 2.652 | 1 | 0.358 | 1.14 | 1.51 |
| Cu2–Br15 | 2.422 | 1 | 0.421 | 1.07 | 1.36 |
| Cu1–Br4 | 2.423 | 1 | 0.427 | 1.07 | 1.36 |
| Cu1–Br2 | 2.431 | 1 | 0.419 | 1.07 | 1.36 |
| Cu2–Br3 | 2.441 | 1 | 0.407 | 1.07 | 1.37 |
| Cu1–Br16 | 2.466 | 1 | 0.391 | 1.09 | 1.38 |
| Cu1–Br6 | 2.859 | 1 | 0.177 | 1.29 | 1.57 |
| Cr1–Br3 | 2.478 | 1 | 0.407 | 1.07 | 1.41 |
| Cr4–Br16 | 2.481 | 1 | 0.406 | 1.07 | 1.41 |
| Cr4–Br8 | 2.493 | 1 | 0.389 | 1.07 | 1.42 |
| Cr3–Br9 | 2.498 | 1 | 0.387 | 1.07 | 1.42 |
| Cr2–Br1 | 2.501 | 1 | 0.385 | 1.08 | 1.43 |
| Cr4–Br4 | 2.506 | 1 | 0.387 | 1.08 | 1.43 |
| Cr1–Br5 | 2.508 | 1 | 0.376 | 1.08 | 1.43 |
| Cr2–Br2 | 2.512 | 1 | 0.375 | 1.08 | 1.43 |
| Cr3–Br15 | 2.512 | 1 | 0.374 | 1.08 | 1.43 |
| Cr3–Br12 | 2.516 | 1 | 0.371 | 1.08 | 1.43 |
| Cr3–Br10 | 2.521 | 1 | 0.368 | 1.08 | 1.44 |
| Cr2–Br13 | 2.526 | 1 | 0.363 | 1.09 | 1.44 |
| Cr2–Br5 | 2.530 | 1 | 0.359 | 1.09 | 1.44 |
| Cr3–Br8 | 2.530 | 1 | 0.358 | 1.09 | 1.44 |
| Cr4–Br14 | 2.531 | 1 | 0.353 | 1.09 | 1.44 |
| Cr2–Br12 | 2.535 | 1 | 0.359 | 1.09 | 1.44 |
| Cr4–Br9 | 2.537 | 1 | 0.352 | 1.09 | 1.45 |
| Cr1–Br1 | 2.542 | 1 | 0.348 | 1.09 | 1.45 |
| Cr1–Br6 | 2.574 | 1 | 0.325 | 1.11 | 1.47 |
| Cr2–I4 | 2.680 | 1 | 0.361 | 1.13 | 1.55 |
| Cr1–I1 | 2.719 | 1 | 0.336 | 1.11 | 1.60 |
| Cr4–I3 | 2.719 | 1 | 0.332 | 1.11 | 1.60 |
| Cr1–I2 | 2.720 | 1 | 0.339 | 1.14 | 1.58 |
| Cr3–I4 | 2.721 | 1 | 0.336 | 1.14 | 1.58 |

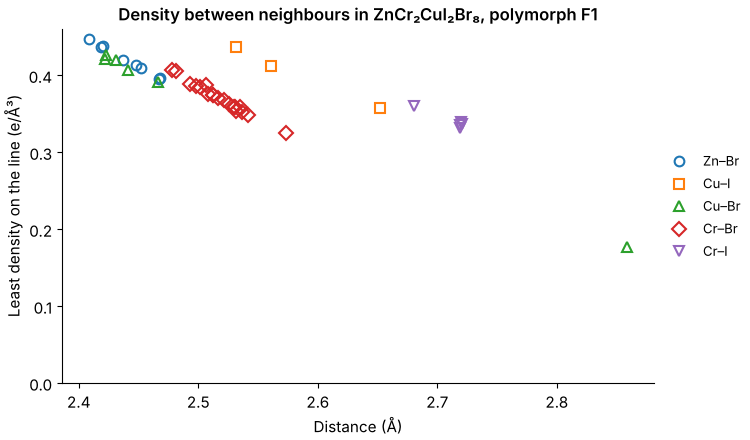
Ordering F1-205 (P1). The least electron density on the straight line between each pair of neighbours, against their distance.

This is the density in e/Å³ along the densest contact of each pair of elements, against the share of the way from the first atom to the second.

| Share | Zn–Br, 2.41 Å | Cu–I, 2.53 Å | Cu–Br, 2.42 Å | Cr–Br, 2.48 Å | Cr–I, 2.68 Å |
| --- | --- | --- | --- | --- | --- |
| 0.15 | 26.4 | 20.7 | 23.3 | 12.6 | 11.1 |
| 0.20 | 9.21 | 7.22 | 8.59 | 6.48 | 5 |
| 0.25 | 3.23 | 2.56 | 3.08 | 2.78 | 1.98 |
| 0.30 | 1.31 | 1.09 | 1.26 | 1.2 | 0.839 |
| 0.35 | 0.681 | 0.609 | 0.658 | 0.609 | 0.461 |
| 0.40 | 0.482 | 0.459 | 0.465 | 0.429 | 0.365 |
| 0.45 | 0.449 | 0.44 | 0.428 | 0.414 | 0.374 |
| 0.50 | 0.503 | 0.49 | 0.481 | 0.476 | 0.432 |
| 0.55 | 0.626 | 0.592 | 0.599 | 0.596 | 0.532 |
| 0.60 | 0.822 | 0.759 | 0.789 | 0.784 | 0.687 |
| 0.65 | 1.09 | 1.05 | 1.06 | 1.05 | 0.929 |
| 0.70 | 1.5 | 1.73 | 1.46 | 1.42 | 1.42 |
| 0.75 | 2.39 | 3.92 | 2.34 | 2.19 | 2.98 |
| 0.80 | 6.15 | 11.4 | 5.97 | 5.34 | 8.8 |
| 0.85 | 24.7 | 29.5 | 24.1 | 21.8 | 25.7 |

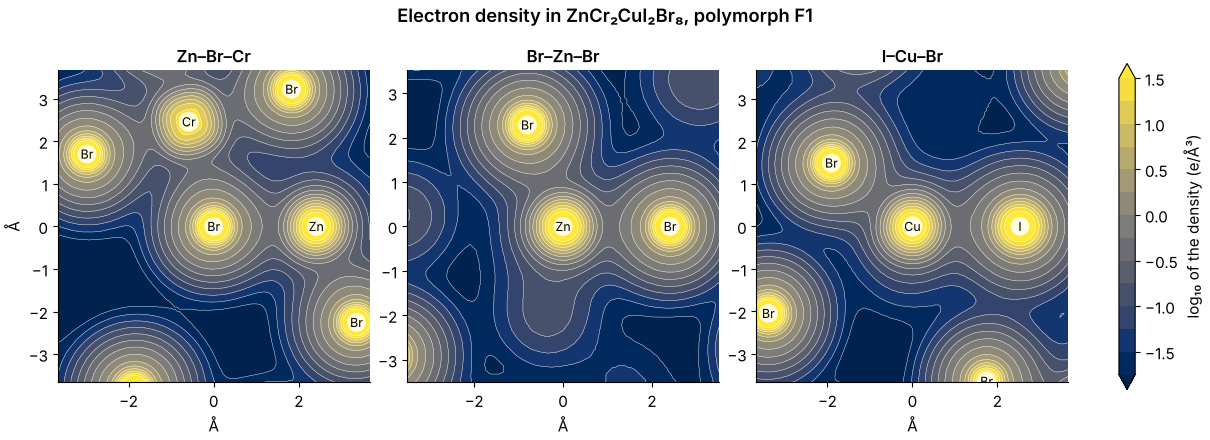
Ordering F1-205 (P1). The density of all electrons in planes through Zn–Br–Cr, Br–Zn–Br and I–Cu–Br, with contours a quarter of a decade apart. Atoms within 0.35 Å of a plane are labelled.

The electron localisation function, ELF, is near 1 where electrons pair, 0.5 in a uniform gas, and near 0 between closed shells. It was found from the smooth valence orbitals, as the mean of the two spins', on a grid of 54×54×70 points, so it is only qualitative near a nucleus, and means nothing inside the cores. These are its values along the same lines.

| Share | Zn–Br | Cu–I | Cu–Br | Cr–Br | Cr–I |
| --- | --- | --- | --- | --- | --- |
| 0.25 | 0.10 | 0.13 | 0.10 | 0.55 | 0.47 |
| 0.30 | 0.16 | 0.16 | 0.13 | 0.31 | 0.23 |
| 0.35 | 0.18 | 0.17 | 0.13 | 0.14 | 0.12 |
| 0.40 | 0.19 | 0.24 | 0.17 | 0.14 | 0.22 |
| 0.45 | 0.33 | 0.46 | 0.34 | 0.34 | 0.51 |
| 0.50 | 0.58 | 0.67 | 0.59 | 0.64 | 0.76 |
| 0.55 | 0.77 | 0.79 | 0.76 | 0.81 | 0.86 |
| 0.60 | 0.85 | 0.84 | 0.84 | 0.86 | 0.88 |
| 0.65 | 0.86 | 0.85 | 0.86 | 0.87 | 0.88 |
| 0.70 | 0.86 | 0.83 | 0.85 | 0.86 | 0.85 |
| 0.75 | 0.82 | 0.78 | 0.81 | 0.82 | 0.81 |

| Pair | Mean ELF where the density is least |
| --- | --- |
| Zn–Br | 0.27 |
| Cu–I | 0.37 |
| Cu–Br | 0.24 |
| Cr–Br | 0.23 |
| Cr–I | 0.31 |

Its maxima above 0.6 that lie over 0.45 Å from every nucleus mark bonding pairs, lone pairs, or the closed outer shell of an anion or a cation. One this close to a heavy atom can lie inside its core. In a void with almost no density the function is unreliable. Those over 0.5 Å beyond the nearest atom's covalent radius aren't listed. This is the highest beside each site.

| Nearest site | ELF | Fractional position | Distance (Å) | Next nearest | Its distance (Å) |
| --- | --- | --- | --- | --- | --- |
| I1 | 0.93 | 0.352 0.981 0.614 | 0.99 | Cu2 | 3.00 |
| I2 | 0.93 | 0.185 0.519 0.686 | 0.97 | Cu1 | 3.06 |
| I3 | 0.93 | 0.204 0.148 0.429 | 1.02 | Cu2 | 2.97 |
| I4 | 0.93 | 0.000 0.389 0.129 | 0.99 | Br3 | 2.97 |
| Br2 | 0.92 | 0.981 0.500 0.857 | 0.85 | Cu1 | 2.80 |
| Br4 | 0.92 | 0.796 0.370 0.329 | 0.84 | Cu1 | 2.76 |
| Br9 | 0.92 | 0.500 0.519 0.371 | 0.82 | Cr4 | 2.85 |
| Br14 | 0.92 | 0.704 0.944 0.343 | 0.87 | Zn2 | 2.73 |
| Br12 | 0.92 | 0.333 0.204 0.829 | 0.87 | Cr3 | 2.83 |
| Br13 | 0.92 | 0.704 0.167 0.914 | 0.85 | Zn1 | 2.87 |
| Br8 | 0.92 | 0.389 0.056 0.057 | 0.80 | Cr4 | 2.85 |
| Br15 | 0.92 | 0.185 0.648 0.057 | 0.79 | Cu2 | 2.79 |
| Br16 | 0.92 | 0.593 0.204 0.600 | 0.83 | Cu1 | 2.76 |
| Br10 | 0.92 | 0.648 0.426 0.014 | 0.82 | Zn2 | 2.77 |
| Br6 | 0.92 | 0.685 0.722 0.571 | 0.83 | Zn1 | 2.76 |
| Br5 | 0.92 | 0.204 0.926 0.857 | 0.87 | Cr1 | 2.86 |
| Br1 | 0.91 | 0.019 0.093 0.557 | 0.81 | Cr1 | 2.90 |
| Br11 | 0.91 | 0.481 0.630 0.829 | 0.80 | Zn2 | 2.71 |
| Br3 | 0.91 | 0.963 0.593 0.329 | 0.77 | Cr1 | 2.78 |
| Br7 | 0.91 | 0.926 0.759 0.043 | 0.84 | Zn1 | 2.78 |
| Cr4 | 0.77 | 0.481 0.222 0.357 | 0.48 | Br9 | 2.25 |
| Cr2 | 0.77 | 0.963 0.204 0.857 | 0.47 | Br13 | 2.22 |
| Cr3 | 0.77 | 0.333 0.333 0.071 | 0.50 | Br8 | 2.22 |
| Cr1 | 0.77 | 0.000 0.741 0.571 | 0.49 | Br6 | 2.23 |

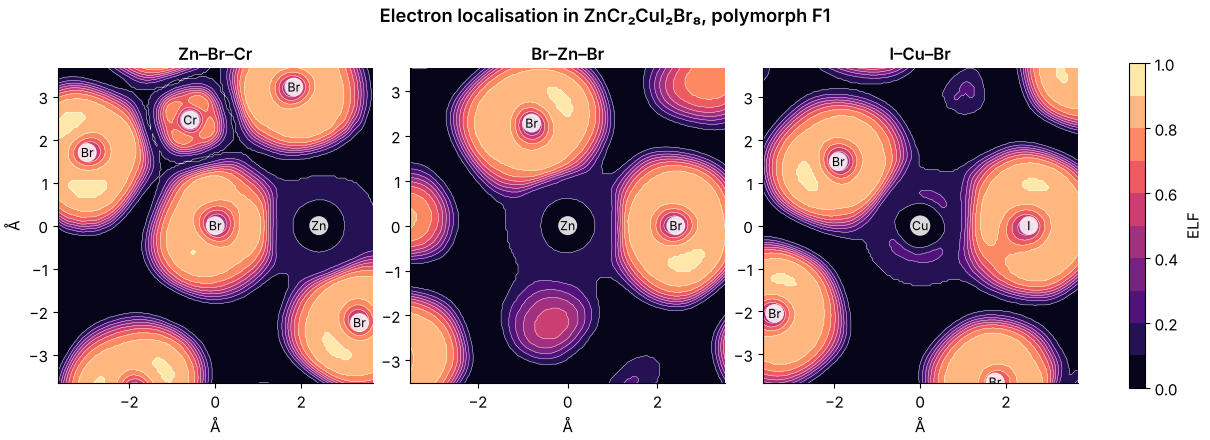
Ordering F1-205 (P1). The electron localisation function of the valence electrons in planes through Zn–Br–Cr, Br–Zn–Br and I–Cu–Br. Atoms within 0.35 Å of a plane are labelled, and values inside their cores mean nothing. Any specks or ragged edges where the density is low are numerical noise.

VASP averages an electron's electrostatic energy in the smooth density over a small sphere round each nucleus. Between atoms of one element, a lower energy tends to bind the core electrons more tightly. It isn't a core level, which also feels exchange and correlation, and the true shape of the atom's own shells inside its sphere. So calculated core levels can split by more or less. These are VASP's values in eV, with the atoms in order of atomic number.

```
 average (electrostatic) potential at core
       1-102.1935       2-102.2747       3-102.2502       4-102.1873       5 -63.0474
       6 -62.7333       7 -71.7628       8 -71.7243       9 -68.3837      10 -68.1402
      11 -68.0698      12 -68.1107      13 -68.4390      14 -68.4438      15 -67.9983
      16 -68.3277      17 -68.3481      18 -68.0958      19 -68.0743      20 -68.2575
      21 -68.1471      22 -68.1761      23 -68.1647      24 -68.1215      25 -98.7647
      26 -98.3873      27 -98.6031      28 -98.6084
```

| Site | Energy at the core (eV) | Below the element's mean (eV) | Madelung potential of the Bader charges (V) | Of the nominal charges (V) |
| --- | --- | --- | --- | --- |
| Zn1 | -71.763 | +0.02 | -7.84 | -15.25 |
| Zn2 | -71.724 | -0.02 | -8.31 | -15.77 |
| Cr1 | -102.194 | -0.03 | -9.70 | -20.16 |
| Cr2 | -102.275 | +0.05 | -10.10 | -20.40 |
| Cr3 | -102.250 | +0.02 | -10.37 | -20.80 |
| Cr4 | -102.187 | -0.04 | -10.53 | -21.50 |
| Cu1 | -63.047 | +0.16 | -6.24 | -15.40 |
| Cu2 | -62.733 | -0.16 | -5.14 | -15.08 |
| I1 | -98.765 | +0.17 | +2.65 | +8.76 |
| I2 | -98.387 | -0.20 | +2.73 | +7.81 |
| I3 | -98.603 | +0.01 | +2.71 | +8.35 |
| I4 | -98.608 | +0.02 | +3.86 | +9.23 |
| Br1 | -68.384 | +0.18 | +6.50 | +13.13 |
| Br2 | -68.140 | -0.07 | +4.63 | +10.33 |
| Br3 | -68.070 | -0.14 | +4.49 | +10.27 |
| Br4 | -68.111 | -0.10 | +4.30 | +9.60 |
| Br5 | -68.439 | +0.23 | +6.59 | +12.59 |
| Br6 | -68.444 | +0.24 | +5.82 | +11.99 |
| Br7 | -67.998 | -0.21 | +4.44 | +8.82 |
| Br8 | -68.328 | +0.12 | +6.24 | +11.90 |
| Br9 | -68.348 | +0.14 | +6.13 | +11.80 |
| Br10 | -68.096 | -0.11 | +4.71 | +9.48 |
| Br11 | -68.074 | -0.13 | +4.30 | +8.11 |
| Br12 | -68.257 | +0.05 | +5.64 | +10.72 |
| Br13 | -68.147 | -0.06 | +5.10 | +9.87 |
| Br14 | -68.176 | -0.03 | +5.44 | +11.02 |
| Br15 | -68.165 | -0.04 | +5.13 | +11.33 |
| Br16 | -68.121 | -0.08 | +4.20 | +9.27 |

The Madelung potentials are Ewald sums over point charges at the other nuclei. A higher one binds electrons more tightly, but it leaves out the atom's own charge and the shapes of its neighbours, so it need not follow small shifts. Their energy, E = ½ Σ qV, is -2.34 eV per atom with the Bader charges and -10.28 with the nominal ones.

### Ordering F1-21 (P1)

The cell has 28 atoms, and these vectors in Å, which fix the axes x, y and z and all fractional coordinates: a₁ = (8.5396, -0.0167, -0.0105); a₂ = (-0.3193, 8.9953, 0.0004); a₃ = (-1.3936, -3.6800, 10.2645). The density is that of r²SCAN+rVV10 in VASP at 600 eV, on a 2×2×2 mesh of k-points, and is tabulated on a grid of 144×160×192 points. A Hubbard U − J of 2.2 eV on the d shell of Cr is added, as calculated in VASP for this composition, chosen within the range tried to match HSE06's moment, and the structure is kept as it was relaxed, without a U and with the relaxation's own spins. The spins are parallel, as in the relaxation, which need not be the lowest order.

```
       N       E                     dE             d eps       ncg     rms          rms(c)
DAV:   1     0.439341590785E+04    0.43934E+04   -0.92198E+04  5384   0.199E+03
DAV:   2     0.771896404977E+03   -0.36215E+04   -0.34210E+04  7048   0.819E+02
DAV:   3    -0.256632864179E+03   -0.10285E+04   -0.96577E+03  9064   0.492E+02
DAV:   4    -0.461483533009E+03   -0.20485E+03   -0.19411E+03  9984   0.288E+02
DAV:   5    -0.496476517051E+03   -0.34993E+02   -0.33819E+02  9984   0.146E+02
DAV:   6    -0.502689565398E+03   -0.62130E+01   -0.60292E+01  9984   0.731E+01    0.419E+01
DAV:   7    -0.423103902151E+03    0.79586E+02   -0.93722E+01  9312   0.107E+02    0.207E+01
DAV:   8    -0.426495785011E+03   -0.33919E+01   -0.17891E+01  9936   0.364E+01    0.198E+01
DAV:   9    -0.427569682052E+03   -0.10739E+01   -0.47533E+00  9648   0.193E+01    0.139E+01
DAV:  10    -0.428115033047E+03   -0.54535E+00   -0.16628E+00  9560   0.143E+01    0.847E+00
DAV:  11    -0.428242486569E+03   -0.12745E+00   -0.17892E+00  9936   0.100E+01    0.322E+00
DAV:  12    -0.428402015346E+03   -0.15953E+00   -0.32953E-01  8936   0.753E+00    0.141E+00
DAV:  13    -0.428405225248E+03   -0.32099E-02   -0.65470E-02  9928   0.236E+00    0.112E+00
DAV:  14    -0.428406272256E+03   -0.10470E-02   -0.22964E-02  9816   0.149E+00    0.508E-01
DAV:  15    -0.428405300014E+03    0.97224E-03   -0.94013E-03  9632   0.876E-01    0.270E-01
DAV:  16    -0.428405659663E+03   -0.35965E-03   -0.22129E-03  9824   0.384E-01    0.128E-01
DAV:  17    -0.428405742765E+03   -0.83102E-04   -0.21500E-04  9112   0.182E-01    0.965E-02
DAV:  18    -0.428405721336E+03    0.21429E-04   -0.10510E-04  7328   0.885E-02    0.439E-02
DAV:  19    -0.428405698236E+03    0.23100E-04   -0.29415E-05  4952   0.595E-02    0.156E-02
DAV:  20    -0.428405699720E+03   -0.14847E-05   -0.27870E-05  4888   0.518E-02
   1 F= -.42840570E+03 E0= -.42840570E+03  d E =-.897661E-21  mag=    13.9998
```

This is critic2's table, with the atoms in order of atomic number. Volumes are in bohr³, each of 0.14818 Å³. The last column has the valence electrons in each basin, and the columns cp, ncp and mult, which label the sites, aren't used. Nor are Pop and Lap, the sums of the whole density and its Laplacian, which the cusps spoil.

```
* Integrated atomic properties
# Integrable properties 1 to 4
# Id   cp   ncp   Name  Z   mult     Volume            Pop             Lap          electrons
  1    1    1      Cr   24  --   6.80933918E+01  2.16518339E+01 -5.00835717E-01  1.24679033E+01
  2    2    2      Cr   24  --   6.75501494E+01  2.17683048E+01 -1.16729663E+00  1.24689408E+01
  3    3    3      Cr   24  --   7.11141393E+01  2.20718166E+01 -2.95397053E-01  1.25568986E+01
  4    4    4      Cr   24  --   7.02687110E+01  2.23562846E+01 -1.36160999E+00  1.25560098E+01
  5    5    5      Cu   29  --   8.80854371E+01  2.75456067E+01 -8.08084798E-01  1.03062142E+01
  6    6    6      Cu   29  --   8.49400333E+01  2.70375922E+01  1.27350464E-01  1.02491175E+01
  7    7    7      Zn   30  --   8.69913793E+01  2.83165668E+01  2.09999281E+00  1.09698511E+01
  8    8    8      Zn   30  --   9.10903728E+01  2.78281654E+01  1.55686152E+00  1.10260837E+01
  9    9    9      Br   35  --   2.37064780E+02  3.48037900E+01  8.12773915E-02  7.50330142E+00
  10   10   10     Br   35  --   2.15192159E+02  3.48672196E+01  9.25584369E-01  7.54111315E+00
  11   11   11     Br   35  --   2.22625454E+02  3.61237492E+01  4.63949678E-01  7.49924765E+00
  12   12   12     Br   35  --   2.29647779E+02  3.50309842E+01  1.51942394E-02  7.47884555E+00
  13   13   13     Br   35  --   2.27261986E+02  4.56121438E+01  2.62952163E-02  7.51869823E+00
  14   14   14     Br   35  --   2.27368282E+02  3.47125005E+01 -2.46921219E+00  7.51691215E+00
  15   15   15     Br   35  --   2.14393810E+02  3.46749742E+01  7.36330084E-01  7.53555514E+00
  16   16   16     Br   35  --   2.21455514E+02  3.41650919E+01  4.85974441E-03  7.52028751E+00
  17   17   17     Br   35  --   2.27134749E+02  3.44173912E+01  2.18809481E-01  7.47158774E+00
  18   18   18     Br   35  --   2.11025233E+02  3.49994885E+01  1.73553083E-01  7.55160884E+00
  19   19   19     Br   35  --   2.26655938E+02  3.51693430E+01  1.36953112E+00  7.49197524E+00
  20   20   20     Br   35  --   2.29127377E+02  3.41978824E+01 -1.44710557E-01  7.51205856E+00
  21   21   21     Br   35  --   2.29281488E+02  3.50142164E+01 -2.65897382E-01  7.46178164E+00
  22   22   22     Br   35  --   2.28878644E+02  3.45783924E+01 -7.48677369E-01  7.51969424E+00
  23   23   23     Br   35  --   2.18296137E+02  3.54336086E+01  4.74695754E-01  7.55035088E+00
  24   24   24     Br   35  --   2.16943070E+02  3.55287910E+01 -1.09122811E-01  7.52531813E+00
  25   25   25     I    53  --   2.74330369E+02  5.19280830E+01 -4.18174322E-01  7.28894407E+00
  26   26   26     I    53  --   2.77841638E+02  5.24092150E+01 -2.58816021E-01  7.35310796E+00
  27   27   27     I    53  --   2.73903336E+02  5.15067587E+01  2.15098404E-01  7.28807242E+00
  28   28   28     I    53  --   2.83129538E+02  5.15676002E+01  5.84514860E-02  7.27052012E+00
------------------------------------------------------------------------------------------------
  Sum                            5.31969089E+03  9.75317395E+02 -1.61819724E-11  2.42000000E+02
```

critic2 took 16.9 s, reading the grids included, with 16 threads (AMD EPYC).

The basins hold 242.000 of the cell's 242 valence electrons, and fill 788.30 of its 788.30 Å³. An atom's charge is the valence count that the calculation gives it, less the electrons N in its basin. Its radius is that of a sphere of the basin's volume.

The moments are sums of VASP's spin density in soft-edged spheres round the atoms, as large as can be without overlapping (radii Cu 1.11 Å, Cr 1.12 Å). They miss the spin between the spheres, so they can lie below VASP's projected moments.

| Site | Atoms | Fractional position | Valence | N | Charge (e) | Volume (Å³) | Radius (Å) | Moment in a sphere (μB) |
| --- | --- | --- | --- | --- | --- | --- | --- | --- |
| Zn1 | 1 | 0.238 0.831 0.342 | 12 | 10.970 | +1.030 | 12.89 | 1.45 | +0.01 |
| Zn2 | 1 | 0.727 0.834 0.836 | 12 | 11.026 | +0.974 | 13.50 | 1.48 | +0.01 |
| Cr1 | 1 | 0.052 0.786 0.591 | 14 | 12.468 | +1.532 | 10.09 | 1.34 | +2.91 |
| Cr2 | 1 | 0.017 0.178 0.838 | 14 | 12.469 | +1.531 | 10.01 | 1.34 | +2.90 |
| Cr3 | 1 | 0.541 0.785 0.090 | 14 | 12.557 | +1.443 | 10.54 | 1.36 | +2.96 |
| Cr4 | 1 | 0.502 0.176 0.335 | 14 | 12.556 | +1.444 | 10.41 | 1.35 | +2.93 |
| Cu1 | 1 | 0.859 0.399 0.595 | 11 | 10.306 | +0.694 | 13.05 | 1.46 | +0.42 |
| Cu2 | 1 | 0.344 0.379 0.086 | 11 | 10.249 | +0.751 | 12.59 | 1.44 | +0.44 |
| I1 | 1 | 0.807 0.278 0.343 | 7 | 7.289 | -0.289 | 40.65 | 2.13 | +0.06 |
| I2 | 1 | 0.848 0.852 0.072 | 7 | 7.353 | -0.353 | 41.17 | 2.14 | -0.02 |
| I3 | 1 | 0.629 0.498 0.085 | 7 | 7.288 | -0.288 | 40.59 | 2.13 | +0.06 |
| I4 | 1 | 0.566 0.298 0.594 | 7 | 7.271 | -0.271 | 41.96 | 2.16 | +0.08 |
| Br1 | 1 | 0.334 0.846 0.567 | 7 | 7.503 | -0.503 | 35.13 | 2.03 | -0.02 |
| Br2 | 1 | 0.977 0.058 0.595 | 7 | 7.541 | -0.541 | 31.89 | 1.97 | -0.04 |
| Br3 | 1 | 0.929 0.437 0.827 | 7 | 7.499 | -0.499 | 32.99 | 1.99 | +0.04 |
| Br4 | 1 | 0.123 0.519 0.592 | 7 | 7.479 | -0.479 | 34.03 | 2.01 | +0.05 |
| Br5 | 1 | 0.985 0.693 0.349 | 7 | 7.519 | -0.519 | 33.68 | 2.00 | -0.03 |
| Br6 | 1 | 0.219 0.099 0.348 | 7 | 7.517 | -0.517 | 33.69 | 2.00 | -0.01 |
| Br7 | 1 | 0.106 0.909 0.835 | 7 | 7.536 | -0.536 | 31.77 | 1.96 | -0.05 |
| Br8 | 1 | 0.767 0.704 0.608 | 7 | 7.520 | -0.520 | 32.82 | 1.99 | -0.02 |
| Br9 | 1 | 0.069 0.285 0.080 | 7 | 7.472 | -0.472 | 33.66 | 2.00 | +0.06 |
| Br10 | 1 | 0.463 0.055 0.092 | 7 | 7.552 | -0.552 | 31.27 | 1.95 | -0.03 |
| Br11 | 1 | 0.403 0.431 0.321 | 7 | 7.492 | -0.492 | 33.59 | 2.00 | +0.05 |
| Br12 | 1 | 0.477 0.697 0.846 | 7 | 7.512 | -0.512 | 33.95 | 2.01 | -0.03 |
| Br13 | 1 | 0.299 0.272 0.849 | 7 | 7.462 | -0.462 | 33.98 | 2.01 | +0.05 |
| Br14 | 1 | 0.728 0.105 0.846 | 7 | 7.520 | -0.520 | 33.92 | 2.01 | -0.01 |
| Br15 | 1 | 0.591 0.907 0.335 | 7 | 7.550 | -0.550 | 32.35 | 1.98 | -0.05 |
| Br16 | 1 | 0.261 0.694 0.109 | 7 | 7.525 | -0.525 | 32.15 | 1.97 | -0.02 |

For an error bar the charges were found again in r²SCAN+U with lighter settings: 500 eV, a 1×1×1 mesh, a grid of 120×128×160 points and no rVV10.

```
* Integrated atomic properties
# Integrable properties 1 to 4
# Id   cp   ncp   Name  Z   mult     Volume            Pop             Lap          electrons
  1    1    1      Cr   24  --   6.77464900E+01  2.15931894E+01 -1.35997146E+00  1.24498564E+01
  2    2    2      Cr   24  --   6.72607740E+01  2.31428648E+01 -1.74844896E+00  1.24541542E+01
  3    3    3      Cr   24  --   7.06230113E+01  2.17218068E+01 -1.23625174E+00  1.25305077E+01
  4    4    4      Cr   24  --   6.98568932E+01  2.14856632E+01  8.57378192E-01  1.25342202E+01
  5    5    5      Cu   29  --   8.78315988E+01  3.10139971E+01  1.13216646E+00  1.02959982E+01
  6    6    6      Cu   29  --   8.47152387E+01  2.69150781E+01  2.65131407E-01  1.02375376E+01
  7    7    7      Zn   30  --   8.68799023E+01  2.75332557E+01 -9.46252010E-01  1.09659732E+01
  8    8    8      Zn   30  --   9.09889304E+01  2.88504365E+01  1.97206315E+00  1.10223309E+01
  9    9    9      Br   35  --   2.37425411E+02  3.42380284E+01  3.65999754E-01  7.51101112E+00
  10   10   10     Br   35  --   2.15186971E+02  3.45125913E+01 -2.53767778E-01  7.54763285E+00
  11   11   11     Br   35  --   2.22504104E+02  3.41337978E+01  3.03136826E+00  7.49951149E+00
  12   12   12     Br   35  --   2.29765664E+02  3.40495197E+01  1.48856828E+00  7.48723728E+00
  13   13   13     Br   35  --   2.27455330E+02  3.46850839E+01 -9.01618307E-02  7.52248047E+00
  14   14   14     Br   35  --   2.27562220E+02  3.43760720E+01  1.51538333E-01  7.52324195E+00
  15   15   15     Br   35  --   2.14343244E+02  3.39735381E+01 -2.62404971E-01  7.53750632E+00
  16   16   16     Br   35  --   2.21525506E+02  3.71224380E+01 -1.45685591E+00  7.52739239E+00
  17   17   17     Br   35  --   2.27477880E+02  3.40399877E+01  9.03499802E-02  7.48030622E+00
  18   18   18     Br   35  --   2.10926359E+02  3.41953334E+01  7.47149860E-01  7.55948243E+00
  19   19   19     Br   35  --   2.26501231E+02  3.46294970E+01  4.88471004E-02  7.49041420E+00
  20   20   20     Br   35  --   2.29297254E+02  3.45704627E+01  2.19506644E-01  7.51546333E+00
  21   21   21     Br   35  --   2.29516849E+02  3.72868960E+01 -3.16937376E-01  7.46548889E+00
  22   22   22     Br   35  --   2.28911781E+02  3.40270569E+01 -2.61679753E-01  7.52130866E+00
  23   23   23     Br   35  --   2.18244308E+02  3.55753703E+01 -6.15510629E-01  7.55232403E+00
  24   24   24     Br   35  --   2.17076157E+02  3.40230957E+01 -1.84502573E-01  7.53435374E+00
  25   25   25     I    53  --   2.74472172E+02  5.21947383E+01 -8.26237727E-01  7.29382216E+00
  26   26   26     I    53  --   2.78313615E+02  5.17607343E+01 -1.74231999E-02  7.36703691E+00
  27   27   27     I    53  --   2.74003486E+02  5.09369709E+01 -4.32822585E-01  7.29751468E+00
  28   28   28     I    53  --   2.83278515E+02  5.95095048E+01 -3.60838919E-01  7.27589113E+00
------------------------------------------------------------------------------------------------
  Sum                            5.31969089E+03  9.72097009E+02 -7.51765317E-12  2.41999999E+02
```

critic2 took 14.5 s, reading the grids included, with 16 threads (AMD EPYC).

Then they were found with those settings in the hybrid HSE06, with no U.

```
       N       E                     dE             d eps       ncg     rms          rms(c)
DAV:   1    -0.133418692161E+03   -0.13342E+03   -0.36467E+00  1072   0.309E+01    0.154E+00
DAV:   2    -0.133548595802E+03   -0.12990E+00   -0.11287E+00   848   0.451E+00    0.117E+00
DAV:   3    -0.133552910907E+03   -0.43151E-02   -0.12138E-01  1008   0.357E+00    0.114E+00
DAV:   4    -0.133551520816E+03    0.13901E-02   -0.25394E-02  1024   0.117E+00    0.790E-01
DAV:   5    -0.133550149360E+03    0.13715E-02   -0.93547E-03   944   0.983E-01    0.504E-01
DAV:   6    -0.133549354542E+03    0.79482E-03   -0.55344E-03   736   0.705E-01    0.352E-01
DAV:   7    -0.133549117364E+03    0.23718E-03   -0.25001E-03   592   0.414E-01    0.260E-01
DAV:   8    -0.133548954687E+03    0.16268E-03   -0.69756E-04   384   0.355E-01    0.184E-01
DAV:   9    -0.133548888133E+03    0.66554E-04   -0.59263E-04   384   0.334E-01    0.136E-01
DAV:  10    -0.133548880676E+03    0.74564E-05   -0.49081E-04   384   0.308E-01    0.104E-01
DAV:  11    -0.133548901721E+03   -0.21045E-04   -0.41724E-04   384   0.290E-01    0.817E-02
DAV:  12    -0.133548933433E+03   -0.31712E-04   -0.35905E-04   384   0.259E-01    0.652E-02
DAV:  13    -0.133548965268E+03   -0.31835E-04   -0.29059E-04   384   0.245E-01    0.519E-02
DAV:  14    -0.133548993396E+03   -0.28127E-04   -0.23700E-04   384   0.214E-01
   1 F= -.13354899E+03 E0= -.13354899E+03  d E =-.164114E-67  mag=    14.0000
```

```
* Integrated atomic properties
# Integrable properties 1 to 4
# Id   cp   ncp   Name  Z   mult     Volume            Pop             Lap          electrons
  1    1    1      Cr   24  --   6.89309993E+01  2.16292193E+01 -1.51602357E+00  1.24856054E+01
  2    2    2      Cr   24  --   6.84350323E+01  2.31793000E+01 -1.81159677E+00  1.24902943E+01
  3    3    3      Cr   24  --   7.20490582E+01  2.17632118E+01 -1.28468631E+00  1.25714522E+01
  4    4    4      Cr   24  --   7.12594981E+01  2.15272070E+01  9.27560049E-01  1.25752836E+01
  5    5    5      Cu   29  --   8.67178497E+01  3.09907948E+01 -8.39604108E-02  1.02727142E+01
  6    6    6      Cu   29  --   8.34924223E+01  2.68816792E+01  4.43829293E-01  1.02047289E+01
  7    7    7      Zn   30  --   8.58989527E+01  2.75178707E+01 -9.13017635E-01  1.09506037E+01
  8    8    8      Zn   30  --   8.99285452E+01  2.88332037E+01  2.04311138E+00  1.10051252E+01
  9    9    9      Br   35  --   2.37516468E+02  3.42346863E+01  3.08545429E-01  7.50774980E+00
  10   10   10     Br   35  --   2.15005230E+02  3.45014726E+01  7.85940553E-01  7.53696689E+00
  11   11   11     Br   35  --   2.22678444E+02  3.41320582E+01  3.23788089E+00  7.49830234E+00
  12   12   12     Br   35  --   2.29789995E+02  3.40461470E+01  1.49717963E+00  7.48450257E+00
  13   13   13     Br   35  --   2.27554604E+02  3.46817541E+01 -9.58519491E-02  7.51908728E+00
  14   14   14     Br   35  --   2.27721509E+02  3.43755036E+01  8.78741304E-02  7.52253728E+00
  15   15   15     Br   35  --   2.14053904E+02  3.39623882E+01 -5.54370452E-01  7.52656538E+00
  16   16   16     Br   35  --   2.21750262E+02  3.71207580E+01 -1.16435698E+00  7.52556740E+00
  17   17   17     Br   35  --   2.27440592E+02  3.40355661E+01  4.61258949E-03  7.47626546E+00
  18   18   18     Br   35  --   2.10847640E+02  3.41868786E+01  6.37356534E-01  7.55087258E+00
  19   19   19     Br   35  --   2.26704333E+02  3.46306921E+01  2.88454473E-02  7.49178201E+00
  20   20   20     Br   35  --   2.29397475E+02  3.45679935E+01  1.64186495E-01  7.51282775E+00
  21   21   21     Br   35  --   2.29483133E+02  3.72832352E+01 -2.34514127E-01  7.46241771E+00
  22   22   22     Br   35  --   2.29102657E+02  3.40269432E+01 -1.80064988E-01  7.52135780E+00
  23   23   23     Br   35  --   2.18130258E+02  3.55664193E+01 -6.75635933E-01  7.54308892E+00
  24   24   24     Br   35  --   2.17304743E+02  3.40227199E+01 -2.41995475E-01  7.53361468E+00
  25   25   25     I    53  --   2.74045908E+02  5.21919651E+01 -7.30439134E-01  7.29107734E+00
  26   26   26     I    53  --   2.78028774E+02  5.17591953E+01 -2.02169070E-02  7.36497345E+00
  27   27   27     I    53  --   2.73546853E+02  5.09371842E+01 -3.07808994E-01  7.29758666E+00
  28   28   28     I    53  --   2.82875755E+02  5.95109304E+01 -3.52382787E-01  7.27704777E+00
------------------------------------------------------------------------------------------------
  Sum                            5.31969089E+03  9.72096978E+02  5.10275155E-12  2.41999999E+02
```

The error bar is the root of the sum of the squares of the two changes in each element's mean. It covers the settings and the choice between these two functionals, and not the choice of how to divide space.

| Element | First run (e) | Lighter settings (e) | HSE06 (e) | ± |
| --- | --- | --- | --- | --- |
| Zn | +1.002 | +1.006 | +1.022 | 0.017 |
| Cr | +1.488 | +1.508 | +1.469 | 0.043 |
| Cu | +0.722 | +0.733 | +0.761 | 0.030 |
| I | -0.300 | -0.309 | -0.308 | 0.008 |
| Br | -0.512 | -0.517 | -0.513 | 0.006 |

Hirshfeld's rule divides space otherwise. It shares the density at each point among the atoms in proportion to their free, neutral densities, and usually gives smaller charges. Here it was applied to the smooth valence density of the first run.

```
* Integrated atomic properties
# Integrable properties 1 to 4
# Id   cp   ncp   Name  Z   mult     Volume            Pop             Lap          electrons
  1    1    1      Cr   24  --   1.33442468E+02  2.28225933E+01  1.67646361E+00  1.35946112E+01
  2    2    2      Cr   24  --   1.33013006E+02  2.29444452E+01  1.64694492E+00  1.36002110E+01
  3    3    3      Cr   24  --   1.33019007E+02  2.31883282E+01  1.39181247E+00  1.36201602E+01
  4    4    4      Cr   24  --   1.32766302E+02  2.34792902E+01  1.37228347E+00  1.36242338E+01
  5    5    5      Cu   29  --   1.20305464E+02  2.80190297E+01  6.17182070E-02  1.07646111E+01
  6    6    6      Cu   29  --   1.18628914E+02  2.75501665E+01  1.87350174E-01  1.07504246E+01
  7    7    7      Zn   30  --   1.34533518E+02  2.90454481E+01  7.26452655E-01  1.16842196E+01
  8    8    8      Zn   30  --   1.38116879E+02  2.85168594E+01  5.52309690E-01  1.16959337E+01
  9    9    9      Br   35  --   2.13695413E+02  3.44331475E+01 -4.48181865E-01  7.14344732E+00
  10   10   10     Br   35  --   1.91556113E+02  3.44629377E+01 -5.83347829E-01  7.15156920E+00
  11   11   11     Br   35  --   1.99939695E+02  3.57827226E+01 -4.06155293E-01  7.16724831E+00
  12   12   12     Br   35  --   2.08625176E+02  3.47015938E+01 -3.73579734E-01  7.15862359E+00
  13   13   13     Br   35  --   2.03314578E+02  4.52332245E+01 -5.23859123E-01  7.15058298E+00
  14   14   14     Br   35  --   2.03107219E+02  3.43323736E+01 -4.60190400E-01  7.14781930E+00
  15   15   15     Br   35  --   1.92522968E+02  3.42645985E+01 -5.96184196E-01  7.13961310E+00
  16   16   16     Br   35  --   1.97014559E+02  3.37578179E+01 -5.13901612E-01  7.12375475E+00
  17   17   17     Br   35  --   2.06180674E+02  3.40870036E+01 -3.60727583E-01  7.15089236E+00
  18   18   18     Br   35  --   1.87137114E+02  3.45851903E+01 -6.05030645E-01  7.15203739E+00
  19   19   19     Br   35  --   2.03930176E+02  3.48288107E+01 -4.08168895E-01  7.16029578E+00
  20   20   20     Br   35  --   2.05384404E+02  3.38172871E+01 -4.79786396E-01  7.14217070E+00
  21   21   21     Br   35  --   2.08464431E+02  3.46893707E+01 -3.58099204E-01  7.14630675E+00
  22   22   22     Br   35  --   2.04040504E+02  3.41994721E+01 -4.63282052E-01  7.15160402E+00
  23   23   23     Br   35  --   1.95478237E+02  3.50047157E+01 -6.50073535E-01  7.13536229E+00
  24   24   24     Br   35  --   1.92667079E+02  3.51209672E+01 -5.36644459E-01  7.12808210E+00
  25   25   25     I    53  --   2.63415027E+02  5.17010263E+01  6.48636055E-02  7.08077542E+00
  26   26   26     I    53  --   2.63641294E+02  5.21188921E+01 -5.50634370E-02  7.08329534E+00
  27   27   27     I    53  --   2.62649252E+02  5.12844580E+01  6.59577872E-02  7.08429435E+00
  28   28   28     I    53  --   2.73101421E+02  5.13456243E+01  7.61196687E-02  7.06781956E+00
------------------------------------------------------------------------------------------------
  Sum                            5.31969089E+03  9.75317395E+02 -3.61590008E-10  2.42000000E+02
```

critic2 took 25.2 s, reading the grids included, with 16 threads (AMD EPYC).

| Element | Valence | Mean N | Hirshfeld charge (e) | Bader charge (e) |
| --- | --- | --- | --- | --- |
| Zn | 12 | 11.690 | +0.310 | +1.002 |
| Cr | 14 | 13.610 | +0.390 | +1.488 |
| Cu | 11 | 10.758 | +0.242 | +0.722 |
| I | 7 | 7.079 | -0.079 | -0.300 |
| Br | 7 | 7.147 | -0.147 | -0.512 |

The nominal charges are oxidation states that were assumed with the composition, and not calculated, so they need not be this structure's. Against them the mean Bader charges are Zn +1.00 for +2 (50%), Cr +1.49 for +3 (50%), Cu +0.72 for +2 (36%), I -0.30 for -1 (30%) and Br -0.51 for -1 (51%).

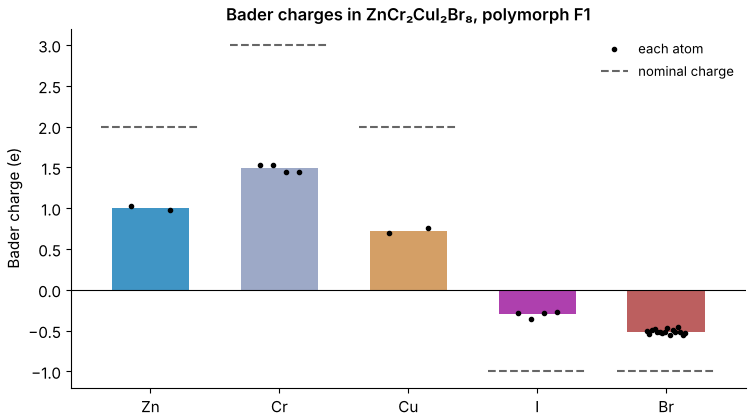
Ordering F1-21 (P1). The Bader charge of each atom (dots) and each element's mean (bars), with the assumed nominal charges (dashed).

Neighbours are pairs with no third atom in the sphere that they span, and within 1.2 times either atom's nearest distance, with each distance scaled by the two covalent radii. A contact with under a fifth of the density of the densest one between the same elements is left out, as is one whose line dips twice. Along each pair's straight line the density of all electrons was interpolated, and its least value found. That lies close to the bond critical point of an unbent bond. It is low where closed shells touch, and higher where electrons are shared. Its place divides the distance into two radii.

| Pair | Distance (Å) | In the cell | Least density (e/Å³) | First radius (Å) | Second radius (Å) |
| --- | --- | --- | --- | --- | --- |
| Zn2–Br14 | 2.402 | 1 | 0.454 | 1.06 | 1.35 |
| Zn1–Br6 | 2.408 | 1 | 0.449 | 1.06 | 1.35 |
| Zn1–Br1 | 2.458 | 1 | 0.406 | 1.08 | 1.38 |
| Zn2–Br12 | 2.458 | 1 | 0.405 | 1.08 | 1.38 |
| Zn2–Br8 | 2.461 | 1 | 0.401 | 1.08 | 1.38 |
| Zn1–Br5 | 2.469 | 1 | 0.395 | 1.09 | 1.38 |
| Zn1–Br16 | 2.485 | 1 | 0.383 | 1.09 | 1.39 |
| Cu1–I1 | 2.594 | 1 | 0.394 | 1.12 | 1.48 |
| Cu2–I3 | 2.622 | 1 | 0.379 | 1.13 | 1.49 |
| Cu1–I4 | 2.630 | 1 | 0.370 | 1.13 | 1.50 |
| Zn2–I2 | 2.623 | 1 | 0.379 | 1.13 | 1.50 |
| Cr2–Br9 | 2.477 | 1 | 0.409 | 1.07 | 1.41 |
| Cr2–Br13 | 2.497 | 1 | 0.395 | 1.07 | 1.42 |
| Cr1–Br5 | 2.500 | 1 | 0.388 | 1.07 | 1.43 |
| Cr1–Br4 | 2.501 | 1 | 0.390 | 1.08 | 1.43 |
| Cr2–Br2 | 2.501 | 1 | 0.382 | 1.08 | 1.43 |
| Cr4–Br10 | 2.501 | 1 | 0.383 | 1.08 | 1.43 |
| Cr1–Br7 | 2.507 | 1 | 0.379 | 1.08 | 1.43 |
| Cr3–Br12 | 2.511 | 1 | 0.379 | 1.08 | 1.43 |
| Cr2–Br3 | 2.516 | 1 | 0.371 | 1.08 | 1.43 |
| Cr1–Br1 | 2.519 | 1 | 0.373 | 1.08 | 1.44 |
| Cr4–Br11 | 2.521 | 1 | 0.365 | 1.08 | 1.44 |
| Cr3–Br15 | 2.526 | 1 | 0.362 | 1.09 | 1.44 |
| Cr4–Br6 | 2.529 | 1 | 0.361 | 1.09 | 1.44 |
| Cr1–Br2 | 2.539 | 1 | 0.352 | 1.09 | 1.45 |
| Cr3–Br10 | 2.540 | 1 | 0.350 | 1.09 | 1.45 |
| Cr2–Br14 | 2.546 | 1 | 0.345 | 1.09 | 1.45 |
| Cr3–Br16 | 2.547 | 1 | 0.346 | 1.10 | 1.45 |
| Cr2–Br7 | 2.550 | 1 | 0.343 | 1.10 | 1.45 |
| Cr1–Br8 | 2.562 | 1 | 0.333 | 1.10 | 1.46 |
| Cr4–Br15 | 2.567 | 1 | 0.328 | 1.10 | 1.46 |
| Cr4–I4 | 2.672 | 1 | 0.371 | 1.12 | 1.55 |
| Cr4–I1 | 2.704 | 1 | 0.352 | 1.14 | 1.57 |
| Cr3–I3 | 2.706 | 1 | 0.349 | 1.14 | 1.57 |
| Cr3–I2 | 2.717 | 1 | 0.340 | 1.14 | 1.58 |
| Cu2–Br13 | 2.436 | 1 | 0.415 | 1.07 | 1.36 |
| Cu1–Br3 | 2.442 | 1 | 0.407 | 1.07 | 1.37 |
| Cu2–Br11 | 2.447 | 1 | 0.406 | 1.08 | 1.37 |
| Cu2–Br9 | 2.454 | 1 | 0.400 | 1.08 | 1.37 |
| Cu1–Br4 | 2.475 | 1 | 0.384 | 1.09 | 1.39 |
| Cu1–Br8 | 2.845 | 1 | 0.182 | 1.28 | 1.56 |
| Cu2–Br16 | 2.890 | 1 | 0.167 | 1.30 | 1.59 |

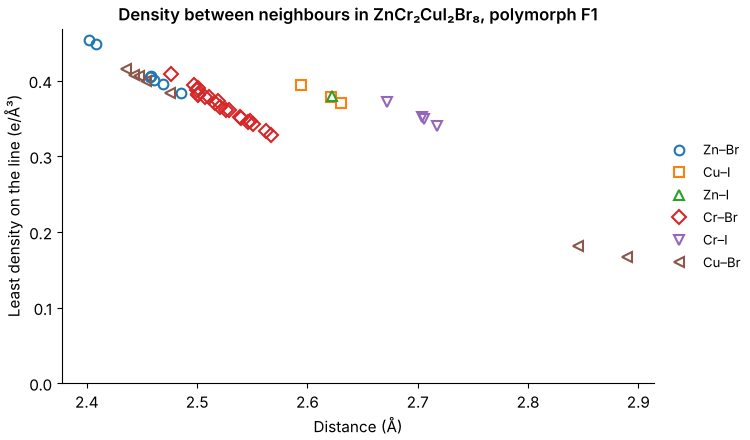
Ordering F1-21 (P1). The least electron density on the straight line between each pair of neighbours, against their distance.

This is the density in e/Å³ along the densest contact of each pair of elements, against the share of the way from the first atom to the second.

| Share | Zn–Br, 2.40 Å | Cu–I, 2.59 Å | Zn–I, 2.62 Å | Cr–Br, 2.48 Å | Cr–I, 2.67 Å | Cu–Br, 2.44 Å |
| --- | --- | --- | --- | --- | --- | --- |
| 0.15 | 26.6 | 19.2 | 20.1 | 12.6 | 11.2 | 23.1 |
| 0.20 | 9.32 | 6.46 | 6.29 | 6.48 | 5.08 | 8.43 |
| 0.25 | 3.27 | 2.25 | 2.11 | 2.78 | 2.02 | 3.02 |
| 0.30 | 1.33 | 0.952 | 0.883 | 1.2 | 0.861 | 1.23 |
| 0.35 | 0.691 | 0.537 | 0.502 | 0.61 | 0.475 | 0.642 |
| 0.40 | 0.489 | 0.41 | 0.392 | 0.43 | 0.376 | 0.451 |
| 0.45 | 0.455 | 0.399 | 0.386 | 0.415 | 0.385 | 0.417 |
| 0.50 | 0.509 | 0.448 | 0.439 | 0.479 | 0.443 | 0.47 |
| 0.55 | 0.633 | 0.547 | 0.54 | 0.6 | 0.544 | 0.587 |
| 0.60 | 0.827 | 0.708 | 0.7 | 0.79 | 0.699 | 0.776 |
| 0.65 | 1.1 | 0.977 | 0.958 | 1.06 | 0.943 | 1.05 |
| 0.70 | 1.5 | 1.57 | 1.52 | 1.43 | 1.44 | 1.44 |
| 0.75 | 2.41 | 3.48 | 3.3 | 2.21 | 3.03 | 2.3 |
| 0.80 | 6.23 | 10.2 | 9.72 | 5.37 | 8.93 | 5.81 |
| 0.85 | 25 | 27.9 | 27.2 | 21.8 | 25.9 | 23.5 |

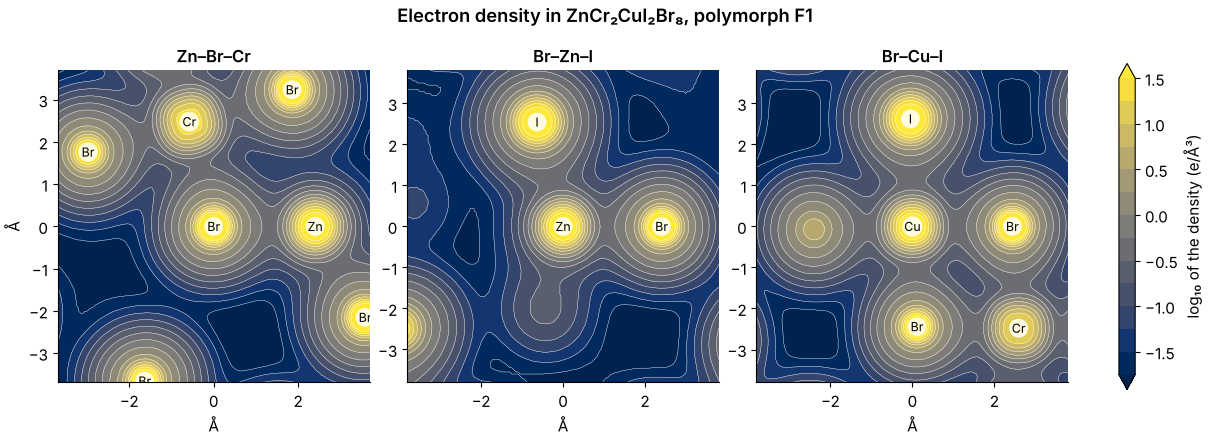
Ordering F1-21 (P1). The density of all electrons in planes through Zn–Br–Cr, Br–Zn–I and Br–Cu–I, with contours a quarter of a decade apart. Atoms within 0.35 Å of a plane are labelled.

The electron localisation function, ELF, is near 1 where electrons pair, 0.5 in a uniform gas, and near 0 between closed shells. It was found from the smooth valence orbitals, as the mean of the two spins', on a grid of 54×54×70 points, so it is only qualitative near a nucleus, and means nothing inside the cores. These are its values along the same lines.

| Share | Zn–Br | Cu–I | Zn–I | Cr–Br | Cr–I | Cu–Br |
| --- | --- | --- | --- | --- | --- | --- |
| 0.25 | 0.10 | 0.13 | 0.13 | 0.55 | 0.48 | 0.10 |
| 0.30 | 0.16 | 0.15 | 0.18 | 0.31 | 0.23 | 0.14 |
| 0.35 | 0.18 | 0.16 | 0.19 | 0.14 | 0.13 | 0.13 |
| 0.40 | 0.20 | 0.25 | 0.24 | 0.14 | 0.24 | 0.16 |
| 0.45 | 0.34 | 0.47 | 0.46 | 0.34 | 0.53 | 0.33 |
| 0.50 | 0.57 | 0.68 | 0.70 | 0.65 | 0.77 | 0.58 |
| 0.55 | 0.78 | 0.80 | 0.82 | 0.81 | 0.86 | 0.76 |
| 0.60 | 0.85 | 0.85 | 0.86 | 0.87 | 0.88 | 0.84 |
| 0.65 | 0.86 | 0.85 | 0.86 | 0.88 | 0.88 | 0.86 |
| 0.70 | 0.85 | 0.83 | 0.84 | 0.86 | 0.85 | 0.85 |
| 0.75 | 0.81 | 0.79 | 0.80 | 0.82 | 0.81 | 0.82 |

| Pair | Mean ELF where the density is least |
| --- | --- |
| Zn–Br | 0.27 |
| Cu–I | 0.38 |
| Zn–I | 0.36 |
| Cr–Br | 0.23 |
| Cr–I | 0.34 |
| Cu–Br | 0.23 |

Its maxima above 0.6 that lie over 0.45 Å from every nucleus mark bonding pairs, lone pairs, or the closed outer shell of an anion or a cation. One this close to a heavy atom can lie inside its core. In a void with almost no density the function is unreliable. Those over 0.5 Å beyond the nearest atom's covalent radius aren't listed. This is the highest beside each site.

| Nearest site | ELF | Fractional position | Distance (Å) | Next nearest | Its distance (Å) |
| --- | --- | --- | --- | --- | --- |
| I3 | 0.93 | 0.648 0.444 0.000 | 0.94 | Cu2 | 2.98 |
| I1 | 0.93 | 0.796 0.370 0.314 | 0.98 | Cu1 | 2.99 |
| I4 | 0.92 | 0.574 0.204 0.614 | 0.95 | Cr4 | 2.98 |
| I2 | 0.92 | 0.870 0.963 0.114 | 0.96 | Zn2 | 2.97 |
| Br11 | 0.92 | 0.481 0.500 0.343 | 0.85 | Cu2 | 2.75 |
| Br13 | 0.92 | 0.296 0.352 0.829 | 0.82 | Cu2 | 2.73 |
| Br4 | 0.92 | 0.148 0.481 0.514 | 0.86 | Cr1 | 2.78 |
| Br3 | 0.92 | 0.019 0.500 0.857 | 0.89 | Cr2 | 2.84 |
| Br15 | 0.92 | 0.685 0.907 0.371 | 0.85 | Cr3 | 3.00 |
| Br1 | 0.92 | 0.352 0.944 0.600 | 0.84 | Zn1 | 2.71 |
| Br14 | 0.92 | 0.704 0.167 0.914 | 0.83 | Zn2 | 2.85 |
| Br7 | 0.92 | 0.204 0.926 0.857 | 0.83 | Cr2 | 2.87 |
| Br6 | 0.92 | 0.204 0.148 0.429 | 0.88 | Zn1 | 2.74 |
| Br8 | 0.92 | 0.704 0.722 0.557 | 0.79 | Zn2 | 2.87 |
| Br2 | 0.92 | 0.056 0.093 0.571 | 0.84 | Cr1 | 2.84 |
| Br5 | 0.92 | 0.000 0.593 0.314 | 0.88 | Zn1 | 2.81 |
| Br16 | 0.92 | 0.185 0.704 0.057 | 0.84 | Zn1 | 2.92 |
| Br9 | 0.92 | 0.074 0.204 0.100 | 0.84 | Cr2 | 2.78 |
| Br10 | 0.91 | 0.370 0.037 0.057 | 0.82 | Cr3 | 2.84 |
| Br12 | 0.91 | 0.481 0.593 0.814 | 0.89 | Zn2 | 2.89 |
| Cr2 | 0.78 | 0.056 0.148 0.814 | 0.48 | Br13 | 2.24 |
| Cr1 | 0.77 | 0.000 0.796 0.571 | 0.50 | Br8 | 2.26 |
| Cr4 | 0.77 | 0.463 0.204 0.357 | 0.47 | Br6 | 2.23 |
| Cr3 | 0.77 | 0.574 0.833 0.114 | 0.49 | Br15 | 2.28 |

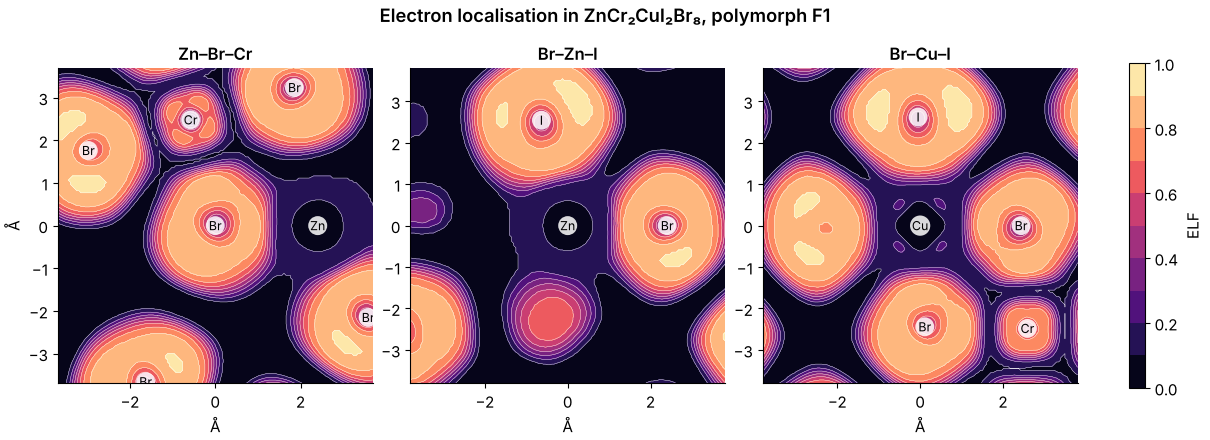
Ordering F1-21 (P1). The electron localisation function of the valence electrons in planes through Zn–Br–Cr, Br–Zn–I and Br–Cu–I. Atoms within 0.35 Å of a plane are labelled, and values inside their cores mean nothing. Any specks or ragged edges where the density is low are numerical noise.

VASP averages an electron's electrostatic energy in the smooth density over a small sphere round each nucleus. Between atoms of one element, a lower energy tends to bind the core electrons more tightly. It isn't a core level, which also feels exchange and correlation, and the true shape of the atom's own shells inside its sphere. So calculated core levels can split by more or less. These are VASP's values in eV, with the atoms in order of atomic number.

```
 average (electrostatic) potential at core
       1-102.3208       2-102.1671       3-102.1649       4-102.0389       5 -62.8412
       6 -62.9394       7 -71.8230       8 -71.8273       9 -68.1616      10 -68.2664
      11 -67.9575      12 -67.9333      13 -68.1270      14 -68.0866      15 -68.3283
      16 -68.4394      17 -68.0586      18 -68.3125      19 -68.0313      20 -68.1516
      21 -68.0362      22 -68.0524      23 -68.4519      24 -68.4033      25 -98.3379
      26 -98.4337      27 -98.3320      28 -98.4099
```

| Site | Energy at the core (eV) | Below the element's mean (eV) | Madelung potential of the Bader charges (V) | Of the nominal charges (V) |
| --- | --- | --- | --- | --- |
| Zn1 | -71.823 | 0.00 | -7.61 | -14.60 |
| Zn2 | -71.827 | 0.00 | -7.04 | -14.42 |
| Cr1 | -102.321 | +0.15 | -10.90 | -20.84 |
| Cr2 | -102.167 | -0.01 | -11.09 | -21.31 |
| Cr3 | -102.165 | -0.01 | -9.60 | -20.15 |
| Cr4 | -102.039 | -0.13 | -9.73 | -20.59 |
| Cu1 | -62.841 | -0.05 | -5.68 | -15.47 |
| Cu2 | -62.939 | +0.05 | -6.29 | -15.56 |
| I1 | -98.338 | -0.04 | +2.75 | +8.12 |
| I2 | -98.434 | +0.06 | +3.68 | +8.61 |
| I3 | -98.332 | -0.05 | +2.61 | +7.71 |
| I4 | -98.410 | +0.03 | +2.52 | +8.05 |
| Br1 | -68.162 | -0.01 | +5.03 | +10.01 |
| Br2 | -68.266 | +0.09 | +6.51 | +12.83 |
| Br3 | -67.957 | -0.22 | +4.51 | +9.77 |
| Br4 | -67.933 | -0.24 | +3.96 | +9.05 |
| Br5 | -68.127 | -0.05 | +4.97 | +9.26 |
| Br6 | -68.087 | -0.09 | +5.16 | +10.02 |
| Br7 | -68.328 | +0.15 | +6.33 | +12.56 |
| Br8 | -68.439 | +0.26 | +5.77 | +11.95 |
| Br9 | -68.059 | -0.12 | +4.16 | +9.12 |
| Br10 | -68.312 | +0.14 | +6.65 | +13.33 |
| Br11 | -68.031 | -0.14 | +4.65 | +10.02 |
| Br12 | -68.152 | -0.02 | +4.82 | +9.65 |
| Br13 | -68.036 | -0.14 | +4.18 | +9.50 |
| Br14 | -68.052 | -0.12 | +5.16 | +9.87 |
| Br15 | -68.452 | +0.28 | +6.81 | +12.98 |
| Br16 | -68.403 | +0.23 | +5.70 | +11.71 |

The Madelung potentials are Ewald sums over point charges at the other nuclei. A higher one binds electrons more tightly, but it leaves out the atom's own charge and the shapes of its neighbours, so it need not follow small shifts. Their energy, E = ½ Σ qV, is -2.36 eV per atom with the Bader charges and -10.23 with the nominal ones.

### Ordering F1-66 (P1)

The cell has 28 atoms, and these vectors in Å, which fix the axes x, y and z and all fractional coordinates: a₁ = (8.5683, -0.0720, -0.0059); a₂ = (-0.3018, 9.0128, -0.0210); a₃ = (-1.4783, -3.6856, 10.2221). The density is that of r²SCAN+rVV10 in VASP at 600 eV, on a 2×2×2 mesh of k-points, and is tabulated on a grid of 144×160×192 points. A Hubbard U − J of 2.2 eV on the d shell of Cr is added, as calculated in VASP for this composition, chosen within the range tried to match HSE06's moment, and the structure is kept as it was relaxed, without a U and with the relaxation's own spins. The spins are parallel, as in the relaxation, which need not be the lowest order.

```
       N       E                     dE             d eps       ncg     rms          rms(c)
DAV:   1     0.433300332322E+04    0.43330E+04   -0.93014E+04  5448   0.199E+03
DAV:   2     0.747919950599E+03   -0.35851E+04   -0.33883E+04  7024   0.810E+02
DAV:   3    -0.262077293733E+03   -0.10100E+04   -0.94780E+03  9048   0.490E+02
DAV:   4    -0.461827305372E+03   -0.19975E+03   -0.18949E+03  9984   0.286E+02
DAV:   5    -0.496423386489E+03   -0.34596E+02   -0.33428E+02  9984   0.144E+02
DAV:   6    -0.502634819425E+03   -0.62114E+01   -0.60241E+01  9984   0.732E+01    0.418E+01
DAV:   7    -0.423049268799E+03    0.79586E+02   -0.94157E+01  9336   0.107E+02    0.207E+01
DAV:   8    -0.426450847038E+03   -0.34016E+01   -0.17977E+01  9952   0.363E+01    0.198E+01
DAV:   9    -0.427540886114E+03   -0.10900E+01   -0.47890E+00  9720   0.192E+01    0.139E+01
DAV:  10    -0.428079194407E+03   -0.53831E+00   -0.15959E+00  9552   0.143E+01    0.846E+00
DAV:  11    -0.428200807580E+03   -0.12161E+00   -0.17919E+00  9928   0.997E+00    0.326E+00
DAV:  12    -0.428358657824E+03   -0.15785E+00   -0.33788E-01  8968   0.762E+00    0.144E+00
DAV:  13    -0.428362215228E+03   -0.35574E-02   -0.65655E-02  9936   0.234E+00    0.117E+00
DAV:  14    -0.428363421912E+03   -0.12067E-02   -0.23451E-02  9816   0.150E+00    0.535E-01
DAV:  15    -0.428362400940E+03    0.10210E-02   -0.98760E-03  9664   0.885E-01    0.258E-01
DAV:  16    -0.428362768854E+03   -0.36791E-03   -0.21607E-03  9816   0.349E-01    0.156E-01
DAV:  17    -0.428362859868E+03   -0.91015E-04   -0.22229E-04  9448   0.166E-01    0.992E-02
DAV:  18    -0.428362843604E+03    0.16265E-04   -0.58441E-05  6520   0.706E-02    0.593E-02
DAV:  19    -0.428362814625E+03    0.28978E-04   -0.55041E-05  6072   0.679E-02    0.204E-02
DAV:  20    -0.428362813464E+03    0.11613E-05   -0.14297E-05  4272   0.548E-02
   1 F= -.42836281E+03 E0= -.42836281E+03  d E =-.633764E-17  mag=    13.9999
```

This is critic2's table, with the atoms in order of atomic number. Volumes are in bohr³, each of 0.14818 Å³. The last column has the valence electrons in each basin, and the columns cp, ncp and mult, which label the sites, aren't used. Nor are Pop and Lap, the sums of the whole density and its Laplacian, which the cusps spoil.

```
* Integrated atomic properties
# Integrable properties 1 to 4
# Id   cp   ncp   Name  Z   mult     Volume            Pop             Lap          electrons
  1    1    1      Cr   24  --   7.12707510E+01  2.18165589E+01  1.97507547E-02  1.25559752E+01
  2    2    2      Cr   24  --   6.89458728E+01  2.23816381E+01 -8.05099861E-01  1.25131641E+01
  3    3    3      Cr   24  --   6.97523242E+01  2.29512854E+01 -2.79695433E+00  1.25133749E+01
  4    4    4      Cr   24  --   6.75579202E+01  2.21994731E+01 -1.61489720E+00  1.24687691E+01
  5    5    5      Cu   29  --   8.52101076E+01  2.80942077E+01 -1.27561478E-01  1.02492957E+01
  6    6    6      Cu   29  --   8.71099685E+01  2.72934418E+01 -4.71321546E-01  1.02973096E+01
  7    7    7      Zn   30  --   9.09936718E+01  2.78586348E+01  2.04360850E-01  1.10262265E+01
  8    8    8      Zn   30  --   8.76218138E+01  3.00351902E+01  3.81399356E+00  1.09720630E+01
  9    9    9      Br   35  --   2.13370235E+02  3.55585611E+01  9.64724484E-02  7.54741097E+00
  10   10   10     Br   35  --   2.23905973E+02  3.59111171E+01  5.83995050E-01  7.49061994E+00
  11   11   11     Br   35  --   2.26698341E+02  3.42495803E+01 -7.12856819E-03  7.51808482E+00
  12   12   12     Br   35  --   2.24869236E+02  3.48911688E+01  4.76173737E-01  7.46447740E+00
  13   13   13     Br   35  --   2.29120579E+02  3.45831735E+01 -2.33299233E-01  7.51810584E+00
  14   14   14     Br   35  --   2.18561962E+02  3.42329226E+01 -7.15908147E-02  7.54617152E+00
  15   15   15     Br   35  --   2.17783648E+02  3.49282042E+01  5.59971879E-01  7.52630156E+00
  16   16   16     Br   35  --   2.36601110E+02  3.42609339E+01  5.71924076E-01  7.50755700E+00
  17   17   17     Br   35  --   2.14248447E+02  3.43389671E+01  2.84591441E+00  7.54573520E+00
  18   18   18     Br   35  --   2.20492129E+02  3.81551489E+01  2.12120431E+00  7.49099765E+00
  19   19   19     Br   35  --   2.28375533E+02  3.42139478E+01  2.33761350E-01  7.51684513E+00
  20   20   20     Br   35  --   2.31583629E+02  3.49784183E+01  1.30293199E-01  7.46647219E+00
  21   21   21     Br   35  --   2.25316920E+02  3.41492180E+01 -4.93419949E+00  7.51540825E+00
  22   22   22     Br   35  --   2.16043661E+02  3.53156996E+01  1.20166943E-01  7.54055441E+00
  23   23   23     Br   35  --   2.23758057E+02  3.46167198E+01 -3.58420713E-01  7.52206189E+00
  24   24   24     Br   35  --   2.33683169E+02  3.74369031E+01 -5.11878548E-01  7.46801284E+00
  25   25   25     I    53  --   2.80073335E+02  5.16351953E+01  8.29963304E-02  7.34960602E+00
  26   26   26     I    53  --   2.77012403E+02  5.16239688E+01 -2.26139895E-01  7.28512599E+00
  27   27   27     I    53  --   2.76537228E+02  5.19068597E+01 -2.78644760E-01  7.28562542E+00
  28   28   28     I    53  --   2.73994557E+02  5.84231893E+01  5.76157538E-01  7.29864681E+00
------------------------------------------------------------------------------------------------
  Sum                            5.32049258E+03  9.78040327E+02  1.44994017E-11  2.41999999E+02
```

critic2 took 12.2 s, reading the grids included, with 16 threads (AMD EPYC).

The basins hold 242.000 of the cell's 242 valence electrons, and fill 788.42 of its 788.42 Å³. An atom's charge is the valence count that the calculation gives it, less the electrons N in its basin. Its radius is that of a sphere of the basin's volume.

The moments are sums of VASP's spin density in soft-edged spheres round the atoms, as large as can be without overlapping (radii Cu 1.10 Å, Cr 1.12 Å). They miss the spin between the spheres, so they can lie below VASP's projected moments.

| Site | Atoms | Fractional position | Valence | N | Charge (e) | Volume (Å³) | Radius (Å) | Moment in a sphere (μB) |
| --- | --- | --- | --- | --- | --- | --- | --- | --- |
| Zn1 | 1 | 0.232 0.833 0.336 | 12 | 11.026 | +0.974 | 13.48 | 1.48 | +0.01 |
| Zn2 | 1 | 0.734 0.832 0.839 | 12 | 10.972 | +1.028 | 12.98 | 1.46 | +0.01 |
| Cr1 | 1 | 0.045 0.788 0.591 | 14 | 12.556 | +1.444 | 10.56 | 1.36 | +2.96 |
| Cr2 | 1 | 0.006 0.178 0.837 | 14 | 12.513 | +1.487 | 10.22 | 1.35 | +2.92 |
| Cr3 | 1 | 0.551 0.789 0.089 | 14 | 12.513 | +1.487 | 10.34 | 1.35 | +2.93 |
| Cr4 | 1 | 0.515 0.179 0.340 | 14 | 12.469 | +1.531 | 10.01 | 1.34 | +2.90 |
| Cu1 | 1 | 0.845 0.381 0.587 | 11 | 10.249 | +0.751 | 12.63 | 1.44 | +0.44 |
| Cu2 | 1 | 0.350 0.385 0.092 | 11 | 10.297 | +0.703 | 12.91 | 1.46 | +0.42 |
| I1 | 1 | 0.351 0.856 0.575 | 7 | 7.350 | -0.350 | 41.50 | 2.15 | -0.03 |
| I2 | 1 | 0.130 0.499 0.586 | 7 | 7.285 | -0.285 | 41.05 | 2.14 | +0.07 |
| I3 | 1 | 0.057 0.296 0.098 | 7 | 7.286 | -0.286 | 40.98 | 2.14 | +0.06 |
| I4 | 1 | 0.633 0.500 0.084 | 7 | 7.299 | -0.299 | 40.60 | 2.13 | +0.05 |
| Br1 | 1 | 0.971 0.058 0.593 | 7 | 7.547 | -0.547 | 31.62 | 1.96 | -0.03 |
| Br2 | 1 | 0.910 0.433 0.822 | 7 | 7.491 | -0.491 | 33.18 | 1.99 | +0.05 |
| Br3 | 1 | 0.981 0.699 0.346 | 7 | 7.518 | -0.518 | 33.59 | 2.00 | -0.03 |
| Br4 | 1 | 0.796 0.275 0.350 | 7 | 7.465 | -0.465 | 33.32 | 2.00 | +0.05 |
| Br5 | 1 | 0.228 0.103 0.345 | 7 | 7.518 | -0.518 | 33.95 | 2.01 | -0.01 |
| Br6 | 1 | 0.094 0.910 0.838 | 7 | 7.546 | -0.546 | 32.39 | 1.98 | -0.05 |
| Br7 | 1 | 0.765 0.694 0.607 | 7 | 7.526 | -0.526 | 32.27 | 1.98 | -0.02 |
| Br8 | 1 | 0.832 0.852 0.066 | 7 | 7.508 | -0.508 | 35.06 | 2.03 | -0.02 |
| Br9 | 1 | 0.475 0.060 0.095 | 7 | 7.546 | -0.546 | 31.75 | 1.96 | -0.04 |
| Br10 | 1 | 0.423 0.436 0.327 | 7 | 7.491 | -0.491 | 32.67 | 1.98 | +0.05 |
| Br11 | 1 | 0.483 0.694 0.846 | 7 | 7.517 | -0.517 | 33.84 | 2.01 | -0.03 |
| Br12 | 1 | 0.289 0.276 0.854 | 7 | 7.466 | -0.466 | 34.32 | 2.02 | +0.05 |
| Br13 | 1 | 0.720 0.098 0.840 | 7 | 7.515 | -0.515 | 33.39 | 2.00 | -0.02 |
| Br14 | 1 | 0.606 0.912 0.334 | 7 | 7.541 | -0.541 | 32.01 | 1.97 | -0.05 |
| Br15 | 1 | 0.269 0.700 0.107 | 7 | 7.522 | -0.522 | 33.16 | 1.99 | -0.02 |
| Br16 | 1 | 0.569 0.288 0.582 | 7 | 7.468 | -0.468 | 34.63 | 2.02 | +0.06 |

For an error bar the charges were found again in r²SCAN+U with lighter settings: 500 eV, a 1×1×1 mesh, a grid of 120×128×160 points and no rVV10.

```
* Integrated atomic properties
# Integrable properties 1 to 4
# Id   cp   ncp   Name  Z   mult     Volume            Pop             Lap          electrons
  1    1    1      Cr   24  --   7.07733227E+01  2.16252371E+01 -7.03761328E-01  1.25291964E+01
  2    2    2      Cr   24  --   6.86360574E+01  2.41828865E+01 -4.17824213E+00  1.24970419E+01
  3    3    3      Cr   24  --   6.93131004E+01  2.32249428E+01 -1.18627527E+00  1.24902152E+01
  4    4    4      Cr   24  --   6.73000700E+01  2.26185603E+01 -2.17244916E+00  1.24557488E+01
  5    5    5      Cu   29  --   8.49848524E+01  2.76240275E+01 -6.21282724E-01  1.02375604E+01
  6    6    6      Cu   29  --   8.68116295E+01  2.83808734E+01 -3.44259024E-01  1.02817788E+01
  7    7    7      Zn   30  --   9.08995265E+01  2.93512379E+01  2.08713335E+00  1.10225563E+01
  8    8    8      Zn   30  --   8.75345077E+01  2.80682818E+01 -1.92755961E-01  1.09684266E+01
  9    9    9      Br   35  --   2.13308839E+02  3.39868293E+01  1.39085252E+00  7.55632405E+00
  10   10   10     Br   35  --   2.23832184E+02  3.40067272E+01  3.14733090E+00  7.48893554E+00
  11   11   11     Br   35  --   2.26866253E+02  3.40198574E+01 -4.14815524E-02  7.52173270E+00
  12   12   12     Br   35  --   2.25120099E+02  3.41863159E+01 -2.15446354E-01  7.46880345E+00
  13   13   13     Br   35  --   2.29148086E+02  3.45531377E+01 -1.36060614E+00  7.51944356E+00
  14   14   14     Br   35  --   2.18495620E+02  3.42035307E+01  1.86173021E+00  7.54853230E+00
  15   15   15     Br   35  --   2.17896884E+02  3.56280615E+01 -1.40014354E-01  7.53533975E+00
  16   16   16     Br   35  --   2.36890819E+02  3.43445734E+01  1.57124336E-01  7.51403153E+00
  17   17   17     Br   35  --   2.14244617E+02  3.61683031E+01  2.10261117E+00  7.55528316E+00
  18   18   18     Br   35  --   2.20349128E+02  3.41120483E+01  2.19530703E+00  7.48874074E+00
  19   19   19     Br   35  --   2.28530005E+02  3.49286103E+01  3.49005399E-01  7.51925534E+00
  20   20   20     Br   35  --   2.31647024E+02  3.39152719E+01 -4.50133553E-01  7.46746258E+00
  21   21   21     Br   35  --   2.25406496E+02  3.39325174E+01  2.23057957E-01  7.51804245E+00
  22   22   22     Br   35  --   2.15972284E+02  3.41805607E+01  2.36455141E-01  7.54189506E+00
  23   23   23     Br   35  --   2.23783616E+02  3.40805439E+01 -2.19174958E-01  7.52846770E+00
  24   24   24     Br   35  --   2.33982175E+02  3.54645051E+01 -9.79269705E-02  7.47623212E+00
  25   25   25     I    53  --   2.80566326E+02  5.19461654E+01  6.68245614E-03  7.36311566E+00
  26   26   26     I    53  --   2.77070308E+02  5.15009407E+01 -4.48429860E-01  7.29371683E+00
  27   27   27     I    53  --   2.76862967E+02  5.28080537E+01  2.00034787E-02  7.29752436E+00
  28   28   28     I    53  --   2.74265786E+02  5.22218252E+01 -1.40505460E+00  7.31459794E+00
------------------------------------------------------------------------------------------------
  Sum                            5.32049258E+03  9.65264426E+02  5.34461364E-12  2.42000001E+02
```

critic2 took 5.6 s, reading the grids included, with 16 threads (AMD EPYC).

Then they were found with those settings in the hybrid HSE06, with no U.

```
       N       E                     dE             d eps       ncg     rms          rms(c)
DAV:   1    -0.133351043382E+03   -0.13335E+03   -0.36460E+00  1024   0.309E+01    0.156E+00
DAV:   2    -0.133482607862E+03   -0.13156E+00   -0.11415E+00   848   0.446E+00    0.115E+00
DAV:   3    -0.133488690991E+03   -0.60831E-02   -0.13065E-01  1040   0.358E+00    0.113E+00
DAV:   4    -0.133487187555E+03    0.15034E-02   -0.24169E-02  1040   0.115E+00    0.773E-01
DAV:   5    -0.133485709249E+03    0.14783E-02   -0.92944E-03  1008   0.944E-01    0.497E-01
DAV:   6    -0.133484961930E+03    0.74732E-03   -0.46271E-03   720   0.633E-01    0.357E-01
DAV:   7    -0.133484664697E+03    0.29723E-03   -0.18947E-03   528   0.406E-01    0.259E-01
DAV:   8    -0.133484499871E+03    0.16483E-03   -0.69453E-04   416   0.337E-01    0.185E-01
DAV:   9    -0.133484432430E+03    0.67441E-04   -0.57222E-04   384   0.322E-01    0.137E-01
DAV:  10    -0.133484422624E+03    0.98061E-05   -0.46599E-04   384   0.303E-01    0.105E-01
DAV:  11    -0.133484443040E+03   -0.20417E-04   -0.41727E-04   384   0.278E-01    0.814E-02
DAV:  12    -0.133484473306E+03   -0.30265E-04   -0.34299E-04   384   0.262E-01    0.644E-02
DAV:  13    -0.133484504366E+03   -0.31060E-04   -0.28507E-04   384   0.235E-01    0.513E-02
DAV:  14    -0.133484531491E+03   -0.27125E-04   -0.22498E-04   384   0.215E-01
   1 F= -.13348453E+03 E0= -.13348453E+03  d E =-.203538E-11  mag=    14.0000
```

```
* Integrated atomic properties
# Integrable properties 1 to 4
# Id   cp   ncp   Name  Z   mult     Volume            Pop             Lap          electrons
  1    1    1      Cr   24  --   7.22037122E+01  2.16665785E+01 -8.21629947E-01  1.25702727E+01
  2    2    2      Cr   24  --   6.99196389E+01  2.42218633E+01 -3.65206478E+00  1.25357002E+01
  3    3    3      Cr   24  --   7.06229404E+01  2.32635865E+01 -1.55258288E+00  1.25286069E+01
  4    4    4      Cr   24  --   6.84678292E+01  2.26548342E+01 -1.98243125E+00  1.24918153E+01
  5    5    5      Cu   29  --   8.37497488E+01  2.75908959E+01 -6.62264990E-01  1.02047318E+01
  6    6    6      Cu   29  --   8.56848952E+01  2.83535907E+01  4.61217434E-01  1.02545486E+01
  7    7    7      Zn   30  --   8.98483496E+01  2.93340997E+01  2.07034121E+00  1.10054666E+01
  8    8    8      Zn   30  --   8.65342023E+01  2.80529909E+01 -1.09875098E-01  1.09531634E+01
  9    9    9      Br   35  --   2.13197447E+02  3.39779313E+01  1.54803155E+00  7.54745403E+00
  10   10   10     Br   35  --   2.24025904E+02  3.40079343E+01  2.91115143E+00  7.49041295E+00
  11   11   11     Br   35  --   2.26999373E+02  3.40174630E+01 -5.50052253E-02  7.51908258E+00
  12   12   12     Br   35  --   2.25109962E+02  3.41821505E+01 -9.87179443E-02  7.46514971E+00
  13   13   13     Br   35  --   2.29310428E+02  3.45526445E+01 -1.31137694E+00  7.51909967E+00
  14   14   14     Br   35  --   2.18328834E+02  3.41940434E+01  1.30213359E+00  7.53883316E+00
  15   15   15     Br   35  --   2.18149279E+02  3.56277964E+01 -1.10201105E-01  7.53476565E+00
  16   16   16     Br   35  --   2.37050898E+02  3.43421456E+01  2.62805885E-01  7.51143876E+00
  17   17   17     Br   35  --   2.14101714E+02  3.61582665E+01  2.05773676E+00  7.54552800E+00
  18   18   18     Br   35  --   2.20600498E+02  3.41132151E+01  2.10609770E+00  7.49013187E+00
  19   19   19     Br   35  --   2.28641612E+02  3.49257343E+01  3.37323645E-01  7.51629340E+00
  20   20   20     Br   35  --   2.31770684E+02  3.39135178E+01 -3.60365156E-01  7.46601240E+00
  21   21   21     Br   35  --   2.25569307E+02  3.39317950E+01  2.09633408E-01  7.51730525E+00
  22   22   22     Br   35  --   2.15727262E+02  3.41698669E+01  1.07212790E-01  7.53124632E+00
  23   23   23     Br   35  --   2.24035078E+02  3.40797280E+01 -4.31245100E-01  7.52747251E+00
  24   24   24     Br   35  --   2.33957911E+02  3.54603633E+01 -1.14419262E-01  7.47254907E+00
  25   25   25     I    53  --   2.80202849E+02  5.19440557E+01 -1.71615189E-01  7.36060467E+00
  26   26   26     I    53  --   2.76579287E+02  5.15017845E+01 -3.92832602E-01  7.29457725E+00
  27   27   27     I    53  --   2.76425356E+02  5.28068100E+01  7.37556501E-02  7.29617001E+00
  28   28   28     I    53  --   2.73677581E+02  5.22186569E+01 -1.62081358E+00  7.31156852E+00
------------------------------------------------------------------------------------------------
  Sum                            5.32049258E+03  9.65264343E+02 -3.31645822E-12  2.42000001E+02
```

The error bar is the root of the sum of the squares of the two changes in each element's mean. It covers the settings and the choice between these two functionals, and not the choice of how to divide space.

| Element | First run (e) | Lighter settings (e) | HSE06 (e) | ± |
| --- | --- | --- | --- | --- |
| Zn | +1.001 | +1.004 | +1.021 | 0.017 |
| Cr | +1.487 | +1.507 | +1.468 | 0.043 |
| Cu | +0.727 | +0.740 | +0.770 | 0.033 |
| I | -0.305 | -0.317 | -0.316 | 0.013 |
| Br | -0.512 | -0.516 | -0.512 | 0.005 |

Hirshfeld's rule divides space otherwise. It shares the density at each point among the atoms in proportion to their free, neutral densities, and usually gives smaller charges. Here it was applied to the smooth valence density of the first run.

```
* Integrated atomic properties
# Integrable properties 1 to 4
# Id   cp   ncp   Name  Z   mult     Volume            Pop             Lap          electrons
  1    1    1      Cr   24  --   1.33568622E+02  2.29327596E+01  1.39627607E+00  1.36192217E+01
  2    2    2      Cr   24  --   1.32396081E+02  2.35303897E+01  1.50366191E+00  1.36118667E+01
  3    3    3      Cr   24  --   1.33995292E+02  2.40932759E+01  1.51154787E+00  1.36068459E+01
  4    4    4      Cr   24  --   1.32438446E+02  2.33758097E+01  1.65285968E+00  1.36002117E+01
  5    5    5      Cu   29  --   1.19246589E+02  2.86067343E+01  1.86750213E-01  1.07506065E+01
  6    6    6      Cu   29  --   1.19247755E+02  2.77722471E+01  7.43611914E-02  1.07612362E+01
  7    7    7      Zn   30  --   1.38149407E+02  2.85475744E+01  5.56447860E-01  1.16963932E+01
  8    8    8      Zn   30  --   1.35157981E+02  3.07616047E+01  6.89995341E-01  1.16838820E+01
  9    9    9      Br   35  --   1.89363520E+02  3.51478082E+01 -5.94935286E-01  7.15144563E+00
  10   10   10     Br   35  --   2.01349769E+02  3.55710084E+01 -4.06798023E-01  7.15941172E+00
  11   11   11     Br   35  --   2.02426962E+02  3.38665767E+01 -4.97244318E-01  7.14571764E+00
  12   12   12     Br   35  --   2.04279137E+02  3.45642947E+01 -3.60863862E-01  7.14701782E+00
  13   13   13     Br   35  --   2.04417394E+02  3.42043380E+01 -4.60217214E-01  7.15020920E+00
  14   14   14     Br   35  --   1.95884913E+02  3.38099886E+01 -6.30310051E-01  7.13718175E+00
  15   15   15     Br   35  --   1.93221303E+02  3.45203474E+01 -5.31844103E-01  7.12892844E+00
  16   16   16     Br   35  --   2.12956297E+02  3.38853449E+01 -4.61517638E-01  7.14258470E+00
  17   17   17     Br   35  --   1.90326715E+02  3.39313674E+01 -5.84891804E-01  7.15272448E+00
  18   18   18     Br   35  --   1.98371343E+02  3.78154074E+01 -4.26195741E-01  7.16007946E+00
  19   19   19     Br   35  --   2.04608873E+02  3.38331809E+01 -4.80720726E-01  7.14690884E+00
  20   20   20     Br   35  --   2.10758751E+02  3.46501663E+01 -3.77729399E-01  7.14729389E+00
  21   21   21     Br   35  --   2.01869101E+02  3.37687803E+01 -4.58135764E-01  7.14590603E+00
  22   22   22     Br   35  --   1.93669406E+02  3.49014235E+01 -6.08971939E-01  7.14062258E+00
  23   23   23     Br   35  --   1.98843049E+02  3.42102237E+01 -5.25414431E-01  7.12613422E+00
  24   24   24     Br   35  --   2.12955401E+02  3.71088343E+01 -3.58834632E-01  7.14965243E+00
  25   25   25     I    53  --   2.66127233E+02  5.13479504E+01 -4.47765340E-02  7.08294416E+00
  26   26   26     I    53  --   2.66150588E+02  5.14032739E+01  7.20226057E-02  7.08274471E+00
  27   27   27     I    53  --   2.65999767E+02  5.16811501E+01  9.10274086E-02  7.07970940E+00
  28   28   28     I    53  --   2.62712885E+02  5.81984665E+01  7.44512972E-02  7.09251800E+00
------------------------------------------------------------------------------------------------
  Sum                            5.32049258E+03  9.78040327E+02 -9.34500449E-10  2.41999999E+02
```

critic2 took 15.6 s, reading the grids included, with 16 threads (AMD EPYC).

| Element | Valence | Mean N | Hirshfeld charge (e) | Bader charge (e) |
| --- | --- | --- | --- | --- |
| Zn | 12 | 11.690 | +0.310 | +1.001 |
| Cr | 14 | 13.610 | +0.390 | +1.487 |
| Cu | 11 | 10.756 | +0.244 | +0.727 |
| I | 7 | 7.084 | -0.084 | -0.305 |
| Br | 7 | 7.146 | -0.146 | -0.512 |

The nominal charges are oxidation states that were assumed with the composition, and not calculated, so they need not be this structure's. Against them the mean Bader charges are Zn +1.00 for +2 (50%), Cr +1.49 for +3 (50%), Cu +0.73 for +2 (36%), I -0.30 for -1 (30%) and Br -0.51 for -1 (51%).

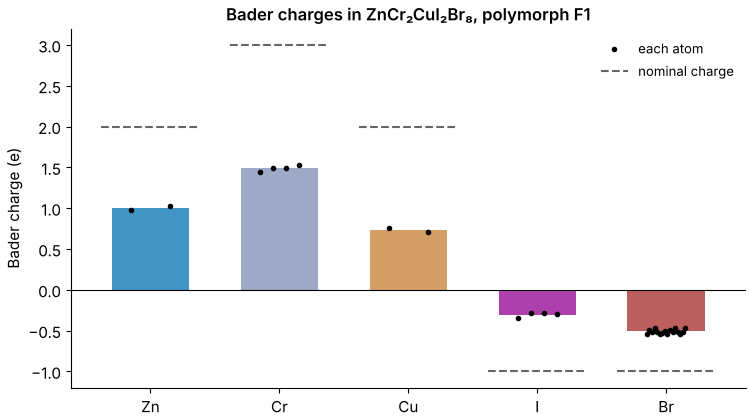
Ordering F1-66 (P1). The Bader charge of each atom (dots) and each element's mean (bars), with the assumed nominal charges (dashed).

Neighbours are pairs with no third atom in the sphere that they span, and within 1.2 times either atom's nearest distance, with each distance scaled by the two covalent radii. A contact with under a fifth of the density of the densest one between the same elements is left out, as is one whose line dips twice. Along each pair's straight line the density of all electrons was interpolated, and its least value found. That lies close to the bond critical point of an unbent bond. It is low where closed shells touch, and higher where electrons are shared. Its place divides the distance into two radii.

| Pair | Distance (Å) | In the cell | Least density (e/Å³) | First radius (Å) | Second radius (Å) |
| --- | --- | --- | --- | --- | --- |
| Zn1–Br5 | 2.401 | 1 | 0.455 | 1.06 | 1.34 |
| Zn2–Br13 | 2.402 | 1 | 0.455 | 1.06 | 1.35 |
| Zn1–Br3 | 2.459 | 1 | 0.404 | 1.08 | 1.38 |
| Zn2–Br8 | 2.459 | 1 | 0.405 | 1.08 | 1.38 |
| Zn2–Br11 | 2.465 | 1 | 0.399 | 1.08 | 1.38 |
| Zn1–Br15 | 2.467 | 1 | 0.397 | 1.09 | 1.38 |
| Zn2–Br7 | 2.482 | 1 | 0.386 | 1.09 | 1.39 |
| Zn1–I1 | 2.624 | 1 | 0.379 | 1.13 | 1.50 |
| Cu2–I3 | 2.618 | 1 | 0.377 | 1.13 | 1.49 |
| Cu2–I4 | 2.624 | 1 | 0.375 | 1.13 | 1.50 |
| Cu1–I2 | 2.627 | 1 | 0.376 | 1.13 | 1.50 |
| Cr4–Br16 | 2.477 | 1 | 0.409 | 1.07 | 1.41 |
| Cr4–Br4 | 2.494 | 1 | 0.397 | 1.07 | 1.42 |
| Cr3–Br11 | 2.497 | 1 | 0.390 | 1.07 | 1.42 |
| Cr2–Br1 | 2.499 | 1 | 0.384 | 1.07 | 1.42 |
| Cr2–Br12 | 2.505 | 1 | 0.389 | 1.08 | 1.43 |
| Cr4–Br9 | 2.507 | 1 | 0.377 | 1.08 | 1.43 |
| Cr1–Br3 | 2.509 | 1 | 0.380 | 1.08 | 1.43 |
| Cr3–Br14 | 2.509 | 1 | 0.376 | 1.08 | 1.43 |
| Cr2–Br2 | 2.519 | 1 | 0.367 | 1.08 | 1.44 |
| Cr4–Br10 | 2.519 | 1 | 0.367 | 1.08 | 1.44 |
| Cr3–Br8 | 2.521 | 1 | 0.371 | 1.08 | 1.44 |
| Cr1–Br6 | 2.523 | 1 | 0.365 | 1.08 | 1.44 |
| Cr2–Br13 | 2.538 | 1 | 0.352 | 1.09 | 1.45 |
| Cr1–Br1 | 2.540 | 1 | 0.350 | 1.09 | 1.45 |
| Cr4–Br5 | 2.540 | 1 | 0.350 | 1.09 | 1.45 |
| Cr3–Br9 | 2.548 | 1 | 0.346 | 1.10 | 1.45 |
| Cr4–Br14 | 2.552 | 1 | 0.342 | 1.10 | 1.45 |
| Cr1–Br7 | 2.558 | 1 | 0.339 | 1.10 | 1.46 |
| Cr3–Br15 | 2.559 | 1 | 0.335 | 1.10 | 1.46 |
| Cr2–Br6 | 2.568 | 1 | 0.329 | 1.10 | 1.46 |
| Cr2–I3 | 2.666 | 1 | 0.376 | 1.12 | 1.55 |
| Cr3–I4 | 2.709 | 1 | 0.348 | 1.14 | 1.57 |
| Cr1–I2 | 2.713 | 1 | 0.344 | 1.14 | 1.57 |
| Cr1–I1 | 2.716 | 1 | 0.341 | 1.14 | 1.58 |
| Cu1–Br4 | 2.429 | 1 | 0.420 | 1.07 | 1.36 |
| Cu1–Br2 | 2.441 | 1 | 0.411 | 1.07 | 1.37 |
| Cu2–Br12 | 2.443 | 1 | 0.409 | 1.07 | 1.37 |
| Cu2–Br10 | 2.446 | 1 | 0.406 | 1.08 | 1.37 |
| Cu1–Br16 | 2.461 | 1 | 0.394 | 1.08 | 1.38 |
| Cu1–Br7 | 2.878 | 1 | 0.171 | 1.30 | 1.58 |
| Cu2–Br15 | 2.909 | 1 | 0.161 | 1.31 | 1.60 |

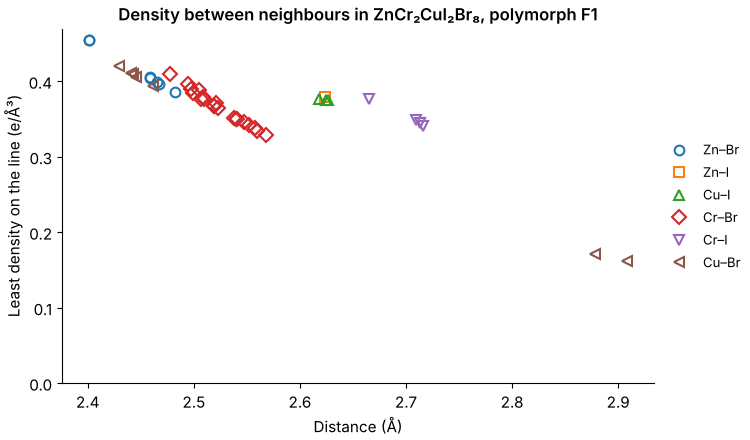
Ordering F1-66 (P1). The least electron density on the straight line between each pair of neighbours, against their distance.

This is the density in e/Å³ along the densest contact of each pair of elements, against the share of the way from the first atom to the second.

| Share | Zn–Br, 2.40 Å | Zn–I, 2.62 Å | Cu–I, 2.62 Å | Cr–Br, 2.48 Å | Cr–I, 2.67 Å | Cu–Br, 2.43 Å |
| --- | --- | --- | --- | --- | --- | --- |
| 0.15 | 26.6 | 20.1 | 18.5 | 12.6 | 11.2 | 23.2 |
| 0.20 | 9.33 | 6.27 | 6.14 | 6.47 | 5.11 | 8.53 |
| 0.25 | 3.28 | 2.11 | 2.12 | 2.78 | 2.04 | 3.06 |
| 0.30 | 1.33 | 0.881 | 0.899 | 1.2 | 0.872 | 1.25 |
| 0.35 | 0.691 | 0.501 | 0.51 | 0.61 | 0.482 | 0.65 |
| 0.40 | 0.489 | 0.391 | 0.39 | 0.43 | 0.382 | 0.458 |
| 0.45 | 0.456 | 0.385 | 0.383 | 0.416 | 0.389 | 0.422 |
| 0.50 | 0.51 | 0.439 | 0.433 | 0.479 | 0.447 | 0.475 |
| 0.55 | 0.634 | 0.539 | 0.531 | 0.6 | 0.548 | 0.593 |
| 0.60 | 0.828 | 0.699 | 0.691 | 0.789 | 0.703 | 0.783 |
| 0.65 | 1.1 | 0.957 | 0.954 | 1.05 | 0.947 | 1.05 |
| 0.70 | 1.5 | 1.51 | 1.52 | 1.43 | 1.45 | 1.45 |
| 0.75 | 2.41 | 3.29 | 3.33 | 2.2 | 3.06 | 2.32 |
| 0.80 | 6.23 | 9.7 | 9.8 | 5.36 | 9.03 | 5.89 |
| 0.85 | 25 | 27.1 | 27.3 | 21.8 | 26.1 | 23.8 |

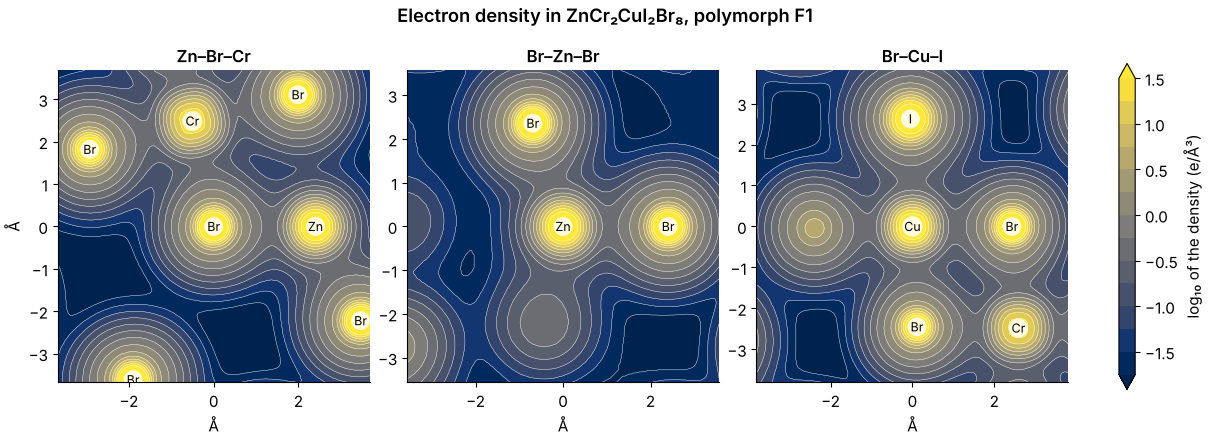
Ordering F1-66 (P1). The density of all electrons in planes through Zn–Br–Cr, Br–Zn–Br and Br–Cu–I, with contours a quarter of a decade apart. Atoms within 0.35 Å of a plane are labelled.

The electron localisation function, ELF, is near 1 where electrons pair, 0.5 in a uniform gas, and near 0 between closed shells. It was found from the smooth valence orbitals, as the mean of the two spins', on a grid of 54×54×70 points, so it is only qualitative near a nucleus, and means nothing inside the cores. These are its values along the same lines.

| Share | Zn–Br | Zn–I | Cu–I | Cr–Br | Cr–I | Cu–Br |
| --- | --- | --- | --- | --- | --- | --- |
| 0.25 | 0.10 | 0.13 | 0.13 | 0.55 | 0.48 | 0.10 |
| 0.30 | 0.16 | 0.18 | 0.15 | 0.31 | 0.23 | 0.14 |
| 0.35 | 0.19 | 0.19 | 0.15 | 0.14 | 0.13 | 0.13 |
| 0.40 | 0.19 | 0.24 | 0.25 | 0.14 | 0.24 | 0.16 |
| 0.45 | 0.34 | 0.46 | 0.47 | 0.35 | 0.53 | 0.33 |
| 0.50 | 0.59 | 0.70 | 0.68 | 0.65 | 0.77 | 0.58 |
| 0.55 | 0.77 | 0.82 | 0.81 | 0.82 | 0.86 | 0.76 |
| 0.60 | 0.85 | 0.86 | 0.85 | 0.87 | 0.88 | 0.84 |
| 0.65 | 0.86 | 0.86 | 0.86 | 0.88 | 0.88 | 0.86 |
| 0.70 | 0.85 | 0.84 | 0.84 | 0.86 | 0.85 | 0.85 |
| 0.75 | 0.81 | 0.79 | 0.80 | 0.82 | 0.80 | 0.82 |

| Pair | Mean ELF where the density is least |
| --- | --- |
| Zn–Br | 0.27 |
| Zn–I | 0.36 |
| Cu–I | 0.38 |
| Cr–Br | 0.22 |
| Cr–I | 0.34 |
| Cu–Br | 0.23 |

Its maxima above 0.6 that lie over 0.45 Å from every nucleus mark bonding pairs, lone pairs, or the closed outer shell of an anion or a cation. One this close to a heavy atom can lie inside its core. In a void with almost no density the function is unreliable. Those over 0.5 Å beyond the nearest atom's covalent radius aren't listed. This is the highest beside each site.

| Nearest site | ELF | Fractional position | Distance (Å) | Next nearest | Its distance (Å) |
| --- | --- | --- | --- | --- | --- |
| I2 | 0.93 | 0.148 0.444 0.500 | 0.94 | Cu1 | 2.98 |
| I4 | 0.93 | 0.630 0.444 0.986 | 1.03 | Cu2 | 2.91 |
| I3 | 0.92 | 0.056 0.204 0.129 | 1.00 | Br5 | 3.05 |
| I1 | 0.92 | 0.407 0.759 0.571 | 1.01 | Zn1 | 3.10 |
| Br10 | 0.92 | 0.500 0.500 0.343 | 0.82 | Cu2 | 2.71 |
| Br2 | 0.92 | 0.981 0.500 0.843 | 0.79 | Cu1 | 2.72 |
| Br12 | 0.92 | 0.296 0.352 0.829 | 0.82 | Cu2 | 2.78 |
| Br4 | 0.92 | 0.796 0.352 0.329 | 0.80 | Cu1 | 2.73 |
| Br13 | 0.92 | 0.704 0.148 0.914 | 0.82 | Zn2 | 2.72 |
| Br14 | 0.92 | 0.704 0.926 0.357 | 0.83 | Cr3 | 2.88 |
| Br6 | 0.92 | 0.185 0.907 0.871 | 0.82 | Cr1 | 2.96 |
| Br15 | 0.92 | 0.204 0.722 0.057 | 0.81 | Zn1 | 2.85 |
| Br5 | 0.92 | 0.204 0.167 0.414 | 0.84 | Zn1 | 2.87 |
| Br8 | 0.92 | 0.870 0.944 0.114 | 0.85 | Zn2 | 2.90 |
| Br11 | 0.92 | 0.481 0.593 0.814 | 0.86 | Cr3 | 2.91 |
| Br7 | 0.92 | 0.704 0.722 0.557 | 0.82 | Zn2 | 2.88 |
| Br3 | 0.91 | 0.000 0.611 0.314 | 0.79 | Zn1 | 2.69 |
| Br16 | 0.91 | 0.574 0.204 0.600 | 0.85 | Cr4 | 2.77 |
| Br1 | 0.91 | 0.037 0.093 0.557 | 0.83 | Cr1 | 2.90 |
| Br9 | 0.91 | 0.556 0.093 0.071 | 0.84 | Cr3 | 2.81 |
| Cr4 | 0.78 | 0.556 0.148 0.314 | 0.51 | Br4 | 2.23 |
| Cr1 | 0.77 | 0.093 0.778 0.614 | 0.48 | Br6 | 2.34 |
| Cr2 | 0.77 | 0.963 0.204 0.857 | 0.48 | Br13 | 2.21 |
| Cr3 | 0.77 | 0.519 0.741 0.057 | 0.50 | Br11 | 2.19 |

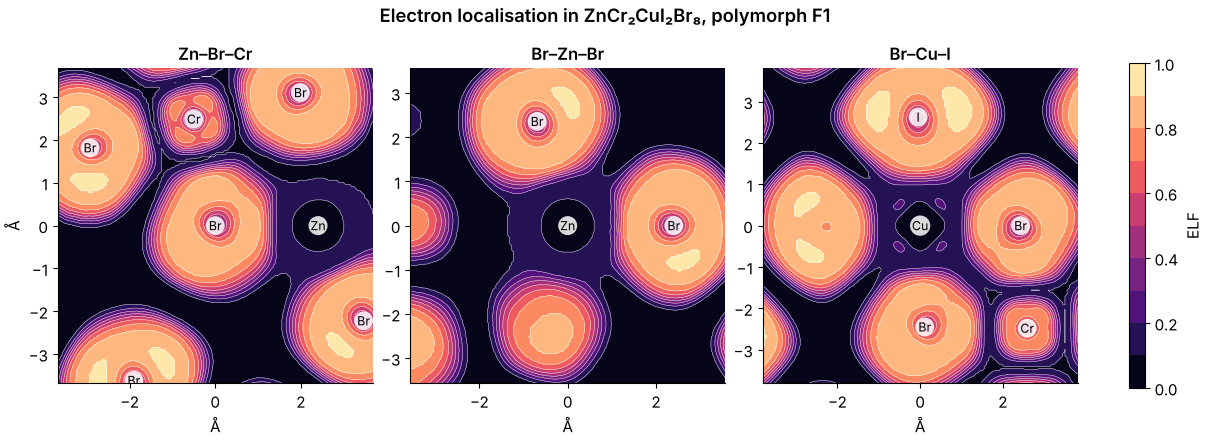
Ordering F1-66 (P1). The electron localisation function of the valence electrons in planes through Zn–Br–Cr, Br–Zn–Br and Br–Cu–I. Atoms within 0.35 Å of a plane are labelled, and values inside their cores mean nothing. Any specks or ragged edges where the density is low are numerical noise.

VASP averages an electron's electrostatic energy in the smooth density over a small sphere round each nucleus. Between atoms of one element, a lower energy tends to bind the core electrons more tightly. It isn't a core level, which also feels exchange and correlation, and the true shape of the atom's own shells inside its sphere. So calculated core levels can split by more or less. These are VASP's values in eV, with the atoms in order of atomic number.

```
 average (electrostatic) potential at core
       1-102.1582       2-102.1188       3-102.2400       4-102.1861       5 -62.9268
       6 -62.8984       7 -71.8212       8 -71.8362       9 -68.2872      10 -68.0422
      11 -68.1601      12 -68.0561      13 -68.0563      14 -68.4098      15 -68.4016
      16 -68.1986      17 -68.2768      18 -68.0298      19 -68.1494      20 -68.0477
      21 -68.1014      22 -68.3485      23 -68.4218      24 -68.0370      25 -98.4159
      26 -98.3112      27 -98.3531      28 -98.2373
```

| Site | Energy at the core (eV) | Below the element's mean (eV) | Madelung potential of the Bader charges (V) | Of the nominal charges (V) |
| --- | --- | --- | --- | --- |
| Zn1 | -71.821 | -0.01 | -7.02 | -14.41 |
| Zn2 | -71.836 | +0.01 | -7.60 | -14.60 |
| Cr1 | -102.158 | -0.02 | -9.66 | -20.23 |
| Cr2 | -102.119 | -0.06 | -10.38 | -20.86 |
| Cr3 | -102.240 | +0.06 | -10.28 | -20.57 |
| Cr4 | -102.186 | +0.01 | -11.02 | -21.20 |
| Cu1 | -62.927 | +0.01 | -6.31 | -15.61 |
| Cu2 | -62.898 | -0.01 | -5.70 | -15.45 |
| I1 | -98.416 | +0.09 | +3.60 | +8.69 |
| I2 | -98.311 | -0.02 | +2.47 | +7.63 |
| I3 | -98.353 | +0.02 | +2.58 | +7.89 |
| I4 | -98.237 | -0.09 | +2.46 | +7.59 |
| Br1 | -68.287 | +0.10 | +6.49 | +13.16 |
| Br2 | -68.042 | -0.15 | +4.61 | +9.90 |
| Br3 | -68.160 | -0.03 | +4.97 | +9.57 |
| Br4 | -68.056 | -0.13 | +4.28 | +9.47 |
| Br5 | -68.056 | -0.13 | +5.14 | +9.95 |
| Br6 | -68.410 | +0.22 | +6.63 | +12.89 |
| Br7 | -68.402 | +0.21 | +5.75 | +11.73 |
| Br8 | -68.199 | +0.01 | +5.13 | +10.04 |
| Br9 | -68.277 | +0.09 | +6.51 | +12.97 |
| Br10 | -68.030 | -0.16 | +4.63 | +9.79 |
| Br11 | -68.149 | -0.04 | +4.96 | +9.43 |
| Br12 | -68.048 | -0.14 | +4.28 | +9.62 |
| Br13 | -68.101 | -0.09 | +5.16 | +9.94 |
| Br14 | -68.349 | +0.16 | +6.47 | +12.69 |
| Br15 | -68.422 | +0.23 | +5.75 | +11.89 |
| Br16 | -68.037 | -0.15 | +4.11 | +9.21 |

The Madelung potentials are Ewald sums over point charges at the other nuclei. A higher one binds electrons more tightly, but it leaves out the atom's own charge and the shapes of its neighbours, so it need not follow small shifts. Their energy, E = ½ Σ qV, is -2.36 eV per atom with the Bader charges and -10.23 with the nominal ones.

### Means over the orderings

The weights are scaled to add to one: 0.546, 0.323 and 0.131. The spread is the weighted standard deviation.

| Element | Bader charge (e) | Spread between orderings (e) | Volume (Å³) |
| --- | --- | --- | --- |
| Zn | +1.014 | 0.011 | 13.11 |
| Cr | +1.482 | 0.005 | 10.28 |
| Cu | +0.707 | 0.016 | 13.12 |
| I | -0.293 | 0.008 | 41.03 |
| Br | -0.512 | 0.000 | 33.36 |

| Pair | Distance (Å) | Least density (e/Å³) | Orderings that have it |
| --- | --- | --- | --- |
| Zn–Br | 2.444 | 0.417 | F1-205 (P1), F1-21 (P1) and F1-66 (P1) |
| Cu–I | 2.598 | 0.392 | F1-205 (P1), F1-21 (P1) and F1-66 (P1) |
| Cu–Br | 2.536 | 0.357 | F1-205 (P1), F1-21 (P1) and F1-66 (P1) |
| Cr–Br | 2.520 | 0.369 | F1-205 (P1), F1-21 (P1) and F1-66 (P1) |
| Cr–I | 2.707 | 0.346 | F1-205 (P1), F1-21 (P1) and F1-66 (P1) |
| Zn–I | 2.623 | 0.379 | F1-21 (P1) and F1-66 (P1) |

## Thermal expansion and heat capacity of polymorph F1

The phonons here are calculated in the learned interatomic potential that was used for the structure search.

A harmonic crystal doesn't expand. A real one does because its frequencies change with strain, so that straining it can lower the phonons' free energy at the cost of some elastic energy. Two routes are taken. The first expands to first order about the static structure, which gives every direction. The second finds the least of the free energy over several volumes, which also gives the bulk modulus against temperature, but it keeps the static shape of the cell at each volume. Neither includes the change of frequency that the phonons' own amplitudes bring.

Polymorph F1 is an ensemble of orderings. The values are for ordering F1-205 (P1, 28 atoms), ordering F1-21 (P1, 28 atoms) and ordering F1-66 (P1, 28 atoms), which stand for 52%, 31% and 12% of its weight at 300 K, each for itself and for any uncalculated orderings that are assigned to it. Its values are their averages with those weights, scaled to add up to one, at every temperature, and a spread is their weighted standard deviation. Each is a periodic ordering, so disorder within a crystal isn't included.

### Ordering F1-205

The ordering (P1, 28 atoms) was taken from DFT and relaxed again in the learned potential, since phonons need a structure at rest in the forces that are used. Its volume went from 28.360 to 27.941 Å³ per atom, a change of −1.5%, and the furthest that an atom moved within the cell was 0.046 Å. The conventional cell is then a = 8.638, b = 8.979 and c = 10.893 Å, with α = 109.7°, β = 99.4° and γ = 91.1°.

The force constants come from moving each of the 28 atoms of the primitive cell by ±0.02 Å along three axes, in a supercell of 1568 atoms whose shortest repeat is 37.2 Å. On a mesh of 8×8×8 wave vectors, which avoids Γ, the frequencies reach 9.01 THz and average 4.02 THz. The lowest is 0.13 THz, so none is imaginary.

The mesh's modes are spread as follows, per atom of the crystal. Each mode is divided among the elements by their shares of its kinetic energy.

| Frequency (THz) | All | I | Br | Cu | Cr | Zn |
| --- | --- | --- | --- | --- | --- | --- |
| 0.00 to 0.30 | 0.0022 | 0.0005 | 0.0013 | 0.0001 | 0.0002 | 0.0001 |
| 0.30 to 0.60 | 0.0201 | 0.0048 | 0.0114 | 0.0011 | 0.0018 | 0.0011 |
| 0.60 to 0.90 | 0.0646 | 0.0170 | 0.0356 | 0.0036 | 0.0051 | 0.0033 |
| 0.90 to 1.20 | 0.1198 | 0.0317 | 0.0638 | 0.0090 | 0.0072 | 0.0081 |
| 1.20 to 1.50 | 0.1599 | 0.0400 | 0.0883 | 0.0115 | 0.0057 | 0.0145 |
| 1.50 to 1.80 | 0.2019 | 0.0484 | 0.1139 | 0.0103 | 0.0057 | 0.0236 |
| 1.80 to 2.10 | 0.1802 | 0.0361 | 0.1148 | 0.0135 | 0.0060 | 0.0098 |
| 2.10 to 2.40 | 0.1600 | 0.0333 | 0.1011 | 0.0117 | 0.0048 | 0.0091 |
| 2.40 to 2.70 | 0.1610 | 0.0281 | 0.0973 | 0.0213 | 0.0060 | 0.0082 |
| 2.70 to 3.00 | 0.1751 | 0.0288 | 0.1190 | 0.0104 | 0.0084 | 0.0085 |
| 3.00 to 3.30 | 0.1523 | 0.0332 | 0.1011 | 0.0060 | 0.0075 | 0.0045 |
| 3.30 to 3.60 | 0.1431 | 0.0318 | 0.0946 | 0.0032 | 0.0080 | 0.0055 |
| 3.60 to 3.90 | 0.0854 | 0.0124 | 0.0608 | 0.0018 | 0.0070 | 0.0033 |
| 3.90 to 4.20 | 0.1027 | 0.0208 | 0.0736 | 0.0027 | 0.0047 | 0.0009 |
| 4.20 to 4.50 | 0.1777 | 0.0253 | 0.1382 | 0.0084 | 0.0038 | 0.0021 |
| 4.50 to 4.80 | 0.1296 | 0.0103 | 0.1052 | 0.0033 | 0.0012 | 0.0097 |
| 4.80 to 5.10 | 0.0714 | 0.0039 | 0.0634 | 0.0009 | 0.0009 | 0.0024 |
| 5.10 to 5.41 | 0.1071 | 0.0037 | 0.0979 | 0.0020 | 0.0008 | 0.0028 |
| 5.41 to 5.71 | 0.0845 | 0.0053 | 0.0467 | 0.0203 | 0.0012 | 0.0111 |
| 5.71 to 6.01 | 0.0226 | 0.0002 | 0.0141 | 0.0004 | 0.0005 | 0.0074 |
| 6.01 to 6.31 | 0.0529 | 0.0020 | 0.0191 | 0.0227 | 0.0017 | 0.0073 |
| 6.31 to 6.61 | 0.0770 | 0.0016 | 0.0345 | 0.0108 | 0.0034 | 0.0267 |
| 6.61 to 6.91 | 0.0767 | 0.0020 | 0.0251 | 0.0264 | 0.0072 | 0.0160 |
| 6.91 to 7.21 | 0.0519 | 0.0020 | 0.0102 | 0.0053 | 0.0302 | 0.0042 |
| 7.21 to 7.51 | 0.0986 | 0.0018 | 0.0235 | 0.0011 | 0.0519 | 0.0203 |
| 7.51 to 7.81 | 0.0760 | 0.0014 | 0.0139 | 0.0033 | 0.0565 | 0.0009 |
| 7.81 to 8.11 | 0.1025 | 0.0008 | 0.0203 | 0.0025 | 0.0768 | 0.0023 |
| 8.41 to 8.71 | 0.0713 | 0.0013 | 0.0110 | 0.0002 | 0.0586 | 0.0002 |
| 8.71 to 9.01 | 0.0716 | 0.0001 | 0.0146 | 0.0004 | 0.0561 | 0.0003 |

#### Heat capacity and entropy

With x = hν/kT, a mode adds k·x²eˣ/(eˣ − 1)² to the heat capacity, k[x/(eˣ − 1) − ln(1 − e⁻ˣ)] to the entropy, and hν/2 + kT ln(1 − e⁻ˣ) to the free energy. These are averaged over the mesh, and given per atom. The mean square frequency is 21.32 THz², which corresponds to a Debye temperature of (h/k)·√(5⟨ν²⟩/3) = 286 K.

| T (K) | Free energy (meV) | Energy (meV) | Entropy (k) | Cv (k) | Cv (J/(g K)) |
| --- | --- | --- | --- | --- | --- |
| 0 | 24.92 | 24.92 | 0.0000 | 0.0000 | 0.0000 |
| 30 | 24.62 | 25.58 | 0.3718 | 0.7045 | 0.0728 |
| 40 | 24.19 | 26.33 | 0.6185 | 1.0197 | 0.1054 |
| 50 | 23.55 | 27.33 | 0.8766 | 1.2968 | 0.1341 |
| 75 | 20.97 | 30.73 | 1.5101 | 1.8283 | 0.1890 |
| 100 | 17.09 | 35.07 | 2.0874 | 2.1766 | 0.2250 |
| 125 | 12.03 | 40.02 | 2.5992 | 2.4029 | 0.2484 |
| 150 | 5.93 | 45.37 | 3.0514 | 2.5528 | 0.2639 |
| 200 | −8.92 | 56.79 | 3.8126 | 2.7270 | 0.2819 |
| 250 | −26.72 | 68.75 | 4.4319 | 2.8180 | 0.2913 |
| 300 | −46.97 | 81.02 | 4.9507 | 2.8707 | 0.2968 |
| 350 | −69.28 | 93.46 | 5.3959 | 2.9037 | 0.3002 |
| 400 | −93.38 | 106.03 | 5.7851 | 2.9256 | 0.3024 |
| 450 | −119.07 | 118.67 | 6.1307 | 2.9408 | 0.3040 |
| 500 | −146.16 | 131.36 | 6.4411 | 2.9518 | 0.3052 |
| 600 | −204.06 | 156.87 | 6.9807 | 2.9664 | 0.3067 |
| 700 | −266.24 | 182.47 | 7.4387 | 2.9752 | 0.3076 |
| 800 | −332.09 | 208.14 | 7.8364 | 2.9810 | 0.3082 |
| 900 | −401.16 | 233.84 | 8.1877 | 2.9849 | 0.3086 |
| 1000 | −473.10 | 259.58 | 8.5024 | 2.9878 | 0.3089 |

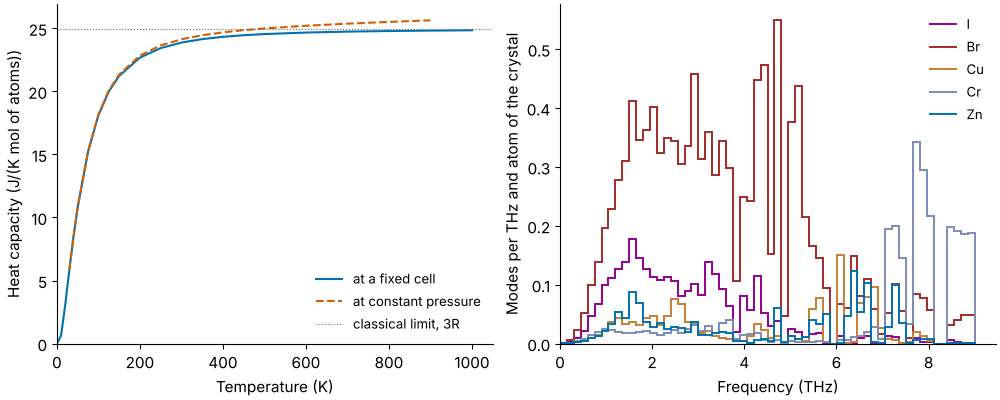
The lattice's heat capacity in ordering F1-205 (left), and the density of the phonons from which it comes, divided among the elements by their shares of each mode's kinetic energy (right). The curve at constant pressure ends before the strain from warming passes 1.7% in the mean or 3% in one direction.

#### Stiffness

The cell was strained by ±0.6% in each of the six Voigt directions, with shears as engineering strains, and its atoms were relaxed each time. x, y and z are the Cartesian axes in which the conventional cell's unit vectors are a = (1.000, 0.000, −0.001), b = (−0.019, 1.000, −0.002), c = (−0.163, −0.338, 0.927). Stresses are in GPa, and positive in tension.

| Strain | xx | yy | zz | yz | xz | xy | Energy (meV/atom) | Largest shift (Å) |
| --- | --- | --- | --- | --- | --- | --- | --- | --- |
| +xx | 0.134 | 0.049 | 0.096 | −0.005 | 0.009 | 0.019 | 0.074 | 0.018 |
| −xx | −0.144 | −0.052 | −0.102 | 0.005 | −0.010 | −0.019 | 0.077 | 0.017 |
| +yy | 0.050 | 0.176 | 0.066 | 0.005 | −0.004 | 0.023 | 0.096 | 0.021 |
| −yy | −0.052 | −0.183 | −0.070 | −0.006 | 0.005 | −0.022 | 0.098 | 0.021 |
| +zz | 0.096 | 0.066 | 0.177 | 0.008 | 0.010 | 0.005 | 0.096 | 0.019 |
| −zz | −0.102 | −0.071 | −0.185 | −0.009 | −0.012 | −0.005 | 0.096 | 0.019 |
| +yz | −0.005 | 0.004 | 0.007 | 0.082 | 0.001 | 0.000 | 0.045 | 0.010 |
| −yz | 0.004 | −0.006 | −0.010 | −0.082 | −0.001 | 0.001 | 0.046 | 0.010 |
| +xz | 0.008 | −0.006 | 0.010 | 0.001 | 0.100 | −0.002 | 0.055 | 0.008 |
| −xz | −0.010 | 0.004 | −0.012 | −0.001 | −0.100 | 0.001 | 0.055 | 0.008 |
| +xy | 0.018 | 0.022 | 0.004 | −0.001 | −0.001 | 0.068 | 0.038 | 0.008 |
| −xy | −0.019 | −0.023 | −0.006 | 0.000 | 0.001 | −0.068 | 0.038 | 0.008 |

Each column of the stiffness is the difference between two such stresses over 0.012. So C₁₁ = (0.134 − (−0.144))/0.012 = 23.1 GPa. Making the matrix symmetric and giving it the relaxed structure's symmetry changes no entry by more than 0.1 GPa.

| C (GPa) | xx | yy | zz | yz | xz | xy |
| --- | --- | --- | --- | --- | --- | --- |
| xx | 23.1 | 8.5 | 16.5 | −0.8 | 1.5 | 3.1 |
| yy | 8.5 | 29.9 | 11.4 | 0.9 | −0.8 | 3.8 |
| zz | 16.5 | 11.4 | 30.2 | 1.4 | 1.9 | 0.8 |
| yz | −0.8 | 0.9 | 1.4 | 13.6 | 0.2 | −0.1 |
| xz | 1.5 | −0.8 | 1.9 | 0.2 | 16.7 | −0.2 |
| xy | 3.1 | 3.8 | 0.8 | −0.1 | −0.2 | 11.3 |

Its least eigenvalue is 8.0 GPa, so it resists every strain. Its inverse is the compliance S, and one over the sum of S's upper left nine entries is the static bulk modulus under even pressure, 15.9 GPa.

#### Grüneisen parameters

The force constants were calculated again in each of the twelve strained cells. A mode with eigenvector e and angular frequency ω then has γᵢ = −⟨e|∂D/∂εᵢ|e⟩/(2ω²) = −∂ln ω/∂εᵢ, where D is the dynamical matrix, and its volume parameter is the mean of γ along x, y and z. The optical modes at Γ are these. Modes within 0.005 THz share their mean. No separate long-range electric term is added to the phonons, so the splitting of longitudinal from transverse optical modes is missing at Γ and rough near it.

| Mode | THz | Mostly | γ xx | γ yy | γ zz | γ volume |
| --- | --- | --- | --- | --- | --- | --- |
| 4 | 1.17 | Br 49% | 0.51 | 1.21 | 0.72 | 0.81 |
| 5 | 1.27 | Br 55% | 1.18 | 1.56 | 0.93 | 1.22 |
| 6 | 1.33 | Br 60% | 1.14 | 1.73 | 1.02 | 1.29 |
| 7 | 1.34 | Br 55% | 2.02 | 1.56 | 2.00 | 1.86 |
| 8 | 1.36 | I 54% | 2.25 | 1.67 | 1.64 | 1.86 |
| 9 | 1.45 | Br 51% | 0.78 | 0.42 | 0.43 | 0.55 |
| 10 | 1.46 | Br 62% | 0.88 | 1.71 | 0.81 | 1.13 |
| 11 | 1.51 | Br 62% | −0.18 | 0.71 | 0.51 | 0.35 |
| 12 | 1.55 | Br 65% | 1.01 | 1.45 | 1.31 | 1.26 |
| 13 | 1.58 | Br 43% | −0.28 | 0.41 | 0.89 | 0.34 |
| 14 | 1.64 | Br 53% | 0.00 | 0.60 | 0.32 | 0.31 |
| 15 | 1.69 | Br 47% | 0.29 | 0.83 | 0.56 | 0.56 |
| 16 | 1.77 | Br 79% | 1.17 | 1.27 | 1.16 | 1.20 |
| 17 | 1.81 | Br 68% | 0.62 | 0.94 | 1.30 | 0.95 |
| 18 | 1.89 | Br 46% | 0.34 | 0.39 | 0.52 | 0.42 |
| 19 | 1.92 | Br 62% | 0.27 | 0.79 | 0.84 | 0.63 |
| 20 | 2.00 | Br 73% | 1.01 | 1.17 | 0.57 | 0.92 |
| 21 | 2.03 | Br 77% | 0.69 | 1.01 | 1.02 | 0.91 |
| 22 | 2.16 | Br 52% | 0.18 | 0.53 | 0.81 | 0.51 |
| 23 | 2.21 | Br 64% | 0.44 | 1.25 | 0.48 | 0.72 |
| 24 | 2.27 | Br 66% | 0.61 | 0.87 | 0.89 | 0.79 |
| 25 | 2.37 | Br 68% | 0.45 | 0.62 | 0.52 | 0.53 |
| 26 | 2.46 | Br 62% | 0.66 | 0.82 | 0.66 | 0.71 |
| 27 | 2.52 | Cu 37% | 0.14 | 0.61 | 0.28 | 0.35 |
| 28 | 2.55 | Br 71% | 0.48 | 0.54 | 0.63 | 0.55 |
| 29 | 2.59 | Br 52% | 0.60 | 1.09 | 0.75 | 0.81 |
| 30 | 2.69 | Br 70% | 0.44 | 0.77 | 0.83 | 0.68 |
| 31 | 2.76 | Br 66% | 0.39 | 0.58 | 0.64 | 0.53 |
| 32 | 2.83 | Br 65% | 0.28 | 0.80 | 0.54 | 0.54 |
| 33 | 2.89 | Br 81% | 0.54 | 0.78 | 0.79 | 0.70 |
| 34 | 2.93 | Br 63% | 0.22 | 0.65 | 0.66 | 0.51 |
| 35 | 2.99 | Br 76% | 0.59 | 1.10 | 0.46 | 0.72 |
| 36 | 3.07 | Br 76% | 0.59 | 0.70 | 0.58 | 0.62 |
| 37 | 3.13 | Br 59% | 0.61 | 0.50 | 0.58 | 0.56 |
| 38 | 3.17 | Br 62% | 0.40 | 0.43 | 0.46 | 0.43 |
| 39 | 3.26 | Br 62% | 0.47 | 0.54 | 0.32 | 0.45 |
| 40 | 3.33 | Br 57% | 0.64 | 0.56 | 0.56 | 0.59 |
| 41 | 3.34 | Br 76% | 0.36 | 0.44 | 0.69 | 0.50 |
| 42 | 3.48 | Br 74% | 0.35 | 0.50 | 0.26 | 0.37 |
| 43 | 3.49 | Br 71% | 0.57 | 0.45 | 0.60 | 0.54 |
| 44 | 3.57 | Br 71% | 0.38 | 0.24 | 0.44 | 0.36 |
| 45 | 3.78 | Br 62% | 0.36 | 0.23 | 0.60 | 0.40 |
| 46 | 3.93 | Br 76% | 0.69 | 0.59 | 0.51 | 0.60 |
| 47 | 4.03 | Br 67% | 0.95 | 0.40 | 0.43 | 0.59 |
| 48 | 4.15 | Br 68% | 0.61 | 0.56 | 0.63 | 0.60 |
| 49 | 4.24 | Br 81% | 0.39 | 0.55 | 0.26 | 0.40 |
| 50 | 4.29 | Br 79% | 0.33 | 0.32 | 0.60 | 0.42 |
| 51 | 4.32 | Br 64% | 0.55 | 0.48 | 0.73 | 0.59 |
| 52 | 4.35 | Br 71% | 0.39 | 0.53 | 0.47 | 0.46 |
| 53 | 4.46 | Br 97% | 0.59 | 0.44 | 0.39 | 0.47 |
| 54 | 4.53 | Br 71% | 0.45 | 0.81 | 0.36 | 0.54 |
| 55 | 4.67 | Br 92% | 0.28 | 0.52 | 0.45 | 0.42 |
| 56 | 4.74 | Br 78% | 0.31 | −0.05 | 0.66 | 0.31 |
| 57 | 4.79 | Br 83% | 0.38 | 0.02 | 0.72 | 0.37 |
| 58 | 4.95 | Br 88% | 0.30 | −0.06 | 0.59 | 0.28 |
| 59 | 5.05 | Br 87% | 0.40 | 0.32 | 0.47 | 0.40 |
| 60 | 5.18 | Br 92% | 0.39 | 0.28 | 0.68 | 0.45 |
| 61 | 5.22 | Br 92% | 0.34 | 0.29 | 0.55 | 0.39 |
| 62 | 5.29 | Br 87% | 0.41 | 0.14 | 0.63 | 0.39 |
| 63 | 5.48 | Br 68% | 0.14 | 0.40 | 0.21 | 0.25 |
| 64 | 5.54 | Cu 45% | 0.34 | 0.39 | 0.36 | 0.37 |
| 65 | 5.70 | Br 64% | 0.14 | 0.32 | 0.29 | 0.25 |
| 66 | 6.01 | Cu 64% | 0.46 | 0.23 | −0.18 | 0.17 |
| 67 | 6.33 | Br 54% | 0.09 | 0.62 | 0.55 | 0.42 |
| 68 | 6.38 | Br 51% | 0.10 | 0.63 | 0.39 | 0.37 |
| 69 | 6.60 | Cu 49% | 0.29 | 0.27 | 0.60 | 0.38 |
| 70 | 6.67 | Zn 44% | 0.24 | 0.04 | 0.54 | 0.28 |
| 71 | 6.89 | Cu 53% | 0.59 | −0.17 | 1.21 | 0.54 |
| 72 | 7.15 | Cr 62% | 0.45 | 0.13 | 0.20 | 0.26 |
| 73 | 7.17 | Cr 77% | −0.01 | 0.77 | 0.23 | 0.33 |
| 74 | 7.31 | Zn 39% | 0.29 | 0.19 | 0.37 | 0.29 |
| 75 | 7.48 | Cr 59% | 0.29 | 0.49 | 0.38 | 0.39 |
| 76 | 7.63 | Cr 72% | 0.63 | 0.44 | 0.40 | 0.49 |
| 77 | 7.70 | Cr 78% | 0.48 | 0.38 | 0.34 | 0.40 |
| 78 | 7.80 | Cr 77% | 0.32 | 0.37 | 0.32 | 0.33 |
| 79 | 7.86 | Cr 72% | 0.25 | 0.32 | 0.30 | 0.29 |
| 80 | 7.89 | Cr 76% | 0.17 | 0.39 | 0.18 | 0.25 |
| 81 | 8.51 | Cr 84% | 0.28 | 0.28 | 0.72 | 0.43 |
| 82 | 8.66 | Cr 81% | 0.20 | 0.36 | 0.60 | 0.39 |
| 83 | 8.73 | Cr 79% | 0.28 | 0.17 | 0.62 | 0.36 |
| 84 | 8.93 | Cr 79% | 0.17 | 0.03 | 0.56 | 0.25 |

Over the whole mesh, with the branches numbered by frequency at each wave vector:

| Branch | Range (THz) | Mean γ | Its standard deviation | Heat capacity at 300 K (k) | Mostly |
| --- | --- | --- | --- | --- | --- |
| 1 | 0.13 to 0.87 | 1.65 | 0.50 | 0.999 | Br 55% |
| 2 | 0.17 to 0.97 | 1.70 | 0.41 | 0.999 | Br 55% |
| 3 | 0.28 to 1.02 | 1.85 | 0.51 | 0.998 | Br 55% |
| 4 | 0.87 to 1.16 | 1.63 | 0.44 | 0.998 | Br 53% |
| 5 | 1.00 to 1.25 | 1.46 | 0.42 | 0.997 | Br 54% |
| 6 | 1.07 to 1.32 | 1.32 | 0.41 | 0.997 | Br 52% |
| 7 | 1.16 to 1.34 | 1.18 | 0.41 | 0.997 | Br 54% |
| 8 | 1.25 to 1.38 | 1.19 | 0.30 | 0.996 | Br 53% |
| 9 | 1.32 to 1.45 | 1.04 | 0.26 | 0.996 | Br 57% |
| 10 | 1.40 to 1.51 | 1.06 | 0.32 | 0.996 | Br 57% |
| 11 | 1.43 to 1.57 | 0.92 | 0.30 | 0.995 | Br 56% |
| 12 | 1.50 to 1.63 | 0.63 | 0.37 | 0.995 | Br 56% |
| 13 | 1.56 to 1.67 | 0.35 | 0.43 | 0.994 | Br 57% |
| 14 | 1.60 to 1.73 | 0.66 | 0.28 | 0.994 | Br 56% |
| 15 | 1.67 to 1.77 | 0.73 | 0.23 | 0.994 | Br 54% |
| 16 | 1.72 to 1.83 | 0.74 | 0.22 | 0.993 | Br 60% |
| 17 | 1.79 to 1.90 | 0.71 | 0.17 | 0.993 | Br 61% |
| 18 | 1.84 to 1.96 | 0.78 | 0.15 | 0.992 | Br 61% |
| 19 | 1.92 to 2.02 | 0.81 | 0.17 | 0.992 | Br 63% |
| 20 | 1.96 to 2.08 | 0.84 | 0.15 | 0.991 | Br 66% |
| 21 | 2.03 to 2.12 | 0.91 | 0.14 | 0.991 | Br 68% |
| 22 | 2.08 to 2.18 | 0.87 | 0.13 | 0.990 | Br 65% |
| 23 | 2.15 to 2.25 | 0.79 | 0.12 | 0.990 | Br 61% |
| 24 | 2.20 to 2.35 | 0.70 | 0.13 | 0.989 | Br 66% |
| 25 | 2.30 to 2.40 | 0.59 | 0.12 | 0.988 | Br 63% |
| 26 | 2.35 to 2.47 | 0.56 | 0.13 | 0.988 | Br 59% |
| 27 | 2.42 to 2.54 | 0.59 | 0.10 | 0.987 | Br 62% |
| 28 | 2.48 to 2.58 | 0.61 | 0.13 | 0.986 | Br 58% |
| 29 | 2.55 to 2.62 | 0.71 | 0.09 | 0.986 | Br 57% |
| 30 | 2.60 to 2.72 | 0.59 | 0.10 | 0.985 | Br 66% |
| 31 | 2.69 to 2.79 | 0.59 | 0.10 | 0.984 | Br 65% |
| 32 | 2.78 to 2.86 | 0.55 | 0.07 | 0.983 | Br 67% |
| 33 | 2.83 to 2.92 | 0.54 | 0.07 | 0.982 | Br 66% |
| 34 | 2.88 to 2.98 | 0.57 | 0.09 | 0.982 | Br 70% |
| 35 | 2.96 to 3.04 | 0.62 | 0.13 | 0.981 | Br 71% |
| 36 | 3.01 to 3.10 | 0.61 | 0.08 | 0.980 | Br 71% |
| 37 | 3.10 to 3.19 | 0.62 | 0.10 | 0.979 | Br 67% |
| 38 | 3.15 to 3.25 | 0.55 | 0.10 | 0.978 | Br 62% |
| 39 | 3.23 to 3.31 | 0.52 | 0.07 | 0.978 | Br 65% |
| 40 | 3.27 to 3.40 | 0.54 | 0.06 | 0.977 | Br 65% |
| 41 | 3.34 to 3.46 | 0.56 | 0.06 | 0.976 | Br 62% |
| 42 | 3.44 to 3.53 | 0.49 | 0.05 | 0.975 | Br 64% |
| 43 | 3.50 to 3.63 | 0.37 | 0.04 | 0.973 | Br 72% |
| 44 | 3.56 to 3.67 | 0.35 | 0.04 | 0.972 | Br 73% |
| 45 | 3.69 to 3.78 | 0.38 | 0.02 | 0.971 | Br 67% |
| 46 | 3.89 to 3.93 | 0.55 | 0.02 | 0.968 | Br 77% |
| 47 | 3.99 to 4.04 | 0.57 | 0.03 | 0.966 | Br 67% |
| 48 | 4.10 to 4.17 | 0.59 | 0.02 | 0.964 | Br 72% |
| 49 | 4.17 to 4.25 | 0.41 | 0.02 | 0.963 | Br 77% |
| 50 | 4.25 to 4.31 | 0.45 | 0.05 | 0.962 | Br 69% |
| 51 | 4.30 to 4.35 | 0.46 | 0.06 | 0.961 | Br 72% |
| 52 | 4.35 to 4.43 | 0.47 | 0.05 | 0.960 | Br 81% |
| 53 | 4.42 to 4.47 | 0.45 | 0.05 | 0.959 | Br 90% |
| 54 | 4.46 to 4.55 | 0.54 | 0.04 | 0.958 | Br 73% |
| 55 | 4.63 to 4.69 | 0.41 | 0.02 | 0.955 | Br 90% |
| 56 | 4.71 to 4.76 | 0.33 | 0.04 | 0.954 | Br 79% |
| 57 | 4.75 to 4.80 | 0.36 | 0.02 | 0.953 | Br 81% |
| 58 | 4.95 to 4.98 | 0.29 | 0.02 | 0.949 | Br 90% |
| 59 | 5.05 to 5.08 | 0.39 | 0.01 | 0.947 | Br 88% |
| 60 | 5.17 to 5.20 | 0.47 | 0.02 | 0.945 | Br 91% |
| 61 | 5.20 to 5.23 | 0.40 | 0.01 | 0.944 | Br 93% |
| 62 | 5.28 to 5.31 | 0.38 | 0.01 | 0.942 | Br 91% |
| 63 | 5.45 to 5.49 | 0.28 | 0.02 | 0.939 | Br 62% |
| 64 | 5.54 to 5.58 | 0.33 | 0.02 | 0.937 | Br 46% |
| 65 | 5.69 to 5.75 | 0.26 | 0.01 | 0.933 | Br 63% |
| 66 | 6.01 to 6.06 | 0.17 | 0.01 | 0.926 | Cu 63% |
| 67 | 6.28 to 6.34 | 0.45 | 0.02 | 0.919 | Br 53% |
| 68 | 6.38 to 6.51 | 0.33 | 0.03 | 0.916 | Br 51% |
| 69 | 6.57 to 6.64 | 0.34 | 0.02 | 0.912 | Cu 46% |
| 70 | 6.65 to 6.73 | 0.32 | 0.02 | 0.910 | Zn 40% |
| 71 | 6.88 to 6.92 | 0.54 | 0.01 | 0.904 | Cu 52% |
| 72 | 7.11 to 7.18 | 0.27 | 0.02 | 0.898 | Cr 64% |
| 73 | 7.17 to 7.26 | 0.32 | 0.02 | 0.896 | Cr 68% |
| 74 | 7.29 to 7.32 | 0.28 | 0.01 | 0.893 | Zn 35% |
| 75 | 7.46 to 7.50 | 0.38 | 0.01 | 0.889 | Cr 61% |
| 76 | 7.63 to 7.73 | 0.48 | 0.02 | 0.883 | Cr 73% |
| 77 | 7.69 to 7.80 | 0.41 | 0.04 | 0.882 | Cr 76% |
| 78 | 7.79 to 7.89 | 0.34 | 0.04 | 0.879 | Cr 75% |
| 79 | 7.86 to 8.03 | 0.27 | 0.03 | 0.876 | Cr 74% |
| 80 | 7.90 to 8.08 | 0.27 | 0.05 | 0.874 | Cr 76% |
| 81 | 8.51 to 8.54 | 0.43 | 0.00 | 0.858 | Cr 83% |
| 82 | 8.65 to 8.71 | 0.40 | 0.01 | 0.854 | Cr 81% |
| 83 | 8.74 to 8.84 | 0.35 | 0.01 | 0.850 | Cr 78% |
| 84 | 8.93 to 9.01 | 0.26 | 0.00 | 0.845 | Cr 79% |

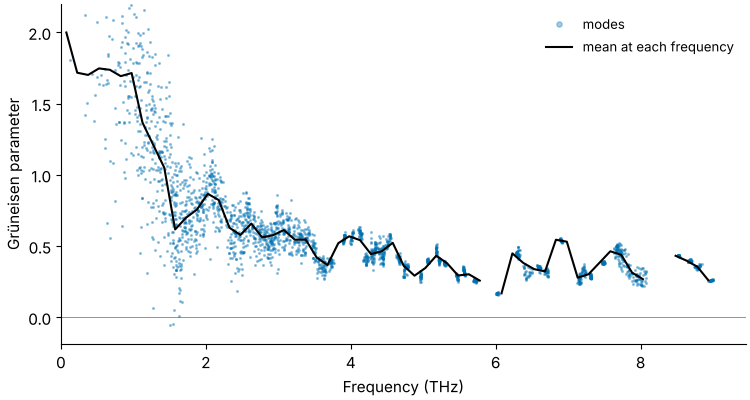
The volume Grüneisen parameters of 2,500 modes of ordering F1-205 picked at random from the mesh, of which 17 lie outside the plot. A positive one softens as the crystal swells. Modes with a negative one hold 0.4% of the heat capacity at 300 K.

#### Expansion to first order

Warming at a fixed cell builds up a thermal pressure, positive in compression, whose slope with temperature is Σ c·γᵢ/V over the modes, where c is a mode's heat capacity. Letting the cell yield turns that into α = S·Σ c·γ/V. At 300 K, Cv = 2.8707 k per atom and V = 27.941 Å³ per atom, so Cv/V = 1.4185 MPa/K.

| Direction | γ, weighted by heat capacity | Thermal pressure's slope (MPa/K) | α (10⁻⁶/K) |
| --- | --- | --- | --- |
| xx | 0.550 | 0.779 | 20.22 |
| yy | 0.649 | 0.921 | 23.76 |
| zz | 0.651 | 0.924 | 10.22 |
| yz | 0.096 | 0.136 | 8.22 |
| xz | 0.134 | 0.190 | 9.21 |
| xy | −0.050 | −0.072 | −20.51 |

The first three add up to a volume coefficient of 54.2×10⁻⁶/K, and the shears are engineering strains. The tensor's principal values are 4.7, 17.1, 32.4×10⁻⁶/K. Zero-point motion alone swells the static cell by 0.39% in volume. The heat capacity at constant pressure adds T·V·α·C·α, which is 0.0312 k per atom at 300 K.

| T (K) | γ = αBV/Cv | α along a (10⁻⁶/K) | along b | along c | α volume | Volume over the static one (%) | Cp (J/(K mol of atoms)) |
| --- | --- | --- | --- | --- | --- | --- | --- |
| 30 | 1.023 | 10.69 | 11.18 | −0.33 | 22.43 | 0.415 | 5.862 |
| 40 | 0.907 | 12.81 | 14.35 | 0.33 | 28.79 | 0.441 | 8.489 |
| 50 | 0.832 | 14.39 | 16.56 | 1.07 | 33.61 | 0.472 | 10.800 |
| 75 | 0.729 | 16.86 | 19.77 | 2.80 | 41.49 | 0.567 | 15.240 |
| 100 | 0.679 | 18.15 | 21.42 | 4.10 | 46.02 | 0.677 | 18.161 |
| 125 | 0.652 | 18.89 | 22.37 | 4.99 | 48.79 | 0.795 | 20.067 |
| 150 | 0.636 | 19.34 | 22.96 | 5.60 | 50.56 | 0.920 | 21.338 |
| 200 | 0.619 | 19.83 | 23.61 | 6.32 | 52.57 | 1.178 | 22.836 |
| 250 | 0.611 | 20.07 | 23.94 | 6.71 | 53.60 | 1.444 | 23.642 |
| 300 | 0.606 | 20.20 | 24.13 | 6.93 | 54.19 | 1.714 | 24.128 |
| 350 | 0.603 | 20.29 | 24.25 | 7.07 | 54.56 | 1.986 | 24.449 |
| 400 | 0.602 | 20.34 | 24.32 | 7.17 | 54.81 | 2.259 | 24.678 |
| 450 | 0.600 | 20.38 | 24.37 | 7.23 | 54.98 | 2.533 | 24.852 |
| 500 | 0.599 | 20.41 | 24.41 | 7.28 | 55.10 | 2.809 | 24.990 |
| 600 | 0.598 | 20.44 | 24.46 | 7.34 | 55.26 | 3.361 | 25.203 |
| 700 | 0.597 | 20.47 | 24.49 | 7.38 | 55.36 | 3.914 | 25.368 |
| 800 | 0.597 | 20.48 | 24.51 | 7.41 | 55.42 | 4.468 | 25.508 |
| 900 | 0.597 | 20.49 | 24.53 | 7.42 | 55.47 | 5.022 | 25.633 |

Under 30 K the mesh is too coarse for the few modes that count. By 1000 K the strain from warming has passed 1.7% in the mean or 3% in one direction, and a theory of first order gives no value.

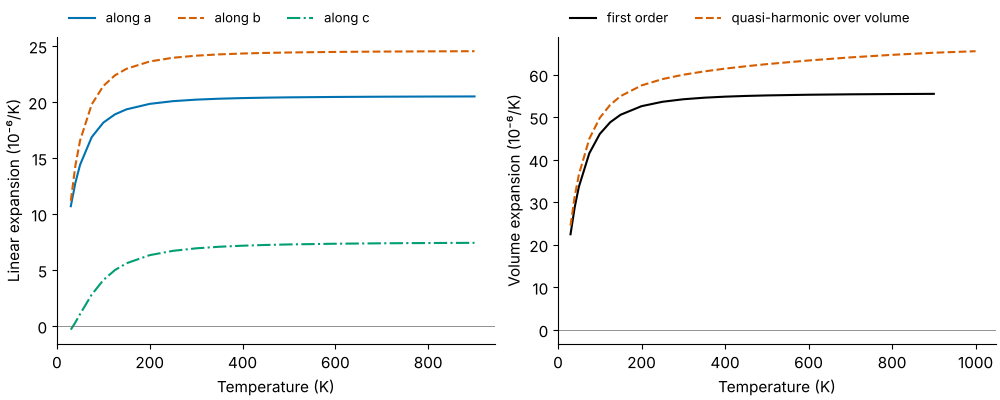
The coefficients of thermal expansion of ordering F1-205, along the conventional cell's axes to first order (left) and of its volume (right). The first-order curves end before the strain from warming passes 1.7% in the mean or 3% in one direction. The quasi-harmonic curve ends where its least free energy leaves the volumes in the fit, or at 1,000 K.

#### The quasi-harmonic approximation over volume

At each of these volumes the cell's shape and the atoms were relaxed in the static potential, and the phonons were calculated again. Energies are in meV per atom, the static one being measured from the static minimum.

| Change (%) | Volume (Å³/atom) | Static energy | Static pressure (GPa) | Lowest mode (THz) | Mean (THz) | Phonons' free energy at 0 K | 300 K | 600 K | 900 K | In the fit |
| --- | --- | --- | --- | --- | --- | --- | --- | --- | --- | --- |
| −3.5 | 26.963 | 1.88 | 0.646 | 0.14 | 4.088 | 25.36 | −45.05 | −200.31 | −395.56 | yes |
| −2.0 | 27.382 | 0.59 | 0.346 | 0.14 | 4.055 | 25.15 | −45.95 | −202.07 | −398.19 | yes |
| −1.0 | 27.662 | 0.14 | 0.166 | 0.13 | 4.035 | 25.03 | −46.48 | −203.11 | −399.74 | yes |
| 0.0 | 27.941 | 0.00 | 0.000 | 0.13 | 4.017 | 24.92 | −46.96 | −204.06 | −401.16 | yes |
| 1.0 | 28.220 | 0.13 | −0.152 | 0.12 | 4.000 | 24.82 | −47.44 | −205.00 | −402.57 | yes |
| 2.0 | 28.500 | 0.52 | −0.291 | 0.12 | 3.984 | 24.72 | −47.90 | −205.90 | −403.91 | yes |
| 3.5 | 28.919 | 1.53 | −0.477 | 0.12 | 3.961 | 24.57 | −48.61 | −207.29 | −405.98 | yes |
| 5.0 | 29.338 | 3.00 | −0.638 | 0.11 | 3.939 | 24.43 | −49.28 | −208.60 | −407.95 | yes |
| 7.0 | 29.897 | 5.55 | −0.819 | 0.10 | 3.912 | 24.27 | −50.08 | −210.18 | −410.30 | yes |
| 9.5 | 30.595 | 9.53 | −0.998 | 0.09 | 3.880 | 24.07 | −51.14 | −212.26 | −413.42 | yes |

The static energy is fitted by a third-order Birch–Murnaghan curve, which gives the calculated pressures within 0.01 GPa, and the phonons' free energy by a parabola, which misses it at 300 K by at most 0.057 meV per atom. Their sum F is least at the equilibrium volume. There B = V·∂²F/∂V², α = (∂s/∂V)/B with s the entropy, and Cp = Cv + T·V·B·α².

| T (K) | Volume (Å³/atom) | B (GPa) | α volume (10⁻⁶/K) | The same to first order | Cp (J/(K mol of atoms)) |
| --- | --- | --- | --- | --- | --- |
| 0 | 28.0528 | 15.6 | 0.0 | 0.0 | 0.000 |
| 50 | 28.0792 | 15.5 | 36.5 | 33.6 | 10.825 |
| 75 | 28.1073 | 15.4 | 44.9 | 41.5 | 15.266 |
| 100 | 28.1409 | 15.3 | 49.8 | 46.0 | 18.187 |
| 125 | 28.1772 | 15.2 | 52.9 | 48.8 | 20.093 |
| 150 | 28.2154 | 15.1 | 54.9 | 50.6 | 21.362 |
| 200 | 28.2953 | 14.9 | 57.4 | 52.6 | 22.859 |
| 250 | 28.3779 | 14.7 | 58.9 | 53.6 | 23.663 |
| 300 | 28.4624 | 14.4 | 60.0 | 54.2 | 24.149 |
| 350 | 28.5477 | 14.2 | 60.7 | 54.6 | 24.470 |
| 400 | 28.6358 | 14.0 | 61.4 | 54.8 | 24.699 |
| 450 | 28.7239 | 13.8 | 62.0 | 55.0 | 24.873 |
| 500 | 28.8138 | 13.6 | 62.5 | 55.1 | 25.011 |
| 600 | 28.9954 | 13.2 | 63.3 | 55.3 | 25.225 |
| 700 | 29.1807 | 12.8 | 64.0 | 55.4 | 25.389 |
| 800 | 29.3686 | 12.5 | 64.6 | 55.4 | 25.526 |
| 900 | 29.5602 | 12.1 | 65.1 | 55.5 | 25.645 |
| 1000 | 29.7537 | 11.8 | 65.5 | none | 25.751 |

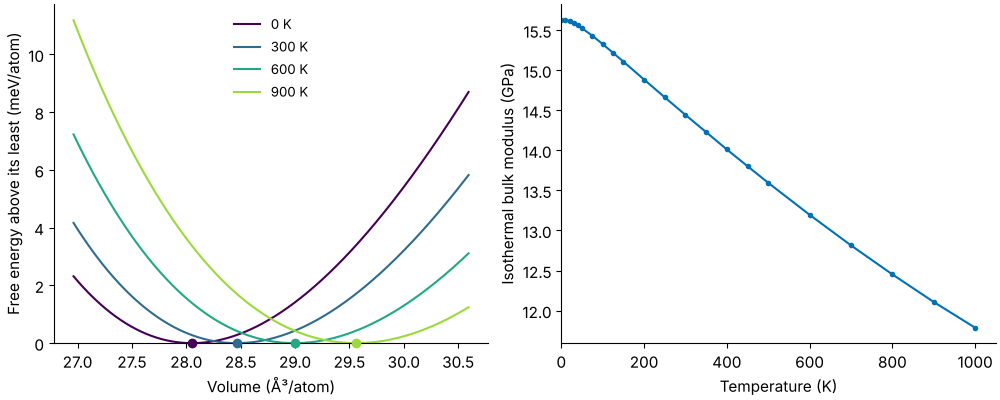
The fitted quasi-harmonic free energy of ordering F1-205 against volume, each curve measured from its own lowest value, with a dot on each minimum that lies inside the range (left). The bulk modulus is the curvature at the minimum (right).

#### Error bars

The first-order calculation was repeated with a supercell of 644 atoms, a mesh of 6×6×6 and strains of ±1.0%. Its lowest mode is 0.16 THz. At 300 K the two runs give the following.

| Run | α along a (10⁻⁶/K) | along b | along c | α volume | γ = αBV/Cv | Static B (GPa) | Cp (J/(K mol of atoms)) | Entropy (J/(K mol of atoms)) |
| --- | --- | --- | --- | --- | --- | --- | --- | --- |
| Main | 20.20 | 24.13 | 6.93 | 54.19 | 0.61 | 15.87 | 24.13 | 41.16 |
| Repeated | 21.95 | 23.62 | 6.77 | 55.23 | 0.62 | 15.90 | 24.13 | 41.16 |

The fit over volume was repeated without an outer volume.

| Fit | B (GPa) | α volume (10⁻⁶/K) |
| --- | --- | --- |
| All volumes | 14.44 | 59.96 |
| Without the smallest | 14.31 | 59.47 |
| Without the largest | 14.68 | 58.59 |

| Value | Source | Arithmetic | Change |
| --- | --- | --- | --- |
| Volume expansion, first order (10⁻⁶/K) | supercell, mesh and strain | 55.23 − 54.19 | 1.04 |
| Volume expansion, first order (10⁻⁶/K) | the two theories | 59.96 − 54.19 | 5.77 |
| Volume expansion, quasi-harmonic over volume (10⁻⁶/K) | the two theories | 54.19 − 59.96 | −5.77 |
| Volume expansion, quasi-harmonic over volume (10⁻⁶/K) | the fit's range | 58.59 − 59.96 | −1.37 |
| Grüneisen parameter, αBV/Cv | supercell, mesh and strain | 0.62 − 0.61 | 0.01 |
| Grüneisen parameter, αBV/Cv | the two theories | 5.77 × 0.0112, which is BV/Cv in 10⁶ K | 0.06 |
| Cp (J/(K mol of atoms)) | supercell, mesh and strain | 24.13 − 24.13 | 0.00 |
| Cp (J/(K mol of atoms)) | the expansion's bar | 2 × 5.86/54.19 × 0.26, which is Cp − Cv | 0.06 |
| Vibrational entropy (J/(K mol of atoms)) | supercell, mesh and strain | 41.16 − 41.16 | 0.00 |
| Static bulk modulus (GPa) | supercell, mesh and strain | 15.90 − 15.87 | 0.03 |
| Bulk modulus, quasi-harmonic over volume (GPa) | the fit's range | 14.68 − 14.44 | 0.24 |

A value's bar is the root of the sum of the squares of its changes, and at least one in the last place that is printed.

### Ordering F1-21

The ordering (P1, 28 atoms) was taken from DFT and relaxed again in the learned potential, since phonons need a structure at rest in the forces that are used. Its volume went from 28.154 to 27.666 Å³ per atom, a change of −1.7%, and the furthest that an atom moved within the cell was 0.029 Å. The conventional cell is then a = 8.482, b = 8.954 and c = 10.939 Å, with α = 109.4°, β = 97.3° and γ = 92.0°.

The force constants come from moving each of the 28 atoms of the primitive cell by ±0.02 Å along three axes, in a supercell of 1568 atoms whose shortest repeat is 36.6 Å. On a mesh of 8×8×8 wave vectors, which avoids Γ, the frequencies reach 9.04 THz and average 4.03 THz. The lowest is 0.14 THz, so none is imaginary.

The mesh's modes are spread as follows, per atom of the crystal. Each mode is divided among the elements by their shares of its kinetic energy.

| Frequency (THz) | All | Br | I | Cu | Zn | Cr |
| --- | --- | --- | --- | --- | --- | --- |
| 0.00 to 0.30 | 0.0017 | 0.0010 | 0.0004 | 0.0001 | 0.0001 | 0.0002 |
| 0.30 to 0.60 | 0.0193 | 0.0109 | 0.0045 | 0.0011 | 0.0011 | 0.0017 |
| 0.60 to 0.90 | 0.0640 | 0.0366 | 0.0156 | 0.0035 | 0.0034 | 0.0050 |
| 0.90 to 1.21 | 0.1169 | 0.0645 | 0.0292 | 0.0055 | 0.0106 | 0.0071 |
| 1.21 to 1.51 | 0.1625 | 0.0852 | 0.0465 | 0.0067 | 0.0172 | 0.0068 |
| 1.51 to 1.81 | 0.1634 | 0.0894 | 0.0520 | 0.0055 | 0.0110 | 0.0054 |
| 1.81 to 2.11 | 0.1730 | 0.1086 | 0.0366 | 0.0089 | 0.0134 | 0.0055 |
| 2.11 to 2.41 | 0.1811 | 0.1099 | 0.0267 | 0.0237 | 0.0155 | 0.0052 |
| 2.41 to 2.71 | 0.1802 | 0.1035 | 0.0273 | 0.0328 | 0.0098 | 0.0068 |
| 2.71 to 3.01 | 0.1535 | 0.1041 | 0.0266 | 0.0094 | 0.0060 | 0.0074 |
| 3.01 to 3.31 | 0.1702 | 0.1164 | 0.0337 | 0.0064 | 0.0053 | 0.0084 |
| 3.31 to 3.62 | 0.1514 | 0.0981 | 0.0352 | 0.0051 | 0.0046 | 0.0084 |
| 3.62 to 3.92 | 0.1030 | 0.0789 | 0.0104 | 0.0023 | 0.0043 | 0.0071 |
| 3.92 to 4.22 | 0.1131 | 0.0837 | 0.0212 | 0.0008 | 0.0039 | 0.0035 |
| 4.22 to 4.52 | 0.1669 | 0.1319 | 0.0237 | 0.0025 | 0.0065 | 0.0023 |
| 4.52 to 4.82 | 0.1475 | 0.1254 | 0.0106 | 0.0020 | 0.0080 | 0.0015 |
| 4.82 to 5.12 | 0.0753 | 0.0643 | 0.0082 | 0.0002 | 0.0014 | 0.0013 |
| 5.12 to 5.42 | 0.0714 | 0.0636 | 0.0012 | 0.0003 | 0.0055 | 0.0008 |
| 5.42 to 5.73 | 0.0714 | 0.0619 | 0.0007 | 0.0004 | 0.0076 | 0.0008 |
| 6.03 to 6.33 | 0.1359 | 0.0465 | 0.0073 | 0.0439 | 0.0337 | 0.0045 |
| 6.33 to 6.63 | 0.0766 | 0.0241 | 0.0029 | 0.0392 | 0.0064 | 0.0039 |
| 6.63 to 6.93 | 0.0732 | 0.0304 | 0.0005 | 0.0083 | 0.0283 | 0.0058 |
| 7.23 to 7.53 | 0.0558 | 0.0092 | 0.0018 | 0.0012 | 0.0014 | 0.0422 |
| 7.53 to 7.83 | 0.1037 | 0.0169 | 0.0028 | 0.0016 | 0.0032 | 0.0791 |
| 7.83 to 8.14 | 0.0991 | 0.0182 | 0.0012 | 0.0014 | 0.0034 | 0.0749 |
| 8.14 to 8.44 | 0.0548 | 0.0103 | 0.0005 | 0.0006 | 0.0016 | 0.0419 |
| 8.44 to 8.74 | 0.0438 | 0.0072 | 0.0012 | 0.0002 | 0.0005 | 0.0347 |
| 8.74 to 9.04 | 0.0714 | 0.0137 | 0.0001 | 0.0004 | 0.0007 | 0.0566 |

#### Heat capacity and entropy

With x = hν/kT, a mode adds k·x²eˣ/(eˣ − 1)² to the heat capacity, k[x/(eˣ − 1) − ln(1 − e⁻ˣ)] to the entropy, and hν/2 + kT ln(1 − e⁻ˣ) to the free energy. These are averaged over the mesh, and given per atom. The mean square frequency is 21.40 THz², which corresponds to a Debye temperature of (h/k)·√(5⟨ν²⟩/3) = 287 K.

| T (K) | Free energy (meV) | Energy (meV) | Entropy (k) | Cv (k) | Cv (J/(g K)) |
| --- | --- | --- | --- | --- | --- |
| 0 | 25.02 | 25.02 | 0.0000 | 0.0000 | 0.0000 |
| 30 | 24.73 | 25.66 | 0.3584 | 0.6875 | 0.0711 |
| 40 | 24.32 | 26.39 | 0.6006 | 1.0059 | 0.1040 |
| 50 | 23.69 | 27.38 | 0.8559 | 1.2868 | 0.1330 |
| 75 | 21.16 | 30.77 | 1.4866 | 1.8236 | 0.1885 |
| 100 | 17.33 | 35.10 | 2.0628 | 2.1738 | 0.2247 |
| 125 | 12.32 | 40.05 | 2.5741 | 2.4010 | 0.2482 |
| 150 | 6.28 | 45.40 | 3.0261 | 2.5513 | 0.2638 |
| 200 | −8.46 | 56.81 | 3.7869 | 2.7260 | 0.2818 |
| 250 | −26.15 | 68.77 | 4.4060 | 2.8174 | 0.2913 |
| 300 | −46.28 | 81.03 | 4.9247 | 2.8703 | 0.2967 |
| 350 | −68.48 | 93.48 | 5.3698 | 2.9033 | 0.3002 |
| 400 | −92.48 | 106.04 | 5.7591 | 2.9253 | 0.3024 |
| 450 | −118.05 | 118.67 | 6.1046 | 2.9406 | 0.3040 |
| 500 | −145.03 | 131.37 | 6.4150 | 2.9517 | 0.3051 |
| 600 | −202.70 | 156.87 | 6.9545 | 2.9662 | 0.3067 |
| 700 | −264.66 | 182.48 | 7.4125 | 2.9751 | 0.3076 |
| 800 | −330.28 | 208.14 | 7.8102 | 2.9809 | 0.3082 |
| 900 | −399.13 | 233.85 | 8.1615 | 2.9849 | 0.3086 |
| 1000 | −470.84 | 259.58 | 8.4762 | 2.9877 | 0.3089 |

#### Stiffness

The cell was strained by ±0.6% in each of the six Voigt directions, with shears as engineering strains, and its atoms were relaxed each time. x, y and z are the Cartesian axes in which the conventional cell's unit vectors are a = (1.000, −0.001, −0.001), b = (−0.034, 0.999, −0.001), c = (−0.126, −0.336, 0.933). Stresses are in GPa, and positive in tension.

| Strain | xx | yy | zz | yz | xz | xy | Energy (meV/atom) | Largest shift (Å) |
| --- | --- | --- | --- | --- | --- | --- | --- | --- |
| +xx | 0.162 | 0.054 | 0.109 | −0.012 | −0.018 | 0.020 | 0.088 | 0.019 |
| −xx | −0.173 | −0.056 | −0.116 | 0.013 | 0.018 | −0.019 | 0.092 | 0.018 |
| +yy | 0.054 | 0.172 | 0.078 | 0.006 | −0.012 | 0.026 | 0.092 | 0.018 |
| −yy | −0.056 | −0.179 | −0.083 | −0.007 | 0.012 | −0.026 | 0.095 | 0.018 |
| +zz | 0.109 | 0.078 | 0.195 | −0.008 | −0.015 | 0.014 | 0.102 | 0.019 |
| −zz | −0.116 | −0.084 | −0.203 | 0.008 | 0.015 | −0.014 | 0.108 | 0.019 |
| +yz | −0.012 | 0.006 | −0.009 | 0.090 | 0.013 | −0.010 | 0.049 | 0.008 |
| −yz | 0.012 | −0.007 | 0.007 | −0.090 | −0.013 | 0.011 | 0.050 | 0.008 |
| +xz | −0.019 | −0.013 | −0.016 | 0.013 | 0.107 | −0.011 | 0.058 | 0.009 |
| −xz | 0.017 | 0.012 | 0.013 | −0.013 | −0.107 | 0.010 | 0.058 | 0.009 |
| +xy | 0.019 | 0.025 | 0.014 | −0.011 | −0.011 | 0.071 | 0.040 | 0.010 |
| −xy | −0.020 | −0.027 | −0.015 | 0.010 | 0.011 | −0.072 | 0.040 | 0.010 |

Each column of the stiffness is the difference between two such stresses over 0.012. So C₁₁ = (0.162 − (−0.173))/0.012 = 28.0 GPa. Making the matrix symmetric and giving it the relaxed structure's symmetry changes no entry by more than 0.1 GPa.

| C (GPa) | xx | yy | zz | yz | xz | xy |
| --- | --- | --- | --- | --- | --- | --- |
| xx | 28.0 | 9.2 | 18.7 | −2.1 | −2.9 | 3.3 |
| yy | 9.2 | 29.2 | 13.4 | 1.1 | −2.1 | 4.3 |
| zz | 18.7 | 13.4 | 33.1 | −1.3 | −2.5 | 2.4 |
| yz | −2.1 | 1.1 | −1.3 | 15.0 | 2.2 | −1.7 |
| xz | −2.9 | −2.1 | −2.5 | 2.2 | 17.8 | −1.8 |
| xy | 3.3 | 4.3 | 2.4 | −1.7 | −1.8 | 11.9 |

Its least eigenvalue is 9.5 GPa, so it resists every strain. Its inverse is the compliance S, and one over the sum of S's upper left nine entries is the static bulk modulus under even pressure, 17.2 GPa.

#### Grüneisen parameters

The force constants were calculated again in each of the twelve strained cells. A mode with eigenvector e and angular frequency ω then has γᵢ = −⟨e|∂D/∂εᵢ|e⟩/(2ω²) = −∂ln ω/∂εᵢ, where D is the dynamical matrix, and its volume parameter is the mean of γ along x, y and z. The optical modes at Γ are these. Modes within 0.005 THz share their mean. No separate long-range electric term is added to the phonons, so the splitting of longitudinal from transverse optical modes is missing at Γ and rough near it.

| Mode | THz | Mostly | γ xx | γ yy | γ zz | γ volume |
| --- | --- | --- | --- | --- | --- | --- |
| 4 | 1.13 | Br 60% | 1.12 | 1.58 | 0.49 | 1.07 |
| 5 | 1.26 | Br 55% | 1.08 | 2.65 | 1.57 | 1.76 |
| 6 | 1.29 | Br 56% | 1.35 | 0.74 | 2.18 | 1.42 |
| 7 | 1.37 | Br 46% | 1.17 | 1.41 | 1.19 | 1.26 |
| 8 | 1.38 | Br 48% | 1.10 | 0.95 | 1.24 | 1.10 |
| 9 | 1.44 | Br 50% | 0.48 | 1.72 | 0.88 | 1.03 |
| 10 | 1.45 | I 46% | 0.68 | 1.51 | 2.21 | 1.47 |
| 11 | 1.53 | Br 66% | −0.69 | 0.79 | 1.11 | 0.41 |
| 12 | 1.60 | I 60% | 1.52 | 1.26 | 1.65 | 1.48 |
| 13 | 1.68 | Br 52% | 0.25 | 0.83 | 0.68 | 0.59 |
| 14 | 1.74 | Br 53% | 0.99 | 1.28 | 1.17 | 1.14 |
| 15 | 1.78 | Br 70% | 0.89 | 0.71 | 0.93 | 0.84 |
| 16 | 1.79 | Br 78% | 0.99 | 1.19 | 0.92 | 1.03 |
| 17 | 1.81 | Br 64% | 0.99 | 0.58 | 1.86 | 1.14 |
| 18 | 1.95 | Br 59% | 1.06 | 1.42 | 1.23 | 1.24 |
| 19 | 2.05 | Br 67% | 0.58 | 0.94 | 1.21 | 0.91 |
| 20 | 2.08 | Br 68% | 0.84 | 0.93 | 0.72 | 0.83 |
| 21 | 2.11 | Br 74% | 0.49 | 0.77 | 0.82 | 0.69 |
| 22 | 2.27 | Br 58% | 0.45 | 0.57 | 0.52 | 0.51 |
| 23 | 2.32 | Br 49% | 0.27 | 0.05 | 0.37 | 0.23 |
| 24 | 2.37 | Cu 41% | −0.04 | 0.50 | 0.27 | 0.24 |
| 25 | 2.41 | Br 57% | 0.54 | 1.04 | 0.74 | 0.78 |
| 26 | 2.47 | Br 73% | 0.60 | 0.74 | 0.52 | 0.62 |
| 27 | 2.51 | Br 57% | 0.57 | 1.61 | 0.80 | 0.99 |
| 28 | 2.57 | Br 55% | 0.66 | 0.77 | 0.74 | 0.72 |
| 29 | 2.61 | Br 48% | 0.17 | 0.14 | 0.55 | 0.29 |
| 30 | 2.74 | Br 67% | 0.34 | 0.80 | 0.56 | 0.57 |
| 31 | 2.77 | Br 64% | 0.30 | 0.92 | 0.55 | 0.59 |
| 32 | 2.88 | Br 62% | 0.29 | 0.23 | 0.25 | 0.26 |
| 33 | 2.97 | Br 83% | 0.66 | 1.29 | 0.57 | 0.84 |
| 34 | 2.98 | Br 76% | 0.31 | 0.55 | 0.32 | 0.39 |
| 35 | 3.01 | Br 68% | 0.57 | 0.83 | 0.34 | 0.58 |
| 36 | 3.10 | Br 77% | 0.52 | 0.55 | 0.59 | 0.55 |
| 37 | 3.18 | Br 72% | 0.59 | 0.65 | 0.62 | 0.62 |
| 38 | 3.20 | Br 65% | 0.33 | 0.84 | 0.55 | 0.58 |
| 39 | 3.27 | Br 60% | 0.41 | 0.67 | 0.58 | 0.56 |
| 40 | 3.35 | Br 62% | 0.62 | 0.54 | 0.76 | 0.64 |
| 41 | 3.39 | Br 59% | 0.43 | 0.40 | 0.48 | 0.43 |
| 42 | 3.47 | Br 62% | 0.61 | 0.53 | 0.62 | 0.59 |
| 43 | 3.55 | Br 77% | 0.41 | 0.22 | 0.40 | 0.35 |
| 44 | 3.62 | Br 80% | 0.33 | 0.20 | 0.62 | 0.38 |
| 45 | 3.75 | Br 85% | 0.44 | 0.15 | 0.33 | 0.31 |
| 46 | 3.87 | Br 66% | 0.36 | 0.15 | 0.41 | 0.30 |
| 47 | 4.06 | Br 68% | 0.85 | 0.50 | 0.62 | 0.66 |
| 48 | 4.15 | Br 74% | 1.04 | 0.61 | 0.39 | 0.68 |
| 49 | 4.19 | Br 75% | 0.40 | 0.65 | 0.50 | 0.52 |
| 50 | 4.22 | Br 71% | 0.55 | 0.18 | 0.65 | 0.46 |
| 51 | 4.29 | Br 80% | 0.37 | 0.46 | 0.54 | 0.46 |
| 52 | 4.33 | Br 75% | 0.57 | 0.26 | 0.42 | 0.42 |
| 53 | 4.44 | Br 88% | 0.72 | 0.57 | 0.72 | 0.67 |
| 54 | 4.51 | Br 79% | 0.34 | 0.30 | 0.62 | 0.42 |
| 55 | 4.57 | Br 83% | 0.24 | 0.33 | 0.39 | 0.32 |
| 56 | 4.67 | Br 91% | 0.51 | 0.43 | 0.59 | 0.51 |
| 57 | 4.77 | Br 88% | 0.46 | 0.09 | 0.66 | 0.40 |
| 58 | 4.82 | Br 83% | 0.57 | 0.09 | 0.71 | 0.46 |
| 59 | 4.90 | Br 78% | 0.44 | 0.31 | 0.52 | 0.42 |
| 60 | 5.02 | Br 92% | 0.43 | 0.41 | 0.58 | 0.47 |
| 61 | 5.25 | Br 87% | 0.53 | 0.49 | 0.47 | 0.50 |
| 62 | 5.36 | Br 90% | 0.49 | 0.44 | 0.55 | 0.49 |
| 63 | 5.43 | Br 85% | 0.42 | 0.56 | 0.49 | 0.49 |
| 64 | 5.50 | Br 88% | 0.44 | 0.37 | 0.42 | 0.41 |
| 65 | 6.08 | Cu 38% | 0.59 | 0.00 | 0.73 | 0.44 |
| 66 | 6.11 | Br 38% | 0.59 | 0.04 | 0.95 | 0.52 |
| 67 | 6.29 | Cu 53% | 0.54 | 0.06 | 0.50 | 0.37 |
| 68 | 6.34 | Zn 40% | 0.18 | 0.08 | 0.92 | 0.39 |
| 69 | 6.42 | Cu 58% | 0.38 | 0.35 | 1.46 | 0.73 |
| 70 | 6.59 | Cu 44% | 0.27 | 0.12 | 0.86 | 0.42 |
| 71 | 6.70 | Zn 45% | 0.00 | 0.31 | 0.37 | 0.23 |
| 72 | 6.87 | Br 41% | 0.16 | 0.34 | 0.45 | 0.32 |
| 73 | 7.34 | Cr 79% | −0.05 | 0.69 | 0.16 | 0.27 |
| 74 | 7.40 | Cr 75% | 0.04 | 0.45 | 0.20 | 0.23 |
| 75 | 7.64 | Cr 78% | 0.42 | 0.39 | 0.50 | 0.43 |
| 76 | 7.69 | Cr 78% | 1.19 | 0.36 | 0.67 | 0.74 |
| 77 | 7.78 | Cr 76% | 0.84 | 0.60 | 0.32 | 0.58 |
| 78 | 7.87 | Cr 78% | 0.12 | 0.39 | 0.14 | 0.22 |
| 79 | 8.01 | Cr 74% | 0.73 | 0.32 | 0.45 | 0.50 |
| 80 | 8.10 | Cr 73% | 0.46 | 0.53 | 0.33 | 0.44 |
| 81 | 8.38 | Cr 78% | 0.33 | 0.17 | 0.80 | 0.43 |
| 82 | 8.49 | Cr 81% | 0.20 | 0.09 | 0.72 | 0.34 |
| 83 | 8.76 | Cr 79% | 0.47 | 0.17 | 0.85 | 0.50 |
| 84 | 8.93 | Cr 80% | 0.21 | 0.04 | 0.49 | 0.25 |

Over the whole mesh, with the branches numbered by frequency at each wave vector:

| Branch | Range (THz) | Mean γ | Its standard deviation | Heat capacity at 300 K (k) | Mostly |
| --- | --- | --- | --- | --- | --- |
| 1 | 0.14 to 0.88 | 1.89 | 0.45 | 0.999 | Br 57% |
| 2 | 0.16 to 0.98 | 1.88 | 0.39 | 0.999 | Br 57% |
| 3 | 0.27 to 1.04 | 2.04 | 0.41 | 0.998 | Br 57% |
| 4 | 0.88 to 1.16 | 1.75 | 0.46 | 0.998 | Br 55% |
| 5 | 0.99 to 1.24 | 1.49 | 0.50 | 0.997 | Br 55% |
| 6 | 1.05 to 1.30 | 1.49 | 0.51 | 0.997 | Br 53% |
| 7 | 1.16 to 1.36 | 1.37 | 0.35 | 0.997 | Br 52% |
| 8 | 1.23 to 1.41 | 1.22 | 0.42 | 0.996 | Br 51% |
| 9 | 1.30 to 1.47 | 1.14 | 0.41 | 0.996 | Br 53% |
| 10 | 1.40 to 1.54 | 1.09 | 0.38 | 0.995 | Br 52% |
| 11 | 1.48 to 1.58 | 1.05 | 0.41 | 0.995 | Br 55% |
| 12 | 1.53 to 1.63 | 1.16 | 0.28 | 0.995 | Br 50% |
| 13 | 1.57 to 1.71 | 1.21 | 0.28 | 0.994 | Br 51% |
| 14 | 1.69 to 1.77 | 1.05 | 0.18 | 0.994 | Br 63% |
| 15 | 1.73 to 1.84 | 1.09 | 0.19 | 0.993 | Br 56% |
| 16 | 1.79 to 1.90 | 1.07 | 0.16 | 0.993 | Br 59% |
| 17 | 1.82 to 1.99 | 1.01 | 0.17 | 0.992 | Br 62% |
| 18 | 1.90 to 2.03 | 0.90 | 0.15 | 0.992 | Br 63% |
| 19 | 1.97 to 2.09 | 0.85 | 0.14 | 0.991 | Br 66% |
| 20 | 2.02 to 2.19 | 0.72 | 0.12 | 0.991 | Br 64% |
| 21 | 2.10 to 2.23 | 0.70 | 0.12 | 0.990 | Br 63% |
| 22 | 2.19 to 2.28 | 0.65 | 0.10 | 0.989 | Br 62% |
| 23 | 2.25 to 2.35 | 0.55 | 0.16 | 0.989 | Br 59% |
| 24 | 2.30 to 2.41 | 0.55 | 0.17 | 0.988 | Br 60% |
| 25 | 2.33 to 2.46 | 0.60 | 0.14 | 0.988 | Br 58% |
| 26 | 2.39 to 2.51 | 0.62 | 0.15 | 0.987 | Br 56% |
| 27 | 2.45 to 2.59 | 0.62 | 0.15 | 0.987 | Br 56% |
| 28 | 2.51 to 2.63 | 0.54 | 0.10 | 0.986 | Br 55% |
| 29 | 2.60 to 2.69 | 0.60 | 0.12 | 0.985 | Br 57% |
| 30 | 2.64 to 2.74 | 0.60 | 0.08 | 0.985 | Br 67% |
| 31 | 2.71 to 2.83 | 0.51 | 0.08 | 0.984 | Br 58% |
| 32 | 2.82 to 2.93 | 0.46 | 0.15 | 0.983 | Br 68% |
| 33 | 2.89 to 2.97 | 0.62 | 0.13 | 0.982 | Br 74% |
| 34 | 2.95 to 3.02 | 0.55 | 0.11 | 0.981 | Br 71% |
| 35 | 3.00 to 3.08 | 0.62 | 0.09 | 0.981 | Br 75% |
| 36 | 3.04 to 3.19 | 0.58 | 0.07 | 0.980 | Br 70% |
| 37 | 3.14 to 3.25 | 0.56 | 0.08 | 0.979 | Br 64% |
| 38 | 3.18 to 3.30 | 0.56 | 0.08 | 0.978 | Br 67% |
| 39 | 3.24 to 3.35 | 0.57 | 0.06 | 0.977 | Br 65% |
| 40 | 3.31 to 3.39 | 0.53 | 0.06 | 0.976 | Br 63% |
| 41 | 3.37 to 3.47 | 0.54 | 0.06 | 0.976 | Br 63% |
| 42 | 3.43 to 3.54 | 0.43 | 0.07 | 0.975 | Br 63% |
| 43 | 3.52 to 3.60 | 0.36 | 0.06 | 0.973 | Br 69% |
| 44 | 3.60 to 3.70 | 0.41 | 0.04 | 0.972 | Br 75% |
| 45 | 3.72 to 3.77 | 0.33 | 0.03 | 0.971 | Br 83% |
| 46 | 3.81 to 3.93 | 0.32 | 0.03 | 0.969 | Br 71% |
| 47 | 3.99 to 4.06 | 0.66 | 0.03 | 0.966 | Br 70% |
| 48 | 4.07 to 4.15 | 0.59 | 0.03 | 0.965 | Br 76% |
| 49 | 4.16 to 4.20 | 0.46 | 0.06 | 0.964 | Br 76% |
| 50 | 4.21 to 4.28 | 0.45 | 0.03 | 0.962 | Br 73% |
| 51 | 4.26 to 4.31 | 0.45 | 0.05 | 0.962 | Br 78% |
| 52 | 4.31 to 4.40 | 0.55 | 0.11 | 0.961 | Br 81% |
| 53 | 4.38 to 4.46 | 0.55 | 0.08 | 0.959 | Br 82% |
| 54 | 4.46 to 4.54 | 0.36 | 0.03 | 0.958 | Br 81% |
| 55 | 4.51 to 4.58 | 0.36 | 0.04 | 0.957 | Br 82% |
| 56 | 4.63 to 4.67 | 0.45 | 0.02 | 0.955 | Br 85% |
| 57 | 4.71 to 4.77 | 0.43 | 0.04 | 0.953 | Br 90% |
| 58 | 4.76 to 4.85 | 0.39 | 0.02 | 0.952 | Br 84% |
| 59 | 4.89 to 4.95 | 0.41 | 0.02 | 0.950 | Br 79% |
| 60 | 5.00 to 5.03 | 0.49 | 0.02 | 0.948 | Br 92% |
| 61 | 5.24 to 5.26 | 0.49 | 0.01 | 0.943 | Br 89% |
| 62 | 5.33 to 5.36 | 0.47 | 0.01 | 0.941 | Br 89% |
| 63 | 5.43 to 5.46 | 0.51 | 0.02 | 0.939 | Br 86% |
| 64 | 5.50 to 5.53 | 0.44 | 0.01 | 0.938 | Br 87% |
| 65 | 6.08 to 6.11 | 0.43 | 0.06 | 0.924 | Cu 42% |
| 66 | 6.11 to 6.21 | 0.53 | 0.06 | 0.923 | Br 36% |
| 67 | 6.22 to 6.31 | 0.39 | 0.02 | 0.920 | Br 39% |
| 68 | 6.31 to 6.34 | 0.36 | 0.01 | 0.919 | Cu 50% |
| 69 | 6.41 to 6.44 | 0.72 | 0.01 | 0.916 | Cu 61% |
| 70 | 6.59 to 6.64 | 0.39 | 0.03 | 0.912 | Cu 43% |
| 71 | 6.69 to 6.78 | 0.22 | 0.03 | 0.909 | Br 42% |
| 72 | 6.81 to 6.93 | 0.33 | 0.02 | 0.905 | Br 41% |
| 73 | 7.29 to 7.35 | 0.29 | 0.02 | 0.893 | Cr 77% |
| 74 | 7.41 to 7.60 | 0.26 | 0.03 | 0.888 | Cr 74% |
| 75 | 7.62 to 7.69 | 0.38 | 0.04 | 0.884 | Cr 76% |
| 76 | 7.69 to 7.79 | 0.68 | 0.05 | 0.881 | Cr 77% |
| 77 | 7.78 to 7.95 | 0.58 | 0.13 | 0.879 | Cr 77% |
| 78 | 7.87 to 8.07 | 0.35 | 0.13 | 0.874 | Cr 76% |
| 79 | 8.00 to 8.15 | 0.45 | 0.07 | 0.872 | Cr 74% |
| 80 | 8.09 to 8.30 | 0.44 | 0.05 | 0.869 | Cr 74% |
| 81 | 8.38 to 8.49 | 0.42 | 0.01 | 0.862 | Cr 79% |
| 82 | 8.49 to 8.60 | 0.36 | 0.02 | 0.858 | Cr 80% |
| 83 | 8.76 to 8.83 | 0.47 | 0.01 | 0.850 | Cr 79% |
| 84 | 8.93 to 9.04 | 0.28 | 0.02 | 0.844 | Cr 79% |

#### Expansion to first order

Warming at a fixed cell builds up a thermal pressure, positive in compression, whose slope with temperature is Σ c·γᵢ/V over the modes, where c is a mode's heat capacity. Letting the cell yield turns that into α = S·Σ c·γ/V. At 300 K, Cv = 2.8703 k per atom and V = 27.666 Å³ per atom, so Cv/V = 1.4324 MPa/K.

| Direction | γ, weighted by heat capacity | Thermal pressure's slope (MPa/K) | α (10⁻⁶/K) |
| --- | --- | --- | --- |
| xx | 0.615 | 0.880 | 15.23 |
| yy | 0.670 | 0.960 | 23.18 |
| zz | 0.753 | 1.078 | 15.69 |
| yz | −0.008 | −0.012 | −0.95 |
| xz | −0.051 | −0.073 | 1.91 |
| xy | 0.008 | 0.011 | −14.63 |

The first three add up to a volume coefficient of 54.1×10⁻⁶/K, and the shears are engineering strains. The tensor's principal values are 10.8, 15.7, 27.6×10⁻⁶/K. Zero-point motion alone swells the static cell by 0.38% in volume. The heat capacity at constant pressure adds T·V·α·C·α, which is 0.0314 k per atom at 300 K.

| T (K) | γ = αBV/Cv | α along a (10⁻⁶/K) | along b | along c | α volume | Volume over the static one (%) | Cp (J/(K mol of atoms)) |
| --- | --- | --- | --- | --- | --- | --- | --- |
| 30 | 1.141 | 7.23 | 11.88 | 4.04 | 22.81 | 0.411 | 5.721 |
| 40 | 0.997 | 8.88 | 15.11 | 5.67 | 29.15 | 0.437 | 8.374 |
| 50 | 0.906 | 10.16 | 17.30 | 7.08 | 33.91 | 0.469 | 10.716 |
| 75 | 0.785 | 12.20 | 20.28 | 9.96 | 41.63 | 0.564 | 15.200 |
| 100 | 0.729 | 13.31 | 21.66 | 11.94 | 46.05 | 0.674 | 18.136 |
| 125 | 0.699 | 13.97 | 22.40 | 13.25 | 48.76 | 0.793 | 20.050 |
| 150 | 0.681 | 14.39 | 22.84 | 14.12 | 50.51 | 0.917 | 21.326 |
| 200 | 0.662 | 14.86 | 23.31 | 15.14 | 52.49 | 1.175 | 22.829 |
| 250 | 0.653 | 15.10 | 23.54 | 15.67 | 53.51 | 1.441 | 23.638 |
| 300 | 0.648 | 15.24 | 23.67 | 15.98 | 54.10 | 1.710 | 24.126 |
| 350 | 0.645 | 15.32 | 23.75 | 16.17 | 54.46 | 1.981 | 24.449 |
| 400 | 0.643 | 15.38 | 23.81 | 16.30 | 54.70 | 2.254 | 24.679 |
| 450 | 0.642 | 15.42 | 23.84 | 16.39 | 54.87 | 2.528 | 24.853 |
| 500 | 0.641 | 15.45 | 23.87 | 16.45 | 54.99 | 2.803 | 24.992 |
| 600 | 0.640 | 15.49 | 23.90 | 16.53 | 55.15 | 3.354 | 25.207 |
| 700 | 0.639 | 15.51 | 23.92 | 16.59 | 55.25 | 3.906 | 25.374 |
| 800 | 0.638 | 15.52 | 23.94 | 16.62 | 55.31 | 4.459 | 25.515 |
| 900 | 0.638 | 15.53 | 23.94 | 16.64 | 55.36 | 5.012 | 25.641 |

Under 30 K the mesh is too coarse for the few modes that count. By 1000 K the strain from warming has passed 1.7% in the mean or 3% in one direction, and a theory of first order gives no value.

#### The quasi-harmonic approximation over volume

At each of these volumes the cell's shape and the atoms were relaxed in the static potential, and the phonons were calculated again. Energies are in meV per atom, the static one being measured from the static minimum.

| Change (%) | Volume (Å³/atom) | Static energy | Static pressure (GPa) | Lowest mode (THz) | Mean (THz) | Phonons' free energy at 0 K | 300 K | 600 K | 900 K | In the fit |
| --- | --- | --- | --- | --- | --- | --- | --- | --- | --- | --- |
| −3.5 | 26.698 | 2.00 | 0.696 | 0.16 | 4.106 | 25.47 | −44.31 | −198.84 | −393.36 | yes |
| −2.0 | 27.113 | 0.63 | 0.373 | 0.15 | 4.073 | 25.27 | −45.20 | −200.58 | −395.96 | yes |
| −1.0 | 27.389 | 0.15 | 0.179 | 0.15 | 4.053 | 25.14 | −45.76 | −201.67 | −397.59 | yes |
| 0.0 | 27.666 | 0.00 | 0.000 | 0.14 | 4.034 | 25.02 | −46.28 | −202.70 | −399.13 | yes |
| 1.0 | 27.943 | 0.14 | −0.165 | 0.14 | 4.016 | 24.91 | −46.78 | −203.68 | −400.59 | yes |
| 2.0 | 28.219 | 0.56 | −0.317 | 0.13 | 3.998 | 24.80 | −47.28 | −204.67 | −402.07 | yes |
| 3.5 | 28.634 | 1.65 | −0.519 | 0.13 | 3.973 | 24.65 | −48.03 | −206.14 | −404.27 | yes |
| 5.0 | 29.049 | 3.23 | −0.694 | 0.12 | 3.949 | 24.50 | −48.77 | −207.59 | −406.44 | yes |
| 7.0 | 29.603 | 5.97 | −0.889 | 0.11 | 3.921 | 24.32 | −49.70 | −209.43 | −409.18 | yes |
| 9.5 | 30.294 | 10.23 | −1.076 | 0.09 | 3.891 | 24.14 | −50.70 | −211.39 | −412.11 | yes |

The static energy is fitted by a third-order Birch–Murnaghan curve, which gives the calculated pressures within 0.01 GPa, and the phonons' free energy by a parabola, which misses it at 300 K by at most 0.036 meV per atom. Their sum F is least at the equilibrium volume. There B = V·∂²F/∂V², α = (∂s/∂V)/B with s the entropy, and Cp = Cv + T·V·B·α².

| T (K) | Volume (Å³/atom) | B (GPa) | α volume (10⁻⁶/K) | The same to first order | Cp (J/(K mol of atoms)) |
| --- | --- | --- | --- | --- | --- |
| 0 | 27.7721 | 17.0 | 0.0 | 0.0 | 0.000 |
| 50 | 27.7982 | 16.8 | 36.4 | 33.9 | 10.746 |
| 75 | 27.8270 | 16.7 | 44.6 | 41.6 | 15.232 |
| 100 | 27.8593 | 16.6 | 49.5 | 46.1 | 18.169 |
| 125 | 27.8953 | 16.5 | 52.5 | 48.8 | 20.083 |
| 150 | 27.9322 | 16.4 | 54.5 | 50.5 | 21.358 |
| 200 | 28.0104 | 16.1 | 57.0 | 52.5 | 22.862 |
| 250 | 28.0922 | 15.9 | 58.6 | 53.5 | 23.672 |
| 300 | 28.1749 | 15.6 | 59.7 | 54.1 | 24.162 |
| 350 | 28.2595 | 15.4 | 60.5 | 54.5 | 24.487 |
| 400 | 28.3458 | 15.1 | 61.2 | 54.7 | 24.721 |
| 450 | 28.4330 | 14.9 | 61.8 | 54.9 | 24.898 |
| 500 | 28.5220 | 14.7 | 62.4 | 55.0 | 25.041 |
| 600 | 28.7018 | 14.2 | 63.4 | 55.2 | 25.263 |
| 700 | 28.8853 | 13.8 | 64.3 | 55.3 | 25.436 |
| 800 | 29.0732 | 13.4 | 65.1 | 55.3 | 25.583 |
| 900 | 29.2638 | 13.0 | 65.8 | 55.4 | 25.712 |
| 1000 | 29.4580 | 12.6 | 66.4 | none | 25.829 |

#### Error bars

The first-order calculation was repeated with a supercell of 644 atoms, a mesh of 6×6×6 and strains of ±1.0%. Its lowest mode is 0.17 THz. At 300 K the two runs give the following.

| Run | α along a (10⁻⁶/K) | along b | along c | α volume | γ = αBV/Cv | Static B (GPa) | Cp (J/(K mol of atoms)) | Entropy (J/(K mol of atoms)) |
| --- | --- | --- | --- | --- | --- | --- | --- | --- |
| Main | 15.24 | 23.67 | 15.98 | 54.10 | 0.65 | 17.17 | 24.13 | 40.95 |
| Repeated | 16.51 | 25.12 | 15.05 | 55.27 | 0.66 | 17.22 | 24.13 | 40.95 |

The fit over volume was repeated without an outer volume.

| Fit | B (GPa) | α volume (10⁻⁶/K) |
| --- | --- | --- |
| All volumes | 15.63 | 59.65 |
| Without the smallest | 15.63 | 59.36 |
| Without the largest | 15.53 | 60.21 |

| Value | Source | Arithmetic | Change |
| --- | --- | --- | --- |
| Volume expansion, first order (10⁻⁶/K) | supercell, mesh and strain | 55.27 − 54.10 | 1.17 |
| Volume expansion, first order (10⁻⁶/K) | the two theories | 59.65 − 54.10 | 5.55 |
| Volume expansion, quasi-harmonic over volume (10⁻⁶/K) | the two theories | 54.10 − 59.65 | −5.55 |
| Volume expansion, quasi-harmonic over volume (10⁻⁶/K) | the fit's range | 60.21 − 59.65 | 0.56 |
| Grüneisen parameter, αBV/Cv | supercell, mesh and strain | 0.66 − 0.65 | 0.01 |
| Grüneisen parameter, αBV/Cv | the two theories | 5.55 × 0.0120, which is BV/Cv in 10⁶ K | 0.07 |
| Cp (J/(K mol of atoms)) | supercell, mesh and strain | 24.13 − 24.13 | 0.00 |
| Cp (J/(K mol of atoms)) | the expansion's bar | 2 × 5.67/54.10 × 0.26, which is Cp − Cv | 0.05 |
| Vibrational entropy (J/(K mol of atoms)) | supercell, mesh and strain | 40.95 − 40.95 | 0.00 |
| Static bulk modulus (GPa) | supercell, mesh and strain | 17.22 − 17.17 | 0.05 |
| Bulk modulus, quasi-harmonic over volume (GPa) | the fit's range | 15.53 − 15.63 | −0.10 |

A value's bar is the root of the sum of the squares of its changes, and at least one in the last place that is printed.

### Ordering F1-66

The ordering (P1, 28 atoms) was taken from DFT and relaxed again in the learned potential, since phonons need a structure at rest in the forces that are used. Its volume went from 28.158 to 27.647 Å³ per atom, a change of −1.8%, and the furthest that an atom moved within the cell was 0.029 Å. The conventional cell is then a = 8.507, b = 8.961 and c = 10.914 Å, with α = 109.5°, β = 97.6° and γ = 92.3°.

The force constants come from moving each of the 28 atoms of the primitive cell by ±0.02 Å along three axes, in a supercell of 1568 atoms whose shortest repeat is 36.6 Å. On a mesh of 8×8×8 wave vectors, which avoids Γ, the frequencies reach 8.97 THz and average 4.03 THz. The lowest is 0.14 THz, so none is imaginary.

The mesh's modes are spread as follows, per atom of the crystal. Each mode is divided among the elements by their shares of its kinetic energy.

| Frequency (THz) | All | I | Br | Cu | Zn | Cr |
| --- | --- | --- | --- | --- | --- | --- |
| 0.00 to 0.30 | 0.0017 | 0.0004 | 0.0009 | 0.0001 | 0.0001 | 0.0002 |
| 0.30 to 0.60 | 0.0177 | 0.0041 | 0.0101 | 0.0010 | 0.0010 | 0.0015 |
| 0.60 to 0.90 | 0.0621 | 0.0154 | 0.0352 | 0.0033 | 0.0034 | 0.0049 |
| 0.90 to 1.20 | 0.1189 | 0.0319 | 0.0644 | 0.0051 | 0.0098 | 0.0075 |
| 1.20 to 1.49 | 0.1616 | 0.0444 | 0.0854 | 0.0068 | 0.0182 | 0.0067 |
| 1.49 to 1.79 | 0.1569 | 0.0440 | 0.0912 | 0.0057 | 0.0105 | 0.0056 |
| 1.79 to 2.09 | 0.1737 | 0.0366 | 0.1083 | 0.0105 | 0.0129 | 0.0054 |
| 2.09 to 2.39 | 0.1809 | 0.0270 | 0.1080 | 0.0253 | 0.0158 | 0.0048 |
| 2.39 to 2.69 | 0.1833 | 0.0266 | 0.1071 | 0.0330 | 0.0099 | 0.0067 |
| 2.69 to 2.99 | 0.1507 | 0.0302 | 0.1012 | 0.0075 | 0.0052 | 0.0066 |
| 2.99 to 3.29 | 0.1794 | 0.0388 | 0.1188 | 0.0068 | 0.0059 | 0.0091 |
| 3.29 to 3.59 | 0.1681 | 0.0420 | 0.1069 | 0.0045 | 0.0051 | 0.0096 |
| 3.59 to 3.89 | 0.0879 | 0.0116 | 0.0636 | 0.0021 | 0.0048 | 0.0057 |
| 3.89 to 4.18 | 0.0922 | 0.0131 | 0.0728 | 0.0004 | 0.0029 | 0.0030 |
| 4.18 to 4.48 | 0.1581 | 0.0189 | 0.1309 | 0.0008 | 0.0050 | 0.0025 |
| 4.48 to 4.78 | 0.1412 | 0.0116 | 0.1195 | 0.0005 | 0.0081 | 0.0016 |
| 4.78 to 5.08 | 0.1085 | 0.0080 | 0.0946 | 0.0007 | 0.0038 | 0.0014 |
| 5.08 to 5.38 | 0.0714 | 0.0020 | 0.0654 | 0.0002 | 0.0032 | 0.0007 |
| 5.38 to 5.68 | 0.0714 | 0.0008 | 0.0599 | 0.0002 | 0.0095 | 0.0010 |
| 5.68 to 5.98 | 0.0357 | 0.0076 | 0.0008 | 0.0265 | 0.0001 | 0.0006 |
| 5.98 to 6.28 | 0.0917 | 0.0050 | 0.0315 | 0.0234 | 0.0278 | 0.0040 |
| 6.28 to 6.58 | 0.0158 | 0.0005 | 0.0065 | 0.0006 | 0.0078 | 0.0004 |
| 6.58 to 6.87 | 0.1217 | 0.0003 | 0.0477 | 0.0389 | 0.0257 | 0.0090 |
| 6.87 to 7.17 | 0.0209 | 0.0001 | 0.0083 | 0.0041 | 0.0074 | 0.0009 |
| 7.17 to 7.47 | 0.0767 | 0.0032 | 0.0107 | 0.0016 | 0.0010 | 0.0603 |
| 7.47 to 7.77 | 0.0857 | 0.0020 | 0.0146 | 0.0021 | 0.0026 | 0.0643 |
| 7.77 to 8.07 | 0.0603 | 0.0006 | 0.0115 | 0.0005 | 0.0033 | 0.0444 |
| 8.07 to 8.37 | 0.0631 | 0.0002 | 0.0127 | 0.0013 | 0.0018 | 0.0470 |
| 8.37 to 8.67 | 0.0714 | 0.0014 | 0.0120 | 0.0003 | 0.0008 | 0.0569 |
| 8.67 to 8.97 | 0.0714 | 0.0003 | 0.0137 | 0.0004 | 0.0007 | 0.0563 |

#### Heat capacity and entropy

With x = hν/kT, a mode adds k·x²eˣ/(eˣ − 1)² to the heat capacity, k[x/(eˣ − 1) − ln(1 − e⁻ˣ)] to the entropy, and hν/2 + kT ln(1 − e⁻ˣ) to the free energy. These are averaged over the mesh, and given per atom. The mean square frequency is 21.34 THz², which corresponds to a Debye temperature of (h/k)·√(5⟨ν²⟩/3) = 286 K.

| T (K) | Free energy (meV) | Energy (meV) | Entropy (k) | Cv (k) | Cv (J/(g K)) |
| --- | --- | --- | --- | --- | --- |
| 0 | 24.99 | 24.99 | 0.0000 | 0.0000 | 0.0000 |
| 30 | 24.70 | 25.63 | 0.3592 | 0.6893 | 0.0713 |
| 40 | 24.29 | 26.36 | 0.6019 | 1.0079 | 0.1042 |
| 50 | 23.66 | 27.35 | 0.8578 | 1.2887 | 0.1332 |
| 75 | 21.12 | 30.75 | 1.4891 | 1.8252 | 0.1887 |
| 100 | 17.28 | 35.08 | 2.0658 | 2.1752 | 0.2249 |
| 125 | 12.27 | 40.03 | 2.5774 | 2.4021 | 0.2483 |
| 150 | 6.22 | 45.38 | 3.0295 | 2.5522 | 0.2639 |
| 200 | −8.53 | 56.79 | 3.7905 | 2.7267 | 0.2819 |
| 250 | −26.24 | 68.76 | 4.4098 | 2.8179 | 0.2913 |
| 300 | −46.39 | 81.02 | 4.9286 | 2.8706 | 0.2968 |
| 350 | −68.61 | 93.47 | 5.3738 | 2.9036 | 0.3002 |
| 400 | −92.62 | 106.03 | 5.7630 | 2.9255 | 0.3024 |
| 450 | −118.21 | 118.67 | 6.1085 | 2.9408 | 0.3040 |
| 500 | −145.21 | 131.36 | 6.4189 | 2.9518 | 0.3052 |
| 600 | −202.91 | 156.87 | 6.9585 | 2.9663 | 0.3067 |
| 700 | −264.90 | 182.47 | 7.4165 | 2.9752 | 0.3076 |
| 800 | −330.56 | 208.14 | 7.8142 | 2.9809 | 0.3082 |
| 900 | −399.44 | 233.84 | 8.1655 | 2.9849 | 0.3086 |
| 1000 | −471.19 | 259.58 | 8.4802 | 2.9878 | 0.3089 |

#### Stiffness

The cell was strained by ±0.6% in each of the six Voigt directions, with shears as engineering strains, and its atoms were relaxed each time. x, y and z are the Cartesian axes in which the conventional cell's unit vectors are a = (1.000, −0.007, 0.000), b = (−0.032, 0.999, −0.003), c = (−0.135, −0.336, 0.932). Stresses are in GPa, and positive in tension.

| Strain | xx | yy | zz | yz | xz | xy | Energy (meV/atom) | Largest shift (Å) |
| --- | --- | --- | --- | --- | --- | --- | --- | --- |
| +xx | 0.162 | 0.052 | 0.113 | −0.009 | −0.013 | 0.023 | 0.088 | 0.019 |
| −xx | −0.173 | −0.054 | −0.119 | 0.009 | 0.012 | −0.023 | 0.091 | 0.019 |
| +yy | 0.052 | 0.171 | 0.077 | 0.006 | −0.015 | 0.020 | 0.092 | 0.018 |
| −yy | −0.054 | −0.181 | −0.081 | −0.008 | 0.015 | −0.019 | 0.096 | 0.018 |
| +zz | 0.113 | 0.076 | 0.197 | −0.007 | −0.012 | 0.014 | 0.106 | 0.019 |
| −zz | −0.119 | −0.082 | −0.205 | 0.007 | 0.011 | −0.014 | 0.109 | 0.018 |
| +yz | −0.009 | 0.006 | −0.009 | 0.090 | 0.012 | −0.012 | 0.049 | 0.009 |
| −yz | 0.009 | −0.008 | 0.006 | −0.091 | −0.012 | 0.013 | 0.050 | 0.009 |
| +xz | −0.014 | −0.015 | −0.013 | 0.012 | 0.114 | −0.006 | 0.062 | 0.008 |
| −xz | 0.012 | 0.014 | 0.010 | −0.012 | −0.114 | 0.006 | 0.062 | 0.008 |
| +xy | 0.023 | 0.019 | 0.013 | −0.013 | −0.006 | 0.072 | 0.040 | 0.009 |
| −xy | −0.024 | −0.021 | −0.015 | 0.012 | 0.006 | −0.072 | 0.040 | 0.009 |

Each column of the stiffness is the difference between two such stresses over 0.012. So C₁₁ = (0.162 − (−0.173))/0.012 = 27.9 GPa. Making the matrix symmetric and giving it the relaxed structure's symmetry changes no entry by more than 0.1 GPa.

| C (GPa) | xx | yy | zz | yz | xz | xy |
| --- | --- | --- | --- | --- | --- | --- |
| xx | 27.9 | 8.8 | 19.3 | −1.5 | −2.1 | 3.8 |
| yy | 8.8 | 29.4 | 13.1 | 1.2 | −2.5 | 3.3 |
| zz | 19.3 | 13.1 | 33.5 | −1.2 | −2.0 | 2.3 |
| yz | −1.5 | 1.2 | −1.2 | 15.1 | 1.9 | −2.1 |
| xz | −2.1 | −2.5 | −2.0 | 1.9 | 19.0 | −1.0 |
| xy | 3.8 | 3.3 | 2.3 | −2.1 | −1.0 | 12.0 |

Its least eigenvalue is 9.1 GPa, so it resists every strain. Its inverse is the compliance S, and one over the sum of S's upper left nine entries is the static bulk modulus under even pressure, 17.2 GPa.

#### Grüneisen parameters

The force constants were calculated again in each of the twelve strained cells. A mode with eigenvector e and angular frequency ω then has γᵢ = −⟨e|∂D/∂εᵢ|e⟩/(2ω²) = −∂ln ω/∂εᵢ, where D is the dynamical matrix, and its volume parameter is the mean of γ along x, y and z. The optical modes at Γ are these. Modes within 0.005 THz share their mean. No separate long-range electric term is added to the phonons, so the splitting of longitudinal from transverse optical modes is missing at Γ and rough near it.

| Mode | THz | Mostly | γ xx | γ yy | γ zz | γ volume |
| --- | --- | --- | --- | --- | --- | --- |
| 4 | 1.12 | Br 59% | 0.81 | 2.40 | 0.09 | 1.10 |
| 5 | 1.25 | Br 49% | 0.93 | 2.88 | 0.62 | 1.48 |
| 6 | 1.32 | Br 51% | 1.70 | 0.88 | 1.96 | 1.51 |
| 7 | 1.35 | Br 50% | 1.86 | 0.87 | 1.44 | 1.39 |
| 8 | 1.37 | Br 52% | 0.15 | 1.91 | 1.04 | 1.03 |
| 9 | 1.40 | Br 46% | 0.65 | 1.05 | 1.44 | 1.05 |
| 10 | 1.48 | Br 55% | 0.68 | 1.50 | 1.18 | 1.12 |
| 11 | 1.53 | Br 60% | 0.20 | 0.97 | 1.81 | 1.00 |
| 12 | 1.62 | Br 49% | 1.14 | 1.33 | 1.14 | 1.20 |
| 13 | 1.67 | Br 51% | 1.22 | 1.01 | 1.49 | 1.24 |
| 14 | 1.72 | Br 54% | 0.94 | 0.97 | 1.39 | 1.10 |
| 15 | 1.77 | Br 70% | 1.25 | 0.89 | 1.16 | 1.10 |
| 16 | 1.82 | Br 79% | 1.04 | 1.14 | 1.32 | 1.17 |
| 17 | 1.88 | Br 58% | 1.01 | 0.83 | 1.25 | 1.03 |
| 18 | 1.93 | Br 60% | 1.09 | 1.78 | 1.32 | 1.39 |
| 19 | 2.01 | Br 65% | 1.16 | 0.97 | 1.18 | 1.10 |
| 20 | 2.09 | Br 64% | 0.32 | 1.24 | 0.90 | 0.82 |
| 21 | 2.13 | Br 76% | 0.86 | 1.09 | 0.84 | 0.93 |
| 22 | 2.27 | Br 51% | 0.18 | 0.40 | 0.38 | 0.32 |
| 23 | 2.30 | Br 52% | 0.22 | 0.76 | 0.65 | 0.54 |
| 24 | 2.37 | Br 46% | 0.13 | 1.07 | 0.25 | 0.49 |
| 25 | 2.40 | Br 57% | 0.70 | 1.36 | 0.77 | 0.94 |
| 26 | 2.47 | Br 60% | 0.44 | 0.75 | 0.41 | 0.53 |
| 27 | 2.51 | Br 53% | 0.59 | 2.18 | 0.66 | 1.14 |
| 28 | 2.53 | Br 70% | 0.53 | 0.92 | 0.72 | 0.72 |
| 29 | 2.63 | Br 61% | 0.71 | 0.42 | 1.23 | 0.79 |
| 30 | 2.70 | Br 60% | 0.46 | 0.96 | 0.72 | 0.71 |
| 31 | 2.81 | Br 64% | 0.34 | 0.79 | 0.46 | 0.53 |
| 32 | 2.88 | Br 58% | 0.74 | 0.48 | 0.53 | 0.58 |
| 33 | 2.93 | Br 82% | 0.51 | 1.37 | 0.69 | 0.86 |
| 34 | 2.96 | Br 63% | 0.40 | 0.37 | 0.34 | 0.37 |
| 35 | 3.08 | Br 87% | 0.91 | 1.29 | 0.71 | 0.97 |
| 36 | 3.14 | Br 65% | 0.51 | 0.44 | 0.60 | 0.51 |
| 37 | 3.15 | Br 75% | 0.45 | 0.76 | 0.62 | 0.61 |
| 38 | 3.20 | Br 71% | 0.55 | 0.65 | 0.68 | 0.63 |
| 39 | 3.23 | Br 52% | 0.32 | 0.73 | 0.56 | 0.54 |
| 40 | 3.30 | Br 54% | 0.37 | 0.71 | 0.50 | 0.53 |
| 41 | 3.38 | Br 56% | 0.72 | 0.42 | 1.00 | 0.71 |
| 42 | 3.44 | Br 65% | 0.53 | 0.44 | 0.53 | 0.50 |
| 43 | 3.51 | Br 69% | 0.53 | 0.41 | 0.68 | 0.54 |
| 44 | 3.57 | Br 72% | 0.51 | 0.14 | 0.47 | 0.37 |
| 45 | 3.64 | Br 78% | 0.58 | 0.33 | 0.56 | 0.49 |
| 46 | 3.87 | Br 69% | 0.31 | 0.20 | 0.59 | 0.37 |
| 47 | 4.05 | Br 69% | 0.92 | 0.49 | 0.61 | 0.67 |
| 48 | 4.18 | Br 81% | 0.29 | 0.62 | 0.34 | 0.42 |
| 49 | 4.19 | Br 82% | 0.30 | 0.63 | 0.25 | 0.39 |
| 50 | 4.26 | Br 74% | 0.81 | 0.37 | 0.88 | 0.69 |
| 51 | 4.29 | Br 80% | 0.27 | 0.45 | 0.48 | 0.40 |
| 52 | 4.39 | Br 91% | 0.44 | 0.61 | 0.40 | 0.48 |
| 53 | 4.44 | Br 86% | 0.66 | 0.32 | 0.65 | 0.54 |
| 54 | 4.51 | Br 80% | 0.54 | 0.31 | 0.81 | 0.55 |
| 55 | 4.61 | Br 84% | 0.33 | 0.28 | 0.83 | 0.48 |
| 56 | 4.65 | Br 93% | 0.58 | 0.29 | 0.68 | 0.51 |
| 57 | 4.79 | Br 81% | 0.51 | 0.12 | 0.64 | 0.42 |
| 58 | 4.81 | Br 85% | 0.51 | 0.18 | 0.65 | 0.45 |
| 59 | 5.01 | Br 92% | 0.49 | 0.42 | 0.70 | 0.54 |
| 60 | 5.05 | Br 87% | 0.61 | 0.34 | 0.52 | 0.49 |
| 61 | 5.19 | Br 91% | 0.62 | 0.37 | 0.65 | 0.55 |
| 62 | 5.35 | Br 94% | 0.44 | 0.29 | 0.57 | 0.43 |
| 63 | 5.43 | Br 79% | 0.45 | 0.63 | 0.51 | 0.53 |
| 64 | 5.49 | Br 87% | 0.38 | 0.41 | 0.42 | 0.40 |
| 65 | 5.93 | Cu 75% | 1.41 | 0.20 | 0.32 | 0.64 |
| 66 | 6.09 | Zn 46% | 0.38 | 0.03 | 1.37 | 0.60 |
| 67 | 6.19 | Cu 63% | 0.54 | 0.02 | 0.03 | 0.20 |
| 68 | 6.33 | Zn 52% | 0.11 | 0.09 | 1.06 | 0.42 |
| 69 | 6.58 | Cu 48% | −0.03 | 0.01 | 1.18 | 0.39 |
| 70 | 6.65 | Br 40% | 0.32 | 0.24 | 0.92 | 0.50 |
| 71 | 6.77 | Br 42% | 0.01 | 0.28 | 0.60 | 0.30 |
| 72 | 6.90 | Br 40% | 0.11 | 0.19 | 0.61 | 0.30 |
| 73 | 7.29 | Cr 80% | −0.19 | 0.64 | 0.06 | 0.17 |
| 74 | 7.36 | Cr 80% | 0.00 | 0.68 | −0.01 | 0.22 |
| 75 | 7.45 | Cr 75% | 0.24 | 0.37 | 0.32 | 0.31 |
| 76 | 7.56 | Cr 76% | 0.25 | 0.35 | 0.42 | 0.34 |
| 77 | 7.63 | Cr 79% | 1.40 | 0.34 | 0.77 | 0.84 |
| 78 | 7.93 | Cr 72% | 0.77 | 0.25 | 0.53 | 0.52 |
| 79 | 8.06 | Cr 75% | 0.63 | 0.48 | 0.30 | 0.47 |
| 80 | 8.19 | Cr 74% | 0.51 | 0.50 | 0.46 | 0.49 |
| 81 | 8.44 | Cr 78% | 0.46 | 0.22 | 0.90 | 0.53 |
| 82 | 8.57 | Cr 81% | 0.28 | 0.11 | 0.80 | 0.40 |
| 83 | 8.71 | Cr 79% | 0.45 | 0.14 | 0.86 | 0.48 |
| 84 | 8.84 | Cr 79% | 0.15 | 0.01 | 0.51 | 0.22 |

Over the whole mesh, with the branches numbered by frequency at each wave vector:

| Branch | Range (THz) | Mean γ | Its standard deviation | Heat capacity at 300 K (k) | Mostly |
| --- | --- | --- | --- | --- | --- |
| 1 | 0.14 to 0.92 | 1.88 | 0.45 | 0.999 | Br 57% |
| 2 | 0.17 to 0.97 | 1.92 | 0.37 | 0.999 | Br 56% |
| 3 | 0.27 to 1.04 | 2.07 | 0.41 | 0.998 | Br 56% |
| 4 | 0.89 to 1.17 | 1.76 | 0.42 | 0.998 | Br 55% |
| 5 | 0.98 to 1.23 | 1.52 | 0.45 | 0.997 | Br 53% |
| 6 | 1.05 to 1.31 | 1.42 | 0.50 | 0.997 | Br 51% |
| 7 | 1.16 to 1.34 | 1.46 | 0.36 | 0.997 | Br 51% |
| 8 | 1.25 to 1.39 | 1.33 | 0.45 | 0.996 | Br 51% |
| 9 | 1.32 to 1.45 | 1.23 | 0.34 | 0.996 | Br 55% |
| 10 | 1.39 to 1.52 | 1.19 | 0.37 | 0.996 | Br 54% |
| 11 | 1.45 to 1.57 | 1.22 | 0.33 | 0.995 | Br 58% |
| 12 | 1.53 to 1.66 | 1.34 | 0.23 | 0.995 | Br 59% |
| 13 | 1.60 to 1.73 | 1.33 | 0.23 | 0.994 | Br 54% |
| 14 | 1.66 to 1.78 | 1.08 | 0.14 | 0.994 | Br 63% |
| 15 | 1.74 to 1.83 | 1.18 | 0.16 | 0.993 | Br 59% |
| 16 | 1.80 to 1.90 | 1.13 | 0.14 | 0.993 | Br 60% |
| 17 | 1.85 to 1.98 | 1.11 | 0.13 | 0.992 | Br 63% |
| 18 | 1.90 to 2.02 | 1.11 | 0.13 | 0.992 | Br 63% |
| 19 | 1.97 to 2.09 | 0.98 | 0.16 | 0.991 | Br 65% |
| 20 | 2.02 to 2.20 | 0.85 | 0.12 | 0.991 | Br 61% |
| 21 | 2.11 to 2.24 | 0.79 | 0.13 | 0.990 | Br 62% |
| 22 | 2.18 to 2.28 | 0.73 | 0.14 | 0.989 | Br 60% |
| 23 | 2.24 to 2.33 | 0.60 | 0.12 | 0.989 | Br 59% |
| 24 | 2.28 to 2.38 | 0.69 | 0.13 | 0.988 | Br 59% |
| 25 | 2.32 to 2.43 | 0.73 | 0.15 | 0.988 | Br 60% |
| 26 | 2.38 to 2.51 | 0.77 | 0.14 | 0.987 | Br 58% |
| 27 | 2.45 to 2.57 | 0.70 | 0.13 | 0.987 | Br 58% |
| 28 | 2.52 to 2.61 | 0.68 | 0.09 | 0.986 | Br 55% |
| 29 | 2.59 to 2.68 | 0.70 | 0.06 | 0.985 | Br 58% |
| 30 | 2.65 to 2.74 | 0.73 | 0.08 | 0.985 | Br 63% |
| 31 | 2.73 to 2.87 | 0.60 | 0.06 | 0.983 | Br 64% |
| 32 | 2.81 to 2.94 | 0.65 | 0.10 | 0.983 | Br 67% |
| 33 | 2.90 to 2.98 | 0.72 | 0.07 | 0.982 | Br 71% |
| 34 | 2.95 to 3.00 | 0.69 | 0.07 | 0.981 | Br 69% |
| 35 | 2.99 to 3.12 | 0.66 | 0.10 | 0.980 | Br 72% |
| 36 | 3.05 to 3.20 | 0.62 | 0.07 | 0.979 | Br 68% |
| 37 | 3.11 to 3.24 | 0.61 | 0.07 | 0.979 | Br 65% |
| 38 | 3.19 to 3.27 | 0.57 | 0.06 | 0.978 | Br 64% |
| 39 | 3.22 to 3.32 | 0.58 | 0.06 | 0.978 | Br 63% |
| 40 | 3.27 to 3.37 | 0.56 | 0.07 | 0.977 | Br 60% |
| 41 | 3.33 to 3.44 | 0.57 | 0.05 | 0.976 | Br 61% |
| 42 | 3.40 to 3.49 | 0.55 | 0.04 | 0.975 | Br 65% |
| 43 | 3.48 to 3.54 | 0.49 | 0.05 | 0.974 | Br 66% |
| 44 | 3.55 to 3.63 | 0.42 | 0.05 | 0.973 | Br 65% |
| 45 | 3.64 to 3.71 | 0.50 | 0.03 | 0.972 | Br 75% |
| 46 | 3.80 to 3.88 | 0.31 | 0.03 | 0.969 | Br 73% |
| 47 | 3.99 to 4.05 | 0.66 | 0.03 | 0.966 | Br 73% |
| 48 | 4.13 to 4.18 | 0.39 | 0.02 | 0.964 | Br 83% |
| 49 | 4.16 to 4.20 | 0.38 | 0.01 | 0.964 | Br 82% |
| 50 | 4.24 to 4.29 | 0.46 | 0.06 | 0.962 | Br 77% |
| 51 | 4.29 to 4.36 | 0.56 | 0.05 | 0.961 | Br 83% |
| 52 | 4.35 to 4.42 | 0.55 | 0.06 | 0.960 | Br 87% |
| 53 | 4.41 to 4.46 | 0.54 | 0.03 | 0.959 | Br 84% |
| 54 | 4.48 to 4.52 | 0.50 | 0.04 | 0.958 | Br 80% |
| 55 | 4.55 to 4.61 | 0.45 | 0.03 | 0.956 | Br 84% |
| 56 | 4.63 to 4.65 | 0.48 | 0.02 | 0.955 | Br 90% |
| 57 | 4.71 to 4.79 | 0.40 | 0.03 | 0.953 | Br 83% |
| 58 | 4.79 to 4.84 | 0.42 | 0.01 | 0.952 | Br 84% |
| 59 | 4.99 to 5.04 | 0.60 | 0.03 | 0.948 | Br 89% |
| 60 | 5.05 to 5.08 | 0.45 | 0.03 | 0.947 | Br 89% |
| 61 | 5.16 to 5.19 | 0.56 | 0.01 | 0.945 | Br 91% |
| 62 | 5.32 to 5.35 | 0.42 | 0.01 | 0.942 | Br 92% |
| 63 | 5.41 to 5.47 | 0.51 | 0.02 | 0.939 | Br 82% |
| 64 | 5.49 to 5.53 | 0.44 | 0.02 | 0.938 | Br 86% |
| 65 | 5.93 to 5.95 | 0.64 | 0.01 | 0.928 | Cu 74% |
| 66 | 6.07 to 6.18 | 0.57 | 0.05 | 0.924 | Zn 45% |
| 67 | 6.19 to 6.24 | 0.25 | 0.07 | 0.922 | Cu 52% |
| 68 | 6.21 to 6.33 | 0.39 | 0.04 | 0.920 | Zn 44% |
| 69 | 6.58 to 6.62 | 0.40 | 0.01 | 0.912 | Cu 52% |
| 70 | 6.65 to 6.71 | 0.46 | 0.04 | 0.910 | Br 40% |
| 71 | 6.75 to 6.86 | 0.29 | 0.06 | 0.907 | Br 41% |
| 72 | 6.82 to 6.95 | 0.31 | 0.04 | 0.905 | Br 40% |
| 73 | 7.28 to 7.32 | 0.24 | 0.04 | 0.894 | Cr 79% |
| 74 | 7.34 to 7.41 | 0.26 | 0.02 | 0.892 | Cr 79% |
| 75 | 7.46 to 7.61 | 0.31 | 0.03 | 0.887 | Cr 73% |
| 76 | 7.56 to 7.72 | 0.46 | 0.14 | 0.884 | Cr 75% |
| 77 | 7.64 to 7.89 | 0.60 | 0.18 | 0.881 | Cr 76% |
| 78 | 7.93 to 8.08 | 0.50 | 0.02 | 0.874 | Cr 73% |
| 79 | 8.05 to 8.19 | 0.48 | 0.01 | 0.871 | Cr 75% |
| 80 | 8.18 to 8.34 | 0.49 | 0.01 | 0.867 | Cr 75% |
| 81 | 8.44 to 8.52 | 0.51 | 0.01 | 0.860 | Cr 79% |
| 82 | 8.57 to 8.66 | 0.42 | 0.02 | 0.856 | Cr 80% |
| 83 | 8.71 to 8.78 | 0.44 | 0.02 | 0.852 | Cr 79% |
| 84 | 8.84 to 8.97 | 0.27 | 0.02 | 0.847 | Cr 79% |

#### Expansion to first order

Warming at a fixed cell builds up a thermal pressure, positive in compression, whose slope with temperature is Σ c·γᵢ/V over the modes, where c is a mode's heat capacity. Letting the cell yield turns that into α = S·Σ c·γ/V. At 300 K, Cv = 2.8706 k per atom and V = 27.647 Å³ per atom, so Cv/V = 1.4335 MPa/K.

| Direction | γ, weighted by heat capacity | Thermal pressure's slope (MPa/K) | α (10⁻⁶/K) |
| --- | --- | --- | --- |
| xx | 0.652 | 0.934 | 17.25 |
| yy | 0.755 | 1.082 | 27.46 |
| zz | 0.784 | 1.123 | 13.95 |
| yz | −0.005 | −0.007 | −2.19 |
| xz | −0.027 | −0.039 | 4.37 |
| xy | 0.015 | 0.022 | −13.97 |

The first three add up to a volume coefficient of 58.7×10⁻⁶/K, and the shears are engineering strains. The tensor's principal values are 12.3, 15.2, 31.2×10⁻⁶/K. Zero-point motion alone swells the static cell by 0.41% in volume. The heat capacity at constant pressure adds T·V·α·C·α, which is 0.0367 k per atom at 300 K.

| T (K) | γ = αBV/Cv | α along a (10⁻⁶/K) | along b | along c | α volume | Volume over the static one (%) | Cp (J/(K mol of atoms)) |
| --- | --- | --- | --- | --- | --- | --- | --- |
| 30 | 1.240 | 9.05 | 14.43 | 2.70 | 24.79 | 0.437 | 5.737 |
| 40 | 1.089 | 10.98 | 18.21 | 4.27 | 31.85 | 0.466 | 8.392 |
| 50 | 0.993 | 12.39 | 20.75 | 5.70 | 37.11 | 0.500 | 10.735 |
| 75 | 0.860 | 14.51 | 24.17 | 8.67 | 45.52 | 0.605 | 15.221 |
| 100 | 0.796 | 15.60 | 25.72 | 10.75 | 50.25 | 0.725 | 18.160 |
| 125 | 0.762 | 16.22 | 26.54 | 12.14 | 53.11 | 0.854 | 20.076 |
| 150 | 0.742 | 16.60 | 27.02 | 13.06 | 54.93 | 0.989 | 21.354 |
| 200 | 0.721 | 17.02 | 27.53 | 14.15 | 57.00 | 1.270 | 22.862 |
| 250 | 0.710 | 17.23 | 27.77 | 14.71 | 58.06 | 1.558 | 23.678 |
| 300 | 0.705 | 17.35 | 27.91 | 15.04 | 58.66 | 1.850 | 24.172 |
| 350 | 0.701 | 17.42 | 27.99 | 15.25 | 59.04 | 2.144 | 24.502 |
| 400 | 0.699 | 17.47 | 28.05 | 15.39 | 59.29 | 2.440 | 24.740 |
| 450 | 0.697 | 17.50 | 28.09 | 15.48 | 59.46 | 2.737 | 24.921 |
| 500 | 0.696 | 17.53 | 28.11 | 15.55 | 59.59 | 3.034 | 25.068 |
| 600 | 0.694 | 17.56 | 28.15 | 15.64 | 59.76 | 3.631 | 25.297 |
| 700 | 0.694 | 17.58 | 28.17 | 15.70 | 59.86 | 4.229 | 25.479 |
| 800 | 0.693 | 17.59 | 28.18 | 15.74 | 59.92 | 4.828 | 25.635 |
| 900 | 0.693 | 17.60 | 28.19 | 15.76 | 59.97 | 5.428 | 25.776 |

Under 30 K the mesh is too coarse for the few modes that count. By 1000 K the strain from warming has passed 1.7% in the mean or 3% in one direction, and a theory of first order gives no value.

#### The quasi-harmonic approximation over volume

At each of these volumes the cell's shape and the atoms were relaxed in the static potential, and the phonons were calculated again. Energies are in meV per atom, the static one being measured from the static minimum.

| Change (%) | Volume (Å³/atom) | Static energy | Static pressure (GPa) | Lowest mode (THz) | Mean (THz) | Phonons' free energy at 0 K | 300 K | 600 K | 900 K | In the fit |
| --- | --- | --- | --- | --- | --- | --- | --- | --- | --- | --- |
| −3.5 | 26.679 | 2.01 | 0.699 | 0.16 | 4.102 | 25.45 | −44.37 | −198.94 | −393.51 | yes |
| −2.0 | 27.094 | 0.63 | 0.375 | 0.15 | 4.069 | 25.24 | −45.26 | −200.69 | −396.12 | yes |
| −1.0 | 27.370 | 0.15 | 0.180 | 0.15 | 4.048 | 25.11 | −45.83 | −201.82 | −397.80 | yes |
| 0.0 | 27.647 | 0.00 | 0.000 | 0.14 | 4.028 | 24.99 | −46.39 | −202.91 | −399.44 | yes |
| 1.0 | 27.923 | 0.14 | −0.165 | 0.14 | 4.009 | 24.87 | −46.93 | −203.98 | −401.04 | yes |
| 2.0 | 28.200 | 0.56 | −0.317 | 0.13 | 3.991 | 24.76 | −47.45 | −205.00 | −402.57 | yes |
| 3.5 | 28.614 | 1.65 | −0.519 | 0.12 | 3.966 | 24.60 | −48.21 | −206.49 | −404.80 | yes |
| 5.0 | 29.029 | 3.23 | −0.696 | 0.12 | 3.945 | 24.47 | −48.86 | −207.76 | −406.68 | yes |
| 7.0 | 29.582 | 5.99 | −0.896 | 0.11 | 3.915 | 24.29 | −49.84 | −209.70 | −409.59 | yes |
| 9.5 | 30.273 | 10.28 | −1.085 | 0.09 | 3.887 | 24.12 | −50.79 | −211.57 | −412.38 | yes |

The static energy is fitted by a third-order Birch–Murnaghan curve, which gives the calculated pressures within 0.01 GPa, and the phonons' free energy by a parabola, which misses it at 300 K by at most 0.055 meV per atom. Their sum F is least at the equilibrium volume. There B = V·∂²F/∂V², α = (∂s/∂V)/B with s the entropy, and Cp = Cv + T·V·B·α².

| T (K) | Volume (Å³/atom) | B (GPa) | α volume (10⁻⁶/K) | The same to first order | Cp (J/(K mol of atoms)) |
| --- | --- | --- | --- | --- | --- |
| 0 | 27.7565 | 17.1 | 0.0 | 0.0 | 0.000 |
| 50 | 27.7834 | 16.9 | 37.2 | 37.1 | 10.766 |
| 75 | 27.8122 | 16.8 | 45.7 | 45.5 | 15.251 |
| 100 | 27.8454 | 16.7 | 50.5 | 50.2 | 18.186 |
| 125 | 27.8822 | 16.6 | 53.5 | 53.1 | 20.099 |
| 150 | 27.9200 | 16.5 | 55.4 | 54.9 | 21.373 |
| 200 | 27.9991 | 16.3 | 57.7 | 57.0 | 22.874 |
| 250 | 28.0808 | 16.1 | 58.9 | 58.1 | 23.682 |
| 300 | 28.1644 | 15.9 | 59.7 | 58.7 | 24.170 |
| 350 | 28.2488 | 15.7 | 60.2 | 59.0 | 24.493 |
| 400 | 28.3342 | 15.5 | 60.5 | 59.3 | 24.723 |
| 450 | 28.4205 | 15.3 | 60.8 | 59.5 | 24.896 |
| 500 | 28.5067 | 15.1 | 60.9 | 59.6 | 25.034 |
| 600 | 28.6819 | 14.8 | 61.1 | 59.8 | 25.243 |
| 700 | 28.8571 | 14.5 | 61.1 | 59.9 | 25.400 |
| 800 | 29.0341 | 14.2 | 60.9 | 59.9 | 25.526 |
| 900 | 29.2103 | 13.9 | 60.5 | 60.0 | 25.631 |
| 1000 | 29.3873 | 13.7 | 60.0 | none | 25.719 |

#### Error bars

The first-order calculation was repeated with a supercell of 644 atoms, a mesh of 6×6×6 and strains of ±1.0%. Its lowest mode is 0.17 THz. At 300 K the two runs give the following.

| Run | α along a (10⁻⁶/K) | along b | along c | α volume | γ = αBV/Cv | Static B (GPa) | Cp (J/(K mol of atoms)) | Entropy (J/(K mol of atoms)) |
| --- | --- | --- | --- | --- | --- | --- | --- | --- |
| Main | 17.35 | 27.91 | 15.04 | 58.66 | 0.70 | 17.22 | 24.17 | 40.98 |
| Repeated | 16.95 | 28.26 | 15.29 | 58.89 | 0.71 | 17.26 | 24.18 | 40.98 |

The fit over volume was repeated without an outer volume.

| Fit | B (GPa) | α volume (10⁻⁶/K) |
| --- | --- | --- |
| All volumes | 15.90 | 59.65 |
| Without the smallest | 15.93 | 59.56 |
| Without the largest | 15.84 | 60.04 |

| Value | Source | Arithmetic | Change |
| --- | --- | --- | --- |
| Volume expansion, first order (10⁻⁶/K) | supercell, mesh and strain | 58.89 − 58.66 | 0.23 |
| Volume expansion, first order (10⁻⁶/K) | the two theories | 59.65 − 58.66 | 0.99 |
| Volume expansion, quasi-harmonic over volume (10⁻⁶/K) | the two theories | 58.66 − 59.65 | −0.99 |
| Volume expansion, quasi-harmonic over volume (10⁻⁶/K) | the fit's range | 60.04 − 59.65 | 0.39 |
| Grüneisen parameter, αBV/Cv | supercell, mesh and strain | 0.71 − 0.70 | 0.01 |
| Grüneisen parameter, αBV/Cv | the two theories | 0.99 × 0.0120, which is BV/Cv in 10⁶ K | 0.01 |
| Cp (J/(K mol of atoms)) | supercell, mesh and strain | 24.18 − 24.17 | 0.01 |
| Cp (J/(K mol of atoms)) | the expansion's bar | 2 × 1.02/58.66 × 0.30, which is Cp − Cv | 0.01 |
| Vibrational entropy (J/(K mol of atoms)) | supercell, mesh and strain | 40.98 − 40.98 | 0.00 |
| Static bulk modulus (GPa) | supercell, mesh and strain | 17.26 − 17.22 | 0.04 |
| Bulk modulus, quasi-harmonic over volume (GPa) | the fit's range | 15.84 − 15.90 | −0.06 |

A value's bar is the root of the sum of the squares of its changes, and at least one in the last place that is printed.

### The polymorph's values

| At 300 K | Value | Error bar | The bar covers | Spread among orderings |
| --- | --- | --- | --- | --- |
| Volume expansion, first order (10⁻⁶/K) | 54.7 | ±5.2 | supercell, mesh and strain; the two theories | 1.5 |
| Volume expansion, quasi-harmonic over volume (10⁻⁶/K) | 59.8 | ±5.2 | the two theories; the fit's range | 0.2 |
| Grüneisen parameter, αBV/Cv | 0.63 | ±0.06 | supercell, mesh and strain; the two theories | 0.03 |
| Cp (J/(K mol of atoms)) | 24.13 | ±0.05 | supercell, mesh and strain; the expansion's bar | 0.02 |
| Vibrational entropy (J/(K mol of atoms)) | 41.07 | ±0.01 | supercell, mesh and strain | 0.10 |
| Static bulk modulus (GPa) | 16.5 | ±0.1 | supercell, mesh and strain | 0.7 |
| Bulk modulus, quasi-harmonic over volume (GPa) | 15.0 | ±0.2 | the fit's range | 0.6 |
| Cp (J/(g K)) | 0.300 | ±0.001 | supercell, mesh and strain; the expansion's bar | 0.000 |
| Debye temperature of the hot limit, from the mean square frequency (K) | 286 | not calculated | nothing | 0 |

The linear expansion of ordering F1-205 at 300 K, to first order and in 10⁻⁶/K, is:

| Run | Along a | Along b | Along c | Least principal value | Middle | Greatest |
| --- | --- | --- | --- | --- | --- | --- |
| Main | 20.2 | 24.1 | 6.9 | 4.7 | 17.1 | 32.4 |
| Repeated with other settings | 22.0 | 23.6 | 6.8 | 5.3 | 17.2 | 32.8 |

As a test, six supercells were drawn from the harmonic phonons' own distribution of displacements, with zero-point motion. This is the rms force that the harmonic constants miss in them, as a share of the whole, at the first of 100, 300 and 600 K where it passes 40%. The test's supercell is smaller than the phonons', and has harmonic constants of its own. A large share need not shift an element's mean frequency much.

| T (K) | All atoms of ordering F1-205 | I | Br | Cu | Cr | Zn |
| --- | --- | --- | --- | --- | --- | --- |
| 600 | 36% | 31% | 35% | 52% | 31% | 43% |

| T (K) | All atoms of ordering F1-21 | Br | I | Cu | Zn | Cr |
| --- | --- | --- | --- | --- | --- | --- |
| 600 | 35% | 34% | 29% | 48% | 40% | 33% |

| T (K) | All atoms of ordering F1-66 | I | Br | Cu | Zn | Cr |
| --- | --- | --- | --- | --- | --- | --- |
| 600 | 36% | 42% | 33% | 49% | 41% | 31% |

Each error bar is the weighted mean of the orderings' own. No bar covers anharmonicity beyond the quasi-harmonic level or the functional's error. The potential has no spins, so magnetic order, its heat capacity and its coupling to the lattice are left out. For Cu in ordering F1-205 52% of the rms force isn't harmonic at 600 K, so that element's motion is rough from there. For Cu in ordering F1-21 48% of the rms force isn't harmonic at 600 K, so that element's motion is rough from there. For Cu in ordering F1-66 49% of the rms force isn't harmonic at 600 K, so that element's motion is rough from there. No separate long-range electric term is added to the phonons, so the splitting of longitudinal from transverse optical modes is missing at Γ and rough near it. Values above room temperature assume that the phase survives.

## Thermal conductivity of the lattice of polymorph F1

The phonons here are calculated in the learned interatomic potential that was used for the structure search.

Phonons carry heat in two ways. Each mode travels as a particle until it is scattered, which gives κ = Σ c·v·v·τ/V from its heat capacity c, group velocity v and lifetime τ. Where branches lie closer together than their widths, heat also passes between them like a wave. That second part, the coherence, comes from the terms of the Green–Kubo formula that join two different branches at one wave vector, each weighted by a Lorentzian of their difference in frequency with the sum of their widths. It is negligible in simple crystals, but its share grows with temperature, and it can dominate in large or soft cells. Both need the modes' widths, and so the cubic part of the energy.

Polymorph F1 is an ensemble of orderings. The values are for ordering F1-205 (P1, 28 atoms), ordering F1-21 (P1, 28 atoms) and ordering F1-66 (P1, 28 atoms), which stand for 52%, 31% and 12% of its weight at 300 K, each for itself and for any uncalculated orderings that are assigned to it. Its values are their averages with those weights, scaled to add up to one, at every temperature, and a spread is their weighted standard deviation. Each is a periodic ordering, so disorder within a crystal isn't included.

### Ordering F1-205

The structure (28 atoms in the primitive cell) is at rest in the potential, and its harmonic constants come from a supercell of 1568 atoms.

#### How anharmonic it is

Six supercells were drawn at each temperature from the harmonic phonons' own distribution of displacements, with zero-point motion and without modes under 0.3 THz. The measure is the rms of the force that the harmonic constants miss, over the rms of the whole force. The test's supercell is smaller than the phonons', and has harmonic constants of its own. Perturbation theory is taken here to be rough where that passes 0.4.

| T (K) | All atoms | I | Br | Cu | Cr | Zn |
| --- | --- | --- | --- | --- | --- | --- |
| 100 | 0.177 | 0.188 | 0.176 | 0.209 | 0.150 | 0.221 |
| 300 | 0.257 | 0.246 | 0.247 | 0.300 | 0.225 | 0.344 |
| 600 | 0.358 | 0.313 | 0.351 | 0.521 | 0.311 | 0.430 |

#### Third-order force constants

Each atom of the primitive cell was moved by ±0.03 Å along each axis, together with each atom within 6.71 Å of it, in a supercell of 140 atoms. That took 49,176 supercells. From the force F on a third atom, Φ = −[F(+,+) − F(+,−) − F(−,+) + F(−,−)]/(4h²), where h is the step. The constants were kept for the 32,974 ordered sets of three atoms, the first in the primitive cell, that all lie within that range of one another. They should not depend on the order of the three, and averaging over the orders changed them by 1.10%. They should also sum to zero over any one atom, since moving the whole crystal costs nothing. The cut-off breaks that rule slightly, and restoring it changed them by 0.72%.

#### Widths

A mode decays into two others, or merges with one, at a rate given by the golden rule, and its width is that rate over 2π. The sum runs over a mesh of 180 wave vectors, of which 92 are distinct, with tetrahedra for the conservation of energy. Natural isotopes add a width that doesn't depend on temperature. Widths here are full widths in THz, and a lifetime is τ = 1/(2π × width). These are the optical modes at Γ. The rule fails for a mode that is wider than its frequency, and overstates the isotopes' width in a flat branch. No separate long-range electric term is added to the phonons, so the splitting of longitudinal from transverse optical modes is missing at Γ and rough near it.

| Mode | THz | Width at 100 K | 300 K | 600 K | From isotopes | Lifetime at 300 K (ps) |
| --- | --- | --- | --- | --- | --- | --- |
| 4 | 1.17 | 0.0066 | 0.0222 | 0.0449 | 0.0001 | 7.14 |
| 5 | 1.27 | 0.0056 | 0.0186 | 0.0377 | 0.0001 | 8.48 |
| 6 | 1.33 | 0.0065 | 0.0211 | 0.0426 | 0.0002 | 7.47 |
| 7 | 1.34 | 0.0054 | 0.0177 | 0.0358 | 0.0002 | 8.88 |
| 8 | 1.36 | 0.0069 | 0.0230 | 0.0465 | 0.0001 | 6.89 |
| 9 | 1.45 | 0.0060 | 0.0202 | 0.0408 | 0.0002 | 7.80 |
| 10 | 1.46 | 0.0063 | 0.0207 | 0.0419 | 0.0002 | 7.60 |
| 11 | 1.51 | 0.0081 | 0.0277 | 0.0562 | 0.0003 | 5.69 |
| 12 | 1.55 | 0.0074 | 0.0246 | 0.0498 | 0.0001 | 6.43 |
| 13 | 1.58 | 0.0082 | 0.0282 | 0.0573 | 0.0007 | 5.49 |
| 14 | 1.64 | 0.0089 | 0.0299 | 0.0606 | 0.0007 | 5.20 |
| 15 | 1.69 | 0.0085 | 0.0305 | 0.0622 | 0.0002 | 5.19 |
| 16 | 1.77 | 0.0080 | 0.0264 | 0.0532 | 0.0006 | 5.90 |
| 17 | 1.81 | 0.0091 | 0.0296 | 0.0597 | 0.0001 | 5.35 |
| 18 | 1.89 | 0.0071 | 0.0231 | 0.0467 | 0.0003 | 6.80 |
| 19 | 1.92 | 0.0083 | 0.0278 | 0.0562 | 0.0002 | 5.69 |
| 20 | 2.00 | 0.0092 | 0.0303 | 0.0612 | 0.0007 | 5.13 |
| 21 | 2.03 | 0.0074 | 0.0248 | 0.0502 | 0.0005 | 6.28 |
| 22 | 2.16 | 0.0095 | 0.0314 | 0.0634 | 0.0001 | 5.06 |
| 23 | 2.21 | 0.0109 | 0.0355 | 0.0716 | 0.0005 | 4.43 |
| 24 | 2.27 | 0.0123 | 0.0405 | 0.0817 | 0.0007 | 3.86 |
| 25 | 2.37 | 0.0110 | 0.0362 | 0.0732 | 0.0003 | 4.35 |
| 26 | 2.46 | 0.0130 | 0.0424 | 0.0857 | 0.0007 | 3.69 |
| 27 | 2.52 | 0.0099 | 0.0314 | 0.0633 | 0.0032 | 4.59 |
| 28 | 2.55 | 0.0127 | 0.0420 | 0.0849 | 0.0006 | 3.74 |
| 29 | 2.59 | 0.0127 | 0.0404 | 0.0814 | 0.0034 | 3.63 |
| 30 | 2.69 | 0.0131 | 0.0427 | 0.0861 | 0.0014 | 3.61 |
| 31 | 2.76 | 0.0137 | 0.0440 | 0.0886 | 0.0011 | 3.53 |
| 32 | 2.83 | 0.0145 | 0.0460 | 0.0925 | 0.0017 | 3.34 |
| 33 | 2.89 | 0.0133 | 0.0425 | 0.0857 | 0.0017 | 3.60 |
| 34 | 2.93 | 0.0130 | 0.0428 | 0.0867 | 0.0006 | 3.66 |
| 35 | 2.99 | 0.0157 | 0.0495 | 0.0996 | 0.0021 | 3.08 |
| 36 | 3.07 | 0.0190 | 0.0595 | 0.1197 | 0.0018 | 2.59 |
| 37 | 3.13 | 0.0177 | 0.0566 | 0.1141 | 0.0012 | 2.75 |
| 38 | 3.17 | 0.0179 | 0.0567 | 0.1141 | 0.0004 | 2.79 |
| 39 | 3.26 | 0.0139 | 0.0443 | 0.0894 | 0.0017 | 3.45 |
| 40 | 3.33 | 0.0239 | 0.0795 | 0.1609 | 0.0006 | 1.99 |
| 41 | 3.34 | 0.0169 | 0.0522 | 0.1048 | 0.0012 | 2.98 |
| 42 | 3.48 | 0.0155 | 0.0473 | 0.0949 | 0.0022 | 3.21 |
| 43 | 3.49 | 0.0184 | 0.0598 | 0.1208 | 0.0011 | 2.61 |
| 44 | 3.57 | 0.0163 | 0.0526 | 0.1062 | 0.0013 | 2.95 |
| 45 | 3.78 | 0.0165 | 0.0523 | 0.1053 | 0.0000 | 3.04 |
| 46 | 3.93 | 0.0164 | 0.0531 | 0.1072 | 0.0000 | 3.00 |
| 47 | 4.03 | 0.0176 | 0.0562 | 0.1134 | 0.0003 | 2.82 |
| 48 | 4.15 | 0.0186 | 0.0575 | 0.1156 | 0.0056 | 2.52 |
| 49 | 4.24 | 0.0223 | 0.0733 | 0.1483 | 0.0043 | 2.05 |
| 50 | 4.29 | 0.0190 | 0.0608 | 0.1227 | 0.0066 | 2.36 |
| 51 | 4.32 | 0.0260 | 0.0832 | 0.1679 | 0.0050 | 1.80 |
| 52 | 4.35 | 0.0262 | 0.0849 | 0.1715 | 0.0000 | 1.87 |
| 53 | 4.46 | 0.0172 | 0.0546 | 0.1101 | 0.0140 | 2.32 |
| 54 | 4.53 | 0.0248 | 0.0783 | 0.1577 | 0.0067 | 1.87 |
| 55 | 4.67 | 0.0189 | 0.0570 | 0.1141 | 0.0188 | 2.10 |
| 56 | 4.74 | 0.0428 | 0.1377 | 0.2778 | 0.0286 | 0.957 |
| 57 | 4.79 | 0.0449 | 0.1343 | 0.2689 | 0.0218 | 1.02 |
| 58 | 4.95 | 0.0420 | 0.1312 | 0.2638 | 0.0000 | 1.21 |
| 59 | 5.05 | 0.0198 | 0.0612 | 0.1230 | 0.0032 | 2.47 |
| 60 | 5.18 | 0.0183 | 0.0544 | 0.1089 | 0.2071 | 0.609 |
| 61 | 5.22 | 0.0252 | 0.0770 | 0.1546 | 0.0294 | 1.49 |
| 62 | 5.29 | 0.0210 | 0.0633 | 0.1269 | 0.0608 | 1.28 |
| 63 | 5.48 | 0.0364 | 0.1116 | 0.2240 | 0.0298 | 1.13 |
| 64 | 5.54 | 0.0410 | 0.1204 | 0.2406 | 0.0000 | 1.32 |
| 65 | 5.70 | 0.0385 | 0.1165 | 0.2335 | 0.0736 | 0.837 |
| 66 | 6.01 | 0.0245 | 0.0687 | 0.1367 | 0.2477 | 0.503 |
| 67 | 6.33 | 0.0571 | 0.1594 | 0.3165 | 0.0150 | 0.912 |
| 68 | 6.38 | 0.0401 | 0.1118 | 0.2221 | 0.0004 | 1.42 |
| 69 | 6.60 | 0.0527 | 0.1415 | 0.2798 | 0.1212 | 0.606 |
| 70 | 6.67 | 0.0760 | 0.2035 | 0.4021 | 0.0672 | 0.588 |
| 71 | 6.89 | 0.0298 | 0.0805 | 0.1594 | 0.2470 | 0.486 |
| 72 | 7.15 | 0.0350 | 0.0921 | 0.1817 | 0.0691 | 0.987 |
| 73 | 7.17 | 0.0507 | 0.1336 | 0.2636 | 0.0349 | 0.945 |
| 74 | 7.31 | 0.0906 | 0.2352 | 0.4631 | 0.1977 | 0.368 |
| 75 | 7.48 | 0.0437 | 0.1149 | 0.2266 | 0.0734 | 0.845 |
| 76 | 7.63 | 0.0432 | 0.1098 | 0.2157 | 0.0000 | 1.45 |
| 77 | 7.70 | 0.0237 | 0.0621 | 0.1225 | 0.0430 | 1.51 |
| 78 | 7.80 | 0.0214 | 0.0563 | 0.1111 | 0.0025 | 2.71 |
| 79 | 7.86 | 0.0261 | 0.0670 | 0.1319 | 0.0095 | 2.08 |
| 80 | 7.89 | 0.0272 | 0.0700 | 0.1377 | 0.0054 | 2.11 |
| 81 | 8.51 | 0.0189 | 0.0469 | 0.0918 | 0.0000 | 3.39 |
| 82 | 8.66 | 0.0158 | 0.0395 | 0.0774 | 0.0255 | 2.45 |
| 83 | 8.73 | 0.0232 | 0.0571 | 0.1115 | 0.0000 | 2.79 |
| 84 | 8.93 | 0.0225 | 0.0554 | 0.1084 | 0.0000 | 2.87 |

Over the whole mesh at 300 K, with the branches numbered by frequency and the means weighted by heat capacity:

| Branch | Mean THz | Heat capacity (kJ/(m³ K)) | Mean speed (km/s) | Mean width (THz) | Particle conductivity (mW/(m K)) |
| --- | --- | --- | --- | --- | --- |
| 1 | 0.62 | 17.5 | 0.979 | 0.0094 | 163.1 |
| 2 | 0.73 | 17.5 | 1.004 | 0.0104 | 175.6 |
| 3 | 0.88 | 17.5 | 0.892 | 0.0135 | 129.0 |
| 4 | 1.01 | 17.6 | 0.579 | 0.0159 | 26.3 |
| 5 | 1.10 | 17.6 | 0.528 | 0.0165 | 20.5 |
| 6 | 1.18 | 17.6 | 0.452 | 0.0176 | 13.6 |
| 7 | 1.25 | 17.6 | 0.324 | 0.0199 | 6.2 |
| 8 | 1.32 | 17.6 | 0.308 | 0.0206 | 5.5 |
| 9 | 1.38 | 17.6 | 0.261 | 0.0224 | 3.8 |
| 10 | 1.45 | 17.6 | 0.275 | 0.0226 | 4.0 |
| 11 | 1.51 | 17.6 | 0.252 | 0.0242 | 3.0 |
| 12 | 1.57 | 17.6 | 0.211 | 0.0278 | 2.2 |
| 13 | 1.62 | 17.5 | 0.208 | 0.0291 | 1.8 |
| 14 | 1.66 | 17.5 | 0.199 | 0.0276 | 1.8 |
| 15 | 1.71 | 17.5 | 0.245 | 0.0286 | 2.4 |
| 16 | 1.78 | 17.5 | 0.217 | 0.0274 | 2.0 |
| 17 | 1.84 | 17.5 | 0.267 | 0.0285 | 2.8 |
| 18 | 1.90 | 17.5 | 0.260 | 0.0284 | 2.7 |
| 19 | 1.96 | 17.5 | 0.236 | 0.0281 | 2.3 |
| 20 | 2.01 | 17.5 | 0.260 | 0.0303 | 2.7 |
| 21 | 2.08 | 17.5 | 0.235 | 0.0300 | 2.1 |
| 22 | 2.13 | 17.5 | 0.197 | 0.0310 | 1.4 |
| 23 | 2.19 | 17.5 | 0.208 | 0.0321 | 1.7 |
| 24 | 2.28 | 17.5 | 0.229 | 0.0381 | 1.8 |
| 25 | 2.35 | 17.4 | 0.217 | 0.0378 | 1.5 |
| 26 | 2.41 | 17.4 | 0.194 | 0.0381 | 1.2 |
| 27 | 2.47 | 17.4 | 0.215 | 0.0372 | 1.4 |
| 28 | 2.53 | 17.4 | 0.190 | 0.0422 | 1.0 |
| 29 | 2.59 | 17.4 | 0.147 | 0.0453 | 0.5 |
| 30 | 2.67 | 17.4 | 0.195 | 0.0440 | 0.9 |
| 31 | 2.75 | 17.4 | 0.180 | 0.0425 | 0.8 |
| 32 | 2.82 | 17.4 | 0.167 | 0.0442 | 0.7 |
| 33 | 2.88 | 17.3 | 0.184 | 0.0496 | 0.8 |
| 34 | 2.94 | 17.3 | 0.149 | 0.0517 | 0.5 |
| 35 | 2.99 | 17.3 | 0.152 | 0.0558 | 0.5 |
| 36 | 3.06 | 17.3 | 0.167 | 0.0547 | 0.7 |
| 37 | 3.14 | 17.3 | 0.183 | 0.0535 | 0.7 |
| 38 | 3.20 | 17.3 | 0.181 | 0.0550 | 0.7 |
| 39 | 3.27 | 17.3 | 0.137 | 0.0518 | 0.4 |
| 40 | 3.33 | 17.2 | 0.191 | 0.0581 | 0.7 |
| 41 | 3.39 | 17.2 | 0.200 | 0.0621 | 0.7 |
| 42 | 3.48 | 17.2 | 0.137 | 0.0608 | 0.3 |
| 43 | 3.56 | 17.2 | 0.194 | 0.0554 | 0.7 |
| 44 | 3.62 | 17.2 | 0.181 | 0.0528 | 0.7 |
| 45 | 3.72 | 17.1 | 0.129 | 0.0550 | 0.3 |
| 46 | 3.90 | 17.1 | 0.054 | 0.0842 | 0.0 |
| 47 | 4.02 | 17.1 | 0.066 | 0.0726 | 0.1 |
| 48 | 4.13 | 17.0 | 0.107 | 0.0753 | 0.2 |
| 49 | 4.21 | 17.0 | 0.118 | 0.0818 | 0.2 |
| 50 | 4.28 | 17.0 | 0.092 | 0.0764 | 0.1 |
| 51 | 4.32 | 17.0 | 0.084 | 0.0755 | 0.1 |
| 52 | 4.40 | 16.9 | 0.103 | 0.0773 | 0.1 |
| 53 | 4.44 | 16.9 | 0.067 | 0.0668 | 0.1 |
| 54 | 4.51 | 16.9 | 0.145 | 0.0824 | 0.3 |
| 55 | 4.66 | 16.9 | 0.075 | 0.0868 | 0.1 |
| 56 | 4.74 | 16.8 | 0.065 | 0.1514 | 0.0 |
| 57 | 4.78 | 16.8 | 0.068 | 0.1522 | 0.0 |
| 58 | 4.96 | 16.7 | 0.045 | 0.1561 | 0.0 |
| 59 | 5.07 | 16.7 | 0.044 | 0.0955 | 0.0 |
| 60 | 5.18 | 16.7 | 0.026 | 0.1701 | 0.0 |
| 61 | 5.22 | 16.7 | 0.039 | 0.1136 | 0.0 |
| 62 | 5.30 | 16.6 | 0.053 | 0.1152 | 0.0 |
| 63 | 5.47 | 16.6 | 0.072 | 0.1591 | 0.0 |
| 64 | 5.56 | 16.5 | 0.069 | 0.1899 | 0.0 |
| 65 | 5.71 | 16.5 | 0.092 | 0.1854 | 0.0 |
| 66 | 6.02 | 16.3 | 0.058 | 0.2629 | 0.0 |
| 67 | 6.31 | 16.2 | 0.092 | 0.2300 | 0.0 |
| 68 | 6.44 | 16.2 | 0.204 | 0.1846 | 0.2 |
| 69 | 6.60 | 16.1 | 0.122 | 0.2149 | 0.1 |
| 70 | 6.69 | 16.1 | 0.160 | 0.2115 | 0.1 |
| 71 | 6.90 | 16.0 | 0.062 | 0.2439 | 0.0 |
| 72 | 7.15 | 15.8 | 0.096 | 0.1624 | 0.1 |
| 73 | 7.22 | 15.8 | 0.104 | 0.1701 | 0.1 |
| 74 | 7.31 | 15.8 | 0.048 | 0.3904 | 0.0 |
| 75 | 7.48 | 15.7 | 0.068 | 0.1617 | 0.0 |
| 76 | 7.67 | 15.6 | 0.127 | 0.1256 | 0.1 |
| 77 | 7.73 | 15.6 | 0.162 | 0.1036 | 0.3 |
| 78 | 7.83 | 15.5 | 0.170 | 0.0846 | 0.4 |
| 79 | 7.95 | 15.5 | 0.234 | 0.0918 | 0.6 |
| 80 | 8.01 | 15.4 | 0.273 | 0.0865 | 0.9 |
| 81 | 8.53 | 15.1 | 0.044 | 0.2464 | 0.0 |
| 82 | 8.68 | 15.1 | 0.085 | 0.1427 | 0.1 |
| 83 | 8.79 | 15.0 | 0.143 | 0.1208 | 0.2 |
| 84 | 8.97 | 14.9 | 0.127 | 0.1505 | 0.1 |

The heat capacity comes to 1.42 MJ/(m³ K), and the last column to 0.599 W/(m K). The mean mode moves at 0.20 km/s and has a width of 0.084 THz, against a mean spacing between branches of 9.01/84 = 0.11 THz. Weighted by the particle conductivity, the median speed is 1.38 km/s, the median lifetime 19 ps and the median mean free path 30 nm.

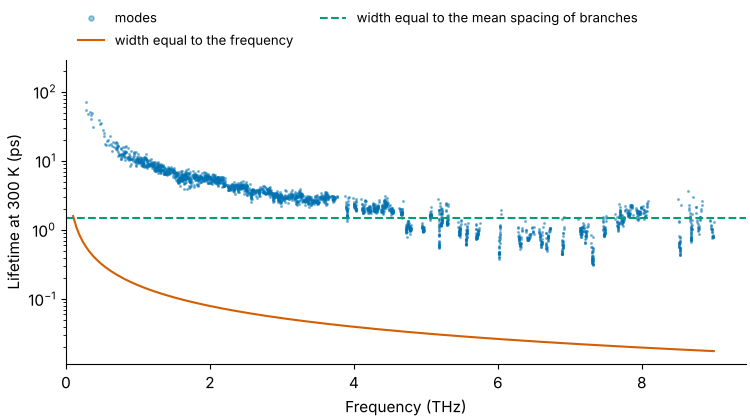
The lifetimes at 300 K of 2,500 modes of ordering F1-205, picked at random from the mesh's distinct wave vectors. Modes below the dashed line overlap their neighbours, as do some above it where branches crowd. Below the solid line a mode would hardly oscillate, and none of those drawn lies there.

#### The conductivity

Conductivities are in W/(m K). x, y and z are the Cartesian axes in which the conventional cell's unit vectors are a = (1.000, 0.000, −0.001), b = (−0.019, 1.000, −0.002), c = (−0.163, −0.338, 0.927).

| T (K) | xx | yy | zz | yz | xz | xy | Mean as particles | Mean between branches | Mean in total | Width ÷ frequency, capped at 100%, mean by heat capacity |
| --- | --- | --- | --- | --- | --- | --- | --- | --- | --- | --- |
| 50 | 3.532 | 4.419 | 5.044 | −0.023 | 0.502 | 0.517 | 4.317 | 0.014 | 4.331 | 0.2% |
| 100 | 1.577 | 1.973 | 2.244 | −0.012 | 0.225 | 0.234 | 1.891 | 0.040 | 1.931 | 0.5% |
| 150 | 1.045 | 1.309 | 1.487 | −0.008 | 0.148 | 0.157 | 1.221 | 0.059 | 1.280 | 0.8% |
| 200 | 0.798 | 1.003 | 1.137 | −0.005 | 0.113 | 0.122 | 0.905 | 0.074 | 0.979 | 1.0% |
| 300 | 0.564 | 0.712 | 0.806 | −0.003 | 0.078 | 0.090 | 0.599 | 0.095 | 0.694 | 1.6% |
| 400 | 0.452 | 0.574 | 0.649 | −0.002 | 0.062 | 0.075 | 0.448 | 0.110 | 0.558 | 2.1% |
| 500 | 0.388 | 0.494 | 0.558 | −0.001 | 0.052 | 0.066 | 0.358 | 0.122 | 0.480 | 2.6% |
| 600 | 0.347 | 0.443 | 0.500 | 0.000 | 0.046 | 0.061 | 0.298 | 0.132 | 0.430 | 3.2% |
| 750 | 0.307 | 0.393 | 0.444 | 0.000 | 0.040 | 0.055 | 0.239 | 0.143 | 0.381 | 3.9% |
| 900 | 0.282 | 0.361 | 0.409 | 0.001 | 0.035 | 0.052 | 0.199 | 0.152 | 0.351 | 4.7% |

At 300 K the principal values are 0.504, 0.744 and 0.834, and the terms between branches give 14% of the mean. From 300 to 600 K the mean goes as T to the power −0.69, where particles with a classical heat capacity would give −1. The value at 50 K hangs on few modes, and is the least sure.

With the heat capacity C, the mean conductivity gives the diffusivity κ/C, which sets how fast a change of temperature spreads, and the effusivity √(κC), which sets how much heat a surface takes up.

| T (K) | κ (W/(m K)) | C (MJ/(m³ K)) | Diffusivity (mm²/s) | Effusivity (W √s/(m² K)) |
| --- | --- | --- | --- | --- |
| 100 | 1.93 | 1.08 | 1.80 | 1440 |
| 300 | 0.694 | 1.42 | 0.489 | 990 |
| 600 | 0.430 | 1.47 | 0.293 | 790 |

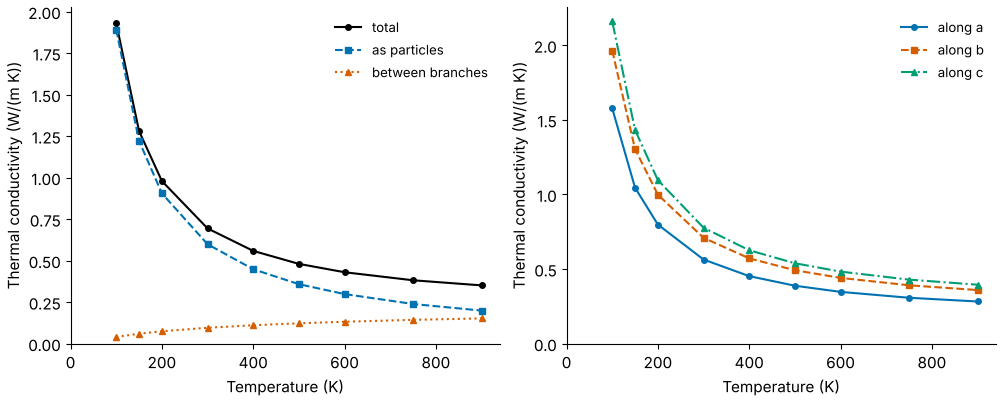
The lattice's thermal conductivity of ordering F1-205, from the first run (on a mesh, with Lorentzian lines), as the mean over directions with its two parts (left), and in total along the conventional cell's axes (right).

#### Which phonons carry it

| Frequency (THz) | Particle conductivity at 300 K (mW/(m K)) |
| --- | --- |
| 0.00 to 0.45 | 125.0 |
| 0.45 to 0.90 | 326.8 |
| 0.90 to 1.35 | 87.9 |
| 1.35 to 1.80 | 21.0 |
| 1.80 to 2.25 | 15.9 |
| 2.25 to 2.70 | 8.0 |
| 2.70 to 3.15 | 4.7 |
| 3.15 to 3.60 | 3.7 |
| 3.60 to 4.05 | 1.0 |
| 4.05 to 4.50 | 0.9 |
| 4.50 to 4.95 | 0.3 |
| 4.95 to 5.40 | 0.1 |
| 5.40 to 5.86 | 0.1 |
| 5.86 to 6.31 | 0.0 |
| 6.31 to 6.76 | 0.5 |
| 6.76 to 7.21 | 0.1 |
| 7.21 to 7.66 | 0.1 |
| 7.66 to 8.11 | 2.2 |
| 8.11 to 8.56 | 0.0 |
| 8.56 to 9.01 | 0.3 |

| Mean free path up to (nm) | Share of the particle conductivity |
| --- | --- |
| 0.24 | 0.3% |
| 0.48 | 0.9% |
| 0.96 | 2.9% |
| 1.9 | 6.5% |
| 3.9 | 11.7% |
| 7.7 | 19.1% |
| 15 | 31.0% |
| 31 | 50.8% |
| 62 | 76.5% |

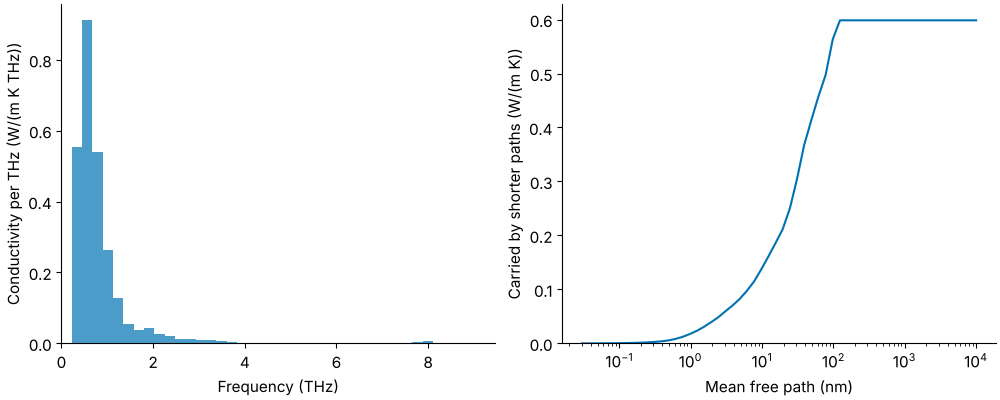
Which phonons of ordering F1-205 carry the particle part of the conductivity at 300 K, by frequency (left) and accumulated over mean free path (right). Half of it comes from under 0.6 THz, and half from paths shorter than 30 nm.

Walls a distance L apart add a rate of about v/L to each mode. This is the mean conductivity with them, taking the terms between branches as unchanged, beside that of an isotopically pure crystal.

| T (K) | Large crystal | L = 10 nm | L = 30 nm | L = 100 nm | L = 1,000 nm | No isotopes |
| --- | --- | --- | --- | --- | --- | --- |
| 100 | 1.93 | 0.364 | 0.643 | 1.06 | 1.74 | 1.95 |
| 300 | 0.694 | 0.298 | 0.418 | 0.550 | 0.672 | 0.697 |
| 600 | 0.430 | 0.270 | 0.333 | 0.386 | 0.424 | 0.431 |

#### Convergence

At 300 K, as means over directions in W/(m K):

| Run | Wave vectors | Range of the constants (Å) | As particles | Between branches | Total |
| --- | --- | --- | --- | --- | --- |
| Main | 180 | 6.71 | 0.599 | 0.095 | 0.694 |
| Coarser mesh | 100 | 6.71 | 0.562 | 0.098 | 0.660 |
| Coarser mesh and shorter range | 100 | 5.50 | 0.554 | 0.100 | 0.654 |

The runs' differences give an error bar on the mean at 300 K. Where the finer mesh gives more, what a mesh misses is taken to go as its spacing.

| Source | Arithmetic | Change (W/(m K)) |
| --- | --- | --- |
| Mesh, carried on to an endless one | (0.694 − 0.660)/(∛(180/100) − 1) | 0.157 |
| Range of the constants | 0.654 − 0.660 | −0.006 |

The root of the sum of their squares is 0.157 W/(m K).

A finite mesh misses the longest sound waves, and relaxation times treat collisions that keep the crystal momentum as if they resisted the flow. Both tend to make the value too low, and leaving out four-phonon scattering and defects makes it too high.

### Ordering F1-21

The structure (28 atoms in the primitive cell) is at rest in the potential, and its harmonic constants come from a supercell of 1568 atoms.

#### How anharmonic it is

Six supercells were drawn at each temperature from the harmonic phonons' own distribution of displacements, with zero-point motion and without modes under 0.3 THz. The measure is the rms of the force that the harmonic constants miss, over the rms of the whole force. The test's supercell is smaller than the phonons', and has harmonic constants of its own. Perturbation theory is taken here to be rough where that passes 0.4.

| T (K) | All atoms | Br | I | Cu | Zn | Cr |
| --- | --- | --- | --- | --- | --- | --- |
| 100 | 0.167 | 0.171 | 0.162 | 0.197 | 0.221 | 0.138 |
| 300 | 0.240 | 0.238 | 0.225 | 0.282 | 0.277 | 0.227 |
| 600 | 0.349 | 0.344 | 0.295 | 0.476 | 0.398 | 0.327 |

#### Third-order force constants

Each atom of the primitive cell was moved by ±0.03 Å along each axis, together with each atom within 6.35 Å of it, in a supercell of 140 atoms. That took 38,520 supercells. From the force F on a third atom, Φ = −[F(+,+) − F(+,−) − F(−,+) + F(−,−)]/(4h²), where h is the step. The constants were kept for the 19,270 ordered sets of three atoms, the first in the primitive cell, that all lie within that range of one another. They should not depend on the order of the three, and averaging over the orders changed them by 1.10%. They should also sum to zero over any one atom, since moving the whole crystal costs nothing. The cut-off breaks that rule slightly, and restoring it changed them by 0.79%.

#### Widths

A mode decays into two others, or merges with one, at a rate given by the golden rule, and its width is that rate over 2π. The sum runs over a mesh of 180 wave vectors, of which 92 are distinct, with tetrahedra for the conservation of energy. Natural isotopes add a width that doesn't depend on temperature. Widths here are full widths in THz, and a lifetime is τ = 1/(2π × width). These are the optical modes at Γ. The rule fails for a mode that is wider than its frequency, and overstates the isotopes' width in a flat branch. No separate long-range electric term is added to the phonons, so the splitting of longitudinal from transverse optical modes is missing at Γ and rough near it.

| Mode | THz | Width at 100 K | 300 K | 600 K | From isotopes | Lifetime at 300 K (ps) |
| --- | --- | --- | --- | --- | --- | --- |
| 4 | 1.13 | 0.0069 | 0.0228 | 0.0460 | 0.0001 | 6.95 |
| 5 | 1.26 | 0.0058 | 0.0191 | 0.0386 | 0.0001 | 8.28 |
| 6 | 1.29 | 0.0053 | 0.0176 | 0.0355 | 0.0004 | 8.86 |
| 7 | 1.37 | 0.0079 | 0.0262 | 0.0530 | 0.0001 | 6.03 |
| 8 | 1.38 | 0.0046 | 0.0157 | 0.0319 | 0.0001 | 10.1 |
| 9 | 1.44 | 0.0060 | 0.0200 | 0.0405 | 0.0001 | 7.92 |
| 10 | 1.45 | 0.0056 | 0.0185 | 0.0374 | 0.0001 | 8.55 |
| 11 | 1.53 | 0.0103 | 0.0345 | 0.0698 | 0.0003 | 4.57 |
| 12 | 1.60 | 0.0069 | 0.0227 | 0.0459 | 0.0000 | 6.99 |
| 13 | 1.68 | 0.0079 | 0.0262 | 0.0530 | 0.0001 | 6.05 |
| 14 | 1.74 | 0.0083 | 0.0269 | 0.0542 | 0.0004 | 5.84 |
| 15 | 1.78 | 0.0080 | 0.0268 | 0.0542 | 0.0003 | 5.86 |
| 16 | 1.79 | 0.0080 | 0.0266 | 0.0539 | 0.0006 | 5.84 |
| 17 | 1.81 | 0.0076 | 0.0252 | 0.0508 | 0.0003 | 6.24 |
| 18 | 1.95 | 0.0093 | 0.0312 | 0.0632 | 0.0003 | 5.05 |
| 19 | 2.05 | 0.0087 | 0.0301 | 0.0611 | 0.0005 | 5.20 |
| 20 | 2.08 | 0.0088 | 0.0292 | 0.0591 | 0.0004 | 5.37 |
| 21 | 2.11 | 0.0106 | 0.0352 | 0.0712 | 0.0007 | 4.43 |
| 22 | 2.27 | 0.0095 | 0.0329 | 0.0668 | 0.0007 | 4.74 |
| 23 | 2.32 | 0.0121 | 0.0398 | 0.0804 | 0.0010 | 3.90 |
| 24 | 2.37 | 0.0119 | 0.0393 | 0.0795 | 0.0012 | 3.93 |
| 25 | 2.41 | 0.0128 | 0.0427 | 0.0864 | 0.0010 | 3.64 |
| 26 | 2.47 | 0.0102 | 0.0338 | 0.0682 | 0.0007 | 4.61 |
| 27 | 2.51 | 0.0143 | 0.0459 | 0.0926 | 0.0008 | 3.41 |
| 28 | 2.57 | 0.0145 | 0.0458 | 0.0923 | 0.0007 | 3.42 |
| 29 | 2.61 | 0.0170 | 0.0534 | 0.1075 | 0.0005 | 2.95 |
| 30 | 2.74 | 0.0124 | 0.0407 | 0.0821 | 0.0005 | 3.86 |
| 31 | 2.77 | 0.0126 | 0.0400 | 0.0806 | 0.0009 | 3.89 |
| 32 | 2.88 | 0.0155 | 0.0499 | 0.1005 | 0.0014 | 3.11 |
| 33 | 2.97 | 0.0174 | 0.0549 | 0.1104 | 0.0006 | 2.87 |
| 34 | 2.98 | 0.0122 | 0.0414 | 0.0840 | 0.0013 | 3.73 |
| 35 | 3.01 | 0.0170 | 0.0540 | 0.1087 | 0.0002 | 2.94 |
| 36 | 3.10 | 0.0165 | 0.0541 | 0.1094 | 0.0010 | 2.88 |
| 37 | 3.18 | 0.0146 | 0.0473 | 0.0954 | 0.0011 | 3.29 |
| 38 | 3.20 | 0.0152 | 0.0478 | 0.0961 | 0.0011 | 3.26 |
| 39 | 3.27 | 0.0182 | 0.0573 | 0.1153 | 0.0012 | 2.72 |
| 40 | 3.35 | 0.0137 | 0.0428 | 0.0861 | 0.0016 | 3.58 |
| 41 | 3.39 | 0.0191 | 0.0622 | 0.1257 | 0.0004 | 2.54 |
| 42 | 3.47 | 0.0173 | 0.0559 | 0.1129 | 0.0008 | 2.81 |
| 43 | 3.55 | 0.0180 | 0.0611 | 0.1240 | 0.0008 | 2.57 |
| 44 | 3.62 | 0.0148 | 0.0475 | 0.0959 | 0.0003 | 3.33 |
| 45 | 3.75 | 0.0154 | 0.0513 | 0.1039 | 0.0084 | 2.67 |
| 46 | 3.87 | 0.0244 | 0.0778 | 0.1569 | 0.0019 | 2.00 |
| 47 | 4.06 | 0.0194 | 0.0640 | 0.1297 | 0.0002 | 2.48 |
| 48 | 4.15 | 0.0195 | 0.0622 | 0.1255 | 0.0004 | 2.54 |
| 49 | 4.19 | 0.0204 | 0.0646 | 0.1303 | 0.0088 | 2.17 |
| 50 | 4.22 | 0.0297 | 0.0926 | 0.1863 | 0.0021 | 1.68 |
| 51 | 4.29 | 0.0215 | 0.0735 | 0.1495 | 0.0136 | 1.83 |
| 52 | 4.33 | 0.0251 | 0.0782 | 0.1573 | 0.0050 | 1.91 |
| 53 | 4.44 | 0.0279 | 0.0882 | 0.1777 | 0.0033 | 1.74 |
| 54 | 4.51 | 0.0358 | 0.1143 | 0.2306 | 0.0088 | 1.29 |
| 55 | 4.57 | 0.0354 | 0.1079 | 0.2166 | 0.0057 | 1.40 |
| 56 | 4.67 | 0.0278 | 0.0891 | 0.1799 | 0.0000 | 1.79 |
| 57 | 4.77 | 0.0399 | 0.1143 | 0.2276 | 0.0047 | 1.34 |
| 58 | 4.82 | 0.0308 | 0.0968 | 0.1949 | 0.0025 | 1.60 |
| 59 | 4.90 | 0.0252 | 0.0773 | 0.1553 | 0.0107 | 1.81 |
| 60 | 5.02 | 0.0210 | 0.0632 | 0.1268 | 0.0454 | 1.47 |
| 61 | 5.25 | 0.0275 | 0.0827 | 0.1657 | 0.0790 | 0.985 |
| 62 | 5.36 | 0.0284 | 0.0872 | 0.1749 | 0.0000 | 1.83 |
| 63 | 5.43 | 0.0331 | 0.0999 | 0.2003 | 0.0128 | 1.41 |
| 64 | 5.50 | 0.0296 | 0.0898 | 0.1799 | 0.0136 | 1.54 |
| 65 | 6.08 | 0.0377 | 0.1039 | 0.2062 | 0.0031 | 1.49 |
| 66 | 6.11 | 0.0320 | 0.0890 | 0.1767 | 0.0282 | 1.36 |
| 67 | 6.29 | 0.0347 | 0.0940 | 0.1862 | 0.0322 | 1.26 |
| 68 | 6.34 | 0.0331 | 0.0903 | 0.1789 | 0.0000 | 1.76 |
| 69 | 6.42 | 0.0229 | 0.0621 | 0.1230 | 0.2145 | 0.575 |
| 70 | 6.59 | 0.0378 | 0.1036 | 0.2055 | 0.0351 | 1.15 |
| 71 | 6.70 | 0.0723 | 0.1962 | 0.3885 | 0.0338 | 0.692 |
| 72 | 6.87 | 0.0589 | 0.1576 | 0.3114 | 0.0674 | 0.707 |
| 73 | 7.34 | 0.0218 | 0.0576 | 0.1136 | 0.0371 | 1.68 |
| 74 | 7.40 | 0.0246 | 0.0656 | 0.1296 | 0.0000 | 2.43 |
| 75 | 7.64 | 0.0330 | 0.0839 | 0.1648 | 0.0937 | 0.896 |
| 76 | 7.69 | 0.0354 | 0.0898 | 0.1764 | 0.0000 | 1.77 |
| 77 | 7.78 | 0.0232 | 0.0593 | 0.1166 | 0.0208 | 1.99 |
| 78 | 7.87 | 0.0187 | 0.0481 | 0.0945 | 0.0147 | 2.54 |
| 79 | 8.01 | 0.0340 | 0.0847 | 0.1660 | 0.0588 | 1.11 |
| 80 | 8.10 | 0.0394 | 0.0972 | 0.1901 | 0.0354 | 1.20 |
| 81 | 8.38 | 0.0457 | 0.1113 | 0.2174 | 0.0000 | 1.43 |
| 82 | 8.49 | 0.0187 | 0.0460 | 0.0899 | 0.0000 | 3.46 |
| 83 | 8.76 | 0.0456 | 0.1085 | 0.2113 | 0.0000 | 1.47 |
| 84 | 8.93 | 0.0264 | 0.0628 | 0.1223 | 0.0000 | 2.53 |

Over the whole mesh at 300 K, with the branches numbered by frequency and the means weighted by heat capacity:

| Branch | Mean THz | Heat capacity (kJ/(m³ K)) | Mean speed (km/s) | Mean width (THz) | Particle conductivity (mW/(m K)) |
| --- | --- | --- | --- | --- | --- |
| 1 | 0.63 | 17.7 | 0.993 | 0.0092 | 167.9 |
| 2 | 0.74 | 17.7 | 1.029 | 0.0099 | 211.0 |
| 3 | 0.89 | 17.7 | 0.929 | 0.0125 | 152.9 |
| 4 | 1.03 | 17.8 | 0.607 | 0.0152 | 34.6 |
| 5 | 1.11 | 17.8 | 0.498 | 0.0172 | 19.1 |
| 6 | 1.19 | 17.8 | 0.439 | 0.0187 | 13.4 |
| 7 | 1.26 | 17.8 | 0.424 | 0.0194 | 12.1 |
| 8 | 1.32 | 17.8 | 0.344 | 0.0215 | 6.9 |
| 9 | 1.39 | 17.7 | 0.338 | 0.0238 | 6.1 |
| 10 | 1.47 | 17.7 | 0.275 | 0.0264 | 3.6 |
| 11 | 1.53 | 17.7 | 0.241 | 0.0272 | 2.8 |
| 12 | 1.58 | 17.7 | 0.213 | 0.0248 | 2.3 |
| 13 | 1.65 | 17.7 | 0.234 | 0.0245 | 2.8 |
| 14 | 1.73 | 17.7 | 0.189 | 0.0255 | 1.6 |
| 15 | 1.79 | 17.7 | 0.207 | 0.0274 | 2.0 |
| 16 | 1.85 | 17.7 | 0.214 | 0.0297 | 1.8 |
| 17 | 1.91 | 17.7 | 0.299 | 0.0284 | 3.9 |
| 18 | 1.97 | 17.7 | 0.251 | 0.0292 | 2.4 |
| 19 | 2.04 | 17.7 | 0.254 | 0.0288 | 2.7 |
| 20 | 2.10 | 17.7 | 0.278 | 0.0315 | 2.8 |
| 21 | 2.17 | 17.6 | 0.257 | 0.0330 | 2.3 |
| 22 | 2.23 | 17.6 | 0.227 | 0.0355 | 1.7 |
| 23 | 2.29 | 17.6 | 0.225 | 0.0367 | 1.6 |
| 24 | 2.35 | 17.6 | 0.228 | 0.0385 | 1.5 |
| 25 | 2.40 | 17.6 | 0.230 | 0.0400 | 1.6 |
| 26 | 2.45 | 17.6 | 0.194 | 0.0411 | 1.1 |
| 27 | 2.51 | 17.6 | 0.262 | 0.0426 | 2.0 |
| 28 | 2.58 | 17.6 | 0.200 | 0.0483 | 1.0 |
| 29 | 2.64 | 17.6 | 0.205 | 0.0440 | 1.0 |
| 30 | 2.70 | 17.5 | 0.173 | 0.0435 | 0.9 |
| 31 | 2.76 | 17.5 | 0.211 | 0.0504 | 1.0 |
| 32 | 2.88 | 17.5 | 0.192 | 0.0522 | 0.9 |
| 33 | 2.93 | 17.5 | 0.146 | 0.0548 | 0.5 |
| 34 | 2.98 | 17.5 | 0.153 | 0.0552 | 0.5 |
| 35 | 3.04 | 17.5 | 0.146 | 0.0565 | 0.5 |
| 36 | 3.11 | 17.5 | 0.232 | 0.0498 | 1.3 |
| 37 | 3.19 | 17.4 | 0.194 | 0.0471 | 0.9 |
| 38 | 3.24 | 17.4 | 0.193 | 0.0489 | 0.8 |
| 39 | 3.29 | 17.4 | 0.191 | 0.0485 | 0.9 |
| 40 | 3.35 | 17.4 | 0.143 | 0.0507 | 0.5 |
| 41 | 3.41 | 17.4 | 0.160 | 0.0535 | 0.6 |
| 42 | 3.48 | 17.4 | 0.200 | 0.0542 | 0.8 |
| 43 | 3.57 | 17.3 | 0.121 | 0.0546 | 0.3 |
| 44 | 3.66 | 17.3 | 0.158 | 0.0603 | 0.5 |
| 45 | 3.75 | 17.3 | 0.088 | 0.0561 | 0.2 |
| 46 | 3.87 | 17.3 | 0.178 | 0.0641 | 0.5 |
| 47 | 4.02 | 17.2 | 0.109 | 0.0673 | 0.2 |
| 48 | 4.11 | 17.2 | 0.111 | 0.0717 | 0.2 |
| 49 | 4.18 | 17.2 | 0.065 | 0.0875 | 0.1 |
| 50 | 4.25 | 17.2 | 0.136 | 0.0947 | 0.2 |
| 51 | 4.29 | 17.1 | 0.079 | 0.0908 | 0.1 |
| 52 | 4.35 | 17.1 | 0.158 | 0.0896 | 0.4 |
| 53 | 4.43 | 17.1 | 0.104 | 0.0843 | 0.2 |
| 54 | 4.50 | 17.1 | 0.134 | 0.1189 | 0.2 |
| 55 | 4.55 | 17.1 | 0.110 | 0.1180 | 0.1 |
| 56 | 4.65 | 17.0 | 0.068 | 0.1134 | 0.0 |
| 57 | 4.74 | 17.0 | 0.097 | 0.0932 | 0.1 |
| 58 | 4.79 | 17.0 | 0.115 | 0.1186 | 0.1 |
| 59 | 4.91 | 16.9 | 0.069 | 0.1035 | 0.1 |
| 60 | 5.02 | 16.9 | 0.047 | 0.1081 | 0.0 |
| 61 | 5.25 | 16.8 | 0.030 | 0.1382 | 0.0 |
| 62 | 5.34 | 16.8 | 0.038 | 0.1247 | 0.0 |
| 63 | 5.44 | 16.7 | 0.068 | 0.1306 | 0.0 |
| 64 | 5.51 | 16.7 | 0.052 | 0.1590 | 0.0 |
| 65 | 6.10 | 16.5 | 0.075 | 0.1920 | 0.0 |
| 66 | 6.14 | 16.5 | 0.211 | 0.1554 | 0.4 |
| 67 | 6.27 | 16.4 | 0.186 | 0.1547 | 0.2 |
| 68 | 6.32 | 16.4 | 0.062 | 0.2048 | 0.0 |
| 69 | 6.42 | 16.3 | 0.048 | 0.2363 | 0.0 |
| 70 | 6.61 | 16.3 | 0.075 | 0.1854 | 0.0 |
| 71 | 6.73 | 16.2 | 0.167 | 0.2632 | 0.1 |
| 72 | 6.86 | 16.1 | 0.176 | 0.2373 | 0.1 |
| 73 | 7.32 | 15.9 | 0.083 | 0.1302 | 0.1 |
| 74 | 7.50 | 15.8 | 0.296 | 0.0800 | 1.2 |
| 75 | 7.65 | 15.8 | 0.096 | 0.1604 | 0.1 |
| 76 | 7.75 | 15.7 | 0.154 | 0.1007 | 0.2 |
| 77 | 7.84 | 15.7 | 0.253 | 0.0806 | 0.9 |
| 78 | 7.98 | 15.6 | 0.266 | 0.0873 | 1.0 |
| 79 | 8.06 | 15.5 | 0.205 | 0.1156 | 0.4 |
| 80 | 8.18 | 15.5 | 0.299 | 0.1081 | 0.9 |
| 81 | 8.42 | 15.4 | 0.142 | 0.1737 | 0.1 |
| 82 | 8.55 | 15.3 | 0.162 | 0.1151 | 0.2 |
| 83 | 8.80 | 15.2 | 0.116 | 0.1932 | 0.1 |
| 84 | 8.99 | 15.0 | 0.158 | 0.1614 | 0.2 |

The heat capacity comes to 1.43 MJ/(m³ K), and the last column to 0.686 W/(m K). The mean mode moves at 0.22 km/s and has a width of 0.078 THz, against a mean spacing between branches of 9.04/84 = 0.11 THz. Weighted by the particle conductivity, the median speed is 1.44 km/s, the median lifetime 21 ps and the median mean free path 34 nm.

#### The conductivity

Conductivities are in W/(m K). x, y and z are the Cartesian axes in which the conventional cell's unit vectors are a = (1.000, −0.001, −0.001), b = (−0.034, 0.999, −0.001), c = (−0.126, −0.336, 0.933).

| T (K) | xx | yy | zz | yz | xz | xy | Mean as particles | Mean between branches | Mean in total | Width ÷ frequency, capped at 100%, mean by heat capacity |
| --- | --- | --- | --- | --- | --- | --- | --- | --- | --- | --- |
| 50 | 4.572 | 4.521 | 6.010 | −0.403 | −0.349 | 0.912 | 5.019 | 0.016 | 5.035 | 0.2% |
| 100 | 2.006 | 2.008 | 2.627 | −0.174 | −0.157 | 0.405 | 2.171 | 0.043 | 2.213 | 0.5% |
| 150 | 1.322 | 1.335 | 1.730 | −0.112 | −0.107 | 0.271 | 1.399 | 0.063 | 1.462 | 0.8% |
| 200 | 1.005 | 1.024 | 1.316 | −0.084 | −0.084 | 0.209 | 1.037 | 0.078 | 1.115 | 1.0% |
| 300 | 0.704 | 0.728 | 0.924 | −0.056 | −0.062 | 0.152 | 0.686 | 0.099 | 0.785 | 1.6% |
| 400 | 0.560 | 0.586 | 0.736 | −0.042 | −0.051 | 0.125 | 0.514 | 0.113 | 0.627 | 2.1% |
| 500 | 0.475 | 0.503 | 0.627 | −0.034 | −0.045 | 0.109 | 0.411 | 0.125 | 0.535 | 2.6% |
| 600 | 0.421 | 0.449 | 0.557 | −0.029 | −0.040 | 0.099 | 0.342 | 0.133 | 0.475 | 3.1% |
| 750 | 0.368 | 0.396 | 0.488 | −0.023 | −0.036 | 0.088 | 0.274 | 0.144 | 0.417 | 3.9% |
| 900 | 0.334 | 0.362 | 0.445 | −0.019 | −0.033 | 0.082 | 0.228 | 0.152 | 0.380 | 4.7% |

At 300 K the principal values are 0.563, 0.808 and 0.984, and the terms between branches give 13% of the mean. From 300 to 600 K the mean goes as T to the power −0.72, where particles with a classical heat capacity would give −1. The value at 50 K hangs on few modes, and is the least sure.

With the heat capacity C, the mean conductivity gives the diffusivity κ/C, which sets how fast a change of temperature spreads, and the effusivity √(κC), which sets how much heat a surface takes up.

| T (K) | κ (W/(m K)) | C (MJ/(m³ K)) | Diffusivity (mm²/s) | Effusivity (W √s/(m² K)) |
| --- | --- | --- | --- | --- |
| 100 | 2.21 | 1.08 | 2.04 | 1550 |
| 300 | 0.785 | 1.43 | 0.548 | 1060 |
| 600 | 0.475 | 1.48 | 0.321 | 840 |

#### Which phonons carry it

| Frequency (THz) | Particle conductivity at 300 K (mW/(m K)) |
| --- | --- |
| 0.00 to 0.45 | 144.1 |
| 0.45 to 0.90 | 370.0 |
| 0.90 to 1.36 | 103.3 |
| 1.36 to 1.81 | 21.2 |
| 1.81 to 2.26 | 17.8 |
| 2.26 to 2.71 | 10.6 |
| 2.71 to 3.16 | 4.9 |
| 3.16 to 3.61 | 4.9 |
| 3.61 to 4.07 | 1.3 |
| 4.07 to 4.52 | 1.2 |
| 4.52 to 4.97 | 0.5 |
| 4.97 to 5.42 | 0.0 |
| 5.42 to 5.87 | 0.1 |
| 5.87 to 6.33 | 0.7 |
| 6.33 to 6.78 | 0.2 |
| 6.78 to 7.23 | 0.1 |
| 7.23 to 7.68 | 1.4 |
| 7.68 to 8.13 | 2.6 |
| 8.13 to 8.58 | 1.2 |
| 8.58 to 9.04 | 0.3 |

| Mean free path up to (nm) | Share of the particle conductivity |
| --- | --- |
| 0.24 | 0.3% |
| 0.48 | 0.9% |
| 0.96 | 2.9% |
| 1.9 | 6.6% |
| 3.9 | 11.0% |
| 7.7 | 17.9% |
| 15 | 28.6% |
| 31 | 46.0% |
| 62 | 72.0% |
| 124 | 93.4% |

Walls a distance L apart add a rate of about v/L to each mode. This is the mean conductivity with them, taking the terms between branches as unchanged, beside that of an isotopically pure crystal.

| T (K) | Large crystal | L = 10 nm | L = 30 nm | L = 100 nm | L = 1,000 nm | No isotopes |
| --- | --- | --- | --- | --- | --- | --- |
| 100 | 2.21 | 0.393 | 0.699 | 1.17 | 1.97 | 2.24 |
| 300 | 0.785 | 0.321 | 0.456 | 0.609 | 0.758 | 0.790 |
| 600 | 0.475 | 0.286 | 0.358 | 0.422 | 0.468 | 0.477 |

#### Convergence

At 300 K, as means over directions in W/(m K):

| Run | Wave vectors | Range of the constants (Å) | As particles | Between branches | Total |
| --- | --- | --- | --- | --- | --- |
| Main | 180 | 6.35 | 0.686 | 0.099 | 0.785 |
| Coarser mesh | 100 | 6.35 | 0.653 | 0.099 | 0.751 |
| Coarser mesh and shorter range | 100 | 5.21 | 0.637 | 0.101 | 0.738 |

The runs' differences give an error bar on the mean at 300 K. Where the finer mesh gives more, what a mesh misses is taken to go as its spacing.

| Source | Arithmetic | Change (W/(m K)) |
| --- | --- | --- |
| Mesh, carried on to an endless one | (0.785 − 0.751)/(∛(180/100) − 1) | 0.157 |
| Range of the constants | 0.738 − 0.751 | −0.013 |

The root of the sum of their squares is 0.158 W/(m K).

A finite mesh misses the longest sound waves, and relaxation times treat collisions that keep the crystal momentum as if they resisted the flow. Both tend to make the value too low, and leaving out four-phonon scattering and defects makes it too high.

### Ordering F1-66

The structure (28 atoms in the primitive cell) is at rest in the potential, and its harmonic constants come from a supercell of 1568 atoms.

#### How anharmonic it is

Six supercells were drawn at each temperature from the harmonic phonons' own distribution of displacements, with zero-point motion and without modes under 0.3 THz. The measure is the rms of the force that the harmonic constants miss, over the rms of the whole force. The test's supercell is smaller than the phonons', and has harmonic constants of its own. Perturbation theory is taken here to be rough where that passes 0.4.

| T (K) | All atoms | I | Br | Cu | Zn | Cr |
| --- | --- | --- | --- | --- | --- | --- |
| 100 | 0.169 | 0.172 | 0.173 | 0.192 | 0.206 | 0.141 |
| 300 | 0.240 | 0.222 | 0.237 | 0.306 | 0.317 | 0.211 |
| 600 | 0.358 | 0.421 | 0.330 | 0.489 | 0.410 | 0.310 |

#### Third-order force constants

Each atom of the primitive cell was moved by ±0.03 Å along each axis, together with each atom within 6.75 Å of it, in a supercell of 140 atoms. That took 51,696 supercells. From the force F on a third atom, Φ = −[F(+,+) − F(+,−) − F(−,+) + F(−,−)]/(4h²), where h is the step. The constants were kept for the 37,108 ordered sets of three atoms, the first in the primitive cell, that all lie within that range of one another. They should not depend on the order of the three, and averaging over the orders changed them by 1.03%. They should also sum to zero over any one atom, since moving the whole crystal costs nothing. The cut-off breaks that rule slightly, and restoring it changed them by 0.62%.

#### Widths

A mode decays into two others, or merges with one, at a rate given by the golden rule, and its width is that rate over 2π. The sum runs over a mesh of 180 wave vectors, of which 92 are distinct, with tetrahedra for the conservation of energy. Natural isotopes add a width that doesn't depend on temperature. Widths here are full widths in THz, and a lifetime is τ = 1/(2π × width). These are the optical modes at Γ. The rule fails for a mode that is wider than its frequency, and overstates the isotopes' width in a flat branch. No separate long-range electric term is added to the phonons, so the splitting of longitudinal from transverse optical modes is missing at Γ and rough near it.

| Mode | THz | Width at 100 K | 300 K | 600 K | From isotopes | Lifetime at 300 K (ps) |
| --- | --- | --- | --- | --- | --- | --- |
| 4 | 1.12 | 0.0061 | 0.0200 | 0.0404 | 0.0001 | 7.89 |
| 5 | 1.25 | 0.0060 | 0.0199 | 0.0403 | 0.0001 | 7.95 |
| 6 | 1.32 | 0.0058 | 0.0196 | 0.0397 | 0.0003 | 8.02 |
| 7 | 1.35 | 0.0053 | 0.0188 | 0.0382 | 0.0001 | 8.44 |
| 8 | 1.37 | 0.0063 | 0.0210 | 0.0425 | 0.0002 | 7.51 |
| 9 | 1.40 | 0.0049 | 0.0165 | 0.0334 | 0.0002 | 9.53 |
| 10 | 1.48 | 0.0066 | 0.0226 | 0.0460 | 0.0002 | 6.99 |
| 11 | 1.53 | 0.0076 | 0.0259 | 0.0526 | 0.0003 | 6.06 |
| 12 | 1.62 | 0.0075 | 0.0252 | 0.0511 | 0.0001 | 6.28 |
| 13 | 1.67 | 0.0060 | 0.0198 | 0.0400 | 0.0001 | 8.00 |
| 14 | 1.72 | 0.0076 | 0.0248 | 0.0501 | 0.0002 | 6.37 |
| 15 | 1.77 | 0.0079 | 0.0268 | 0.0544 | 0.0001 | 5.90 |
| 16 | 1.82 | 0.0067 | 0.0222 | 0.0449 | 0.0003 | 7.08 |
| 17 | 1.88 | 0.0072 | 0.0238 | 0.0480 | 0.0003 | 6.62 |
| 18 | 1.93 | 0.0092 | 0.0305 | 0.0615 | 0.0003 | 5.18 |
| 19 | 2.01 | 0.0078 | 0.0265 | 0.0537 | 0.0004 | 5.92 |
| 20 | 2.09 | 0.0095 | 0.0323 | 0.0654 | 0.0005 | 4.87 |
| 21 | 2.13 | 0.0100 | 0.0331 | 0.0669 | 0.0004 | 4.75 |
| 22 | 2.27 | 0.0096 | 0.0329 | 0.0667 | 0.0008 | 4.72 |
| 23 | 2.30 | 0.0110 | 0.0382 | 0.0776 | 0.0009 | 4.07 |
| 24 | 2.37 | 0.0103 | 0.0336 | 0.0677 | 0.0006 | 4.66 |
| 25 | 2.40 | 0.0119 | 0.0400 | 0.0809 | 0.0020 | 3.80 |
| 26 | 2.47 | 0.0105 | 0.0343 | 0.0692 | 0.0005 | 4.58 |
| 27 | 2.51 | 0.0156 | 0.0504 | 0.1016 | 0.0014 | 3.07 |
| 28 | 2.53 | 0.0141 | 0.0477 | 0.0967 | 0.0002 | 3.32 |
| 29 | 2.63 | 0.0112 | 0.0365 | 0.0736 | 0.0010 | 4.25 |
| 30 | 2.70 | 0.0115 | 0.0378 | 0.0765 | 0.0008 | 4.12 |
| 31 | 2.81 | 0.0114 | 0.0366 | 0.0738 | 0.0008 | 4.25 |
| 32 | 2.88 | 0.0167 | 0.0541 | 0.1090 | 0.0008 | 2.90 |
| 33 | 2.93 | 0.0154 | 0.0483 | 0.0972 | 0.0015 | 3.19 |
| 34 | 2.96 | 0.0126 | 0.0419 | 0.0848 | 0.0004 | 3.76 |
| 35 | 3.08 | 0.0167 | 0.0525 | 0.1056 | 0.0006 | 3.00 |
| 36 | 3.14 | 0.0144 | 0.0470 | 0.0951 | 0.0009 | 3.32 |
| 37 | 3.15 | 0.0114 | 0.0371 | 0.0750 | 0.0011 | 4.16 |
| 38 | 3.20 | 0.0150 | 0.0478 | 0.0963 | 0.0018 | 3.21 |
| 39 | 3.23 | 0.0142 | 0.0455 | 0.0916 | 0.0009 | 3.43 |
| 40 | 3.30 | 0.0178 | 0.0568 | 0.1145 | 0.0010 | 2.75 |
| 41 | 3.38 | 0.0169 | 0.0535 | 0.1078 | 0.0004 | 2.95 |
| 42 | 3.44 | 0.0180 | 0.0590 | 0.1195 | 0.0013 | 2.64 |
| 43 | 3.51 | 0.0173 | 0.0566 | 0.1144 | 0.0024 | 2.70 |
| 44 | 3.57 | 0.0167 | 0.0557 | 0.1129 | 0.0013 | 2.79 |
| 45 | 3.64 | 0.0165 | 0.0574 | 0.1168 | 0.0000 | 2.77 |
| 46 | 3.87 | 0.0211 | 0.0678 | 0.1369 | 0.0060 | 2.16 |
| 47 | 4.05 | 0.0197 | 0.0635 | 0.1280 | 0.0000 | 2.51 |
| 48 | 4.18 | 0.0238 | 0.0828 | 0.1690 | 0.0146 | 1.63 |
| 49 | 4.19 | 0.0210 | 0.0661 | 0.1332 | 0.0292 | 1.67 |
| 50 | 4.26 | 0.0271 | 0.0893 | 0.1810 | 0.0076 | 1.64 |
| 51 | 4.29 | 0.0290 | 0.1144 | 0.2363 | 0.0004 | 1.39 |
| 52 | 4.39 | 0.0181 | 0.0582 | 0.1175 | 0.0106 | 2.31 |
| 53 | 4.44 | 0.0230 | 0.0719 | 0.1447 | 0.0216 | 1.70 |
| 54 | 4.51 | 0.0308 | 0.0988 | 0.1992 | 0.0222 | 1.32 |
| 55 | 4.61 | 0.0340 | 0.1017 | 0.2038 | 0.0018 | 1.54 |
| 56 | 4.65 | 0.0196 | 0.0601 | 0.1208 | 0.0125 | 2.19 |
| 57 | 4.79 | 0.0392 | 0.1176 | 0.2355 | 0.0000 | 1.35 |
| 58 | 4.81 | 0.0364 | 0.1088 | 0.2179 | 0.0159 | 1.28 |
| 59 | 5.01 | 0.0227 | 0.0685 | 0.1373 | 0.0446 | 1.41 |
| 60 | 5.05 | 0.0227 | 0.0705 | 0.1418 | 0.0000 | 2.26 |
| 61 | 5.19 | 0.0221 | 0.0657 | 0.1315 | 0.0045 | 2.27 |
| 62 | 5.35 | 0.0273 | 0.0858 | 0.1728 | 0.0000 | 1.86 |
| 63 | 5.43 | 0.0357 | 0.1070 | 0.2143 | 0.0272 | 1.19 |
| 64 | 5.49 | 0.0350 | 0.1054 | 0.2113 | 0.0556 | 0.988 |
| 65 | 5.93 | 0.0132 | 0.0367 | 0.0729 | 0.0249 | 2.58 |
| 66 | 6.09 | 0.0384 | 0.1080 | 0.2146 | 0.0454 | 1.04 |
| 67 | 6.19 | 0.0258 | 0.0705 | 0.1398 | 0.0641 | 1.18 |
| 68 | 6.33 | 0.0360 | 0.0993 | 0.1969 | 0.0000 | 1.60 |
| 69 | 6.58 | 0.0336 | 0.0922 | 0.1829 | 0.1254 | 0.731 |
| 70 | 6.65 | 0.0524 | 0.1419 | 0.2809 | 0.0000 | 1.12 |
| 71 | 6.77 | 0.0555 | 0.1497 | 0.2961 | 0.0465 | 0.811 |
| 72 | 6.90 | 0.0506 | 0.1351 | 0.2669 | 0.0466 | 0.876 |
| 73 | 7.29 | 0.0217 | 0.0570 | 0.1125 | 0.1988 | 0.622 |
| 74 | 7.36 | 0.0263 | 0.0690 | 0.1361 | 0.1459 | 0.741 |
| 75 | 7.45 | 0.0286 | 0.0745 | 0.1469 | 0.0000 | 2.14 |
| 76 | 7.56 | 0.0283 | 0.0731 | 0.1438 | 0.0118 | 1.88 |
| 77 | 7.63 | 0.0227 | 0.0585 | 0.1151 | 0.0113 | 2.28 |
| 78 | 7.93 | 0.0301 | 0.0762 | 0.1495 | 0.0096 | 1.86 |
| 79 | 8.06 | 0.0237 | 0.0600 | 0.1177 | 0.0696 | 1.23 |
| 80 | 8.19 | 0.0297 | 0.0750 | 0.1472 | 0.0803 | 1.02 |
| 81 | 8.44 | 0.1203 | 0.2864 | 0.5579 | 0.0000 | 0.556 |
| 82 | 8.57 | 0.0311 | 0.0752 | 0.1468 | 0.0000 | 2.12 |
| 83 | 8.71 | 0.0273 | 0.0658 | 0.1282 | 0.0110 | 2.07 |
| 84 | 8.84 | 0.0289 | 0.0698 | 0.1362 | 0.0000 | 2.28 |

Over the whole mesh at 300 K, with the branches numbered by frequency and the means weighted by heat capacity:

| Branch | Mean THz | Heat capacity (kJ/(m³ K)) | Mean speed (km/s) | Mean width (THz) | Particle conductivity (mW/(m K)) |
| --- | --- | --- | --- | --- | --- |
| 1 | 0.63 | 17.7 | 1.052 | 0.0086 | 188.6 |
| 2 | 0.75 | 17.7 | 1.057 | 0.0097 | 220.8 |
| 3 | 0.89 | 17.7 | 0.968 | 0.0120 | 168.3 |
| 4 | 1.03 | 17.8 | 0.657 | 0.0144 | 38.9 |
| 5 | 1.11 | 17.8 | 0.561 | 0.0154 | 26.2 |
| 6 | 1.19 | 17.8 | 0.465 | 0.0177 | 15.5 |
| 7 | 1.25 | 17.8 | 0.422 | 0.0188 | 12.9 |
| 8 | 1.32 | 17.8 | 0.299 | 0.0208 | 5.4 |
| 9 | 1.39 | 17.8 | 0.325 | 0.0211 | 6.1 |
| 10 | 1.45 | 17.8 | 0.251 | 0.0228 | 3.3 |
| 11 | 1.52 | 17.7 | 0.269 | 0.0229 | 4.2 |
| 12 | 1.58 | 17.7 | 0.275 | 0.0231 | 4.3 |
| 13 | 1.65 | 17.7 | 0.218 | 0.0220 | 2.6 |
| 14 | 1.73 | 17.7 | 0.239 | 0.0231 | 3.4 |
| 15 | 1.79 | 17.7 | 0.236 | 0.0248 | 2.7 |
| 16 | 1.85 | 17.7 | 0.236 | 0.0284 | 2.4 |
| 17 | 1.91 | 17.7 | 0.255 | 0.0271 | 2.8 |
| 18 | 1.97 | 17.7 | 0.241 | 0.0285 | 2.3 |
| 19 | 2.03 | 17.7 | 0.243 | 0.0285 | 2.6 |
| 20 | 2.10 | 17.7 | 0.294 | 0.0295 | 3.6 |
| 21 | 2.17 | 17.7 | 0.248 | 0.0305 | 2.4 |
| 22 | 2.23 | 17.6 | 0.219 | 0.0332 | 1.7 |
| 23 | 2.28 | 17.6 | 0.196 | 0.0358 | 1.2 |
| 24 | 2.34 | 17.6 | 0.227 | 0.0370 | 1.7 |
| 25 | 2.39 | 17.6 | 0.230 | 0.0387 | 1.6 |
| 26 | 2.45 | 17.6 | 0.224 | 0.0416 | 1.4 |
| 27 | 2.51 | 17.6 | 0.249 | 0.0412 | 1.7 |
| 28 | 2.56 | 17.6 | 0.197 | 0.0414 | 1.1 |
| 29 | 2.63 | 17.6 | 0.189 | 0.0394 | 1.1 |
| 30 | 2.69 | 17.6 | 0.188 | 0.0402 | 1.2 |
| 31 | 2.80 | 17.5 | 0.250 | 0.0434 | 1.6 |
| 32 | 2.87 | 17.5 | 0.212 | 0.0460 | 1.2 |
| 33 | 2.94 | 17.5 | 0.145 | 0.0480 | 0.5 |
| 34 | 2.98 | 17.5 | 0.119 | 0.0510 | 0.3 |
| 35 | 3.05 | 17.5 | 0.182 | 0.0485 | 0.8 |
| 36 | 3.12 | 17.5 | 0.226 | 0.0471 | 1.2 |
| 37 | 3.18 | 17.5 | 0.203 | 0.0470 | 1.0 |
| 38 | 3.23 | 17.4 | 0.160 | 0.0466 | 0.6 |
| 39 | 3.27 | 17.4 | 0.188 | 0.0500 | 0.8 |
| 40 | 3.32 | 17.4 | 0.213 | 0.0496 | 1.1 |
| 41 | 3.40 | 17.4 | 0.183 | 0.0517 | 0.8 |
| 42 | 3.45 | 17.4 | 0.163 | 0.0547 | 0.5 |
| 43 | 3.51 | 17.4 | 0.115 | 0.0511 | 0.3 |
| 44 | 3.58 | 17.4 | 0.135 | 0.0594 | 0.4 |
| 45 | 3.68 | 17.3 | 0.152 | 0.0633 | 0.4 |
| 46 | 3.85 | 17.3 | 0.128 | 0.0653 | 0.3 |
| 47 | 4.02 | 17.2 | 0.092 | 0.0676 | 0.1 |
| 48 | 4.16 | 17.2 | 0.061 | 0.0864 | 0.1 |
| 49 | 4.18 | 17.2 | 0.057 | 0.0912 | 0.0 |
| 50 | 4.27 | 17.2 | 0.071 | 0.0938 | 0.1 |
| 51 | 4.32 | 17.1 | 0.133 | 0.0866 | 0.3 |
| 52 | 4.38 | 17.1 | 0.090 | 0.0686 | 0.1 |
| 53 | 4.44 | 17.1 | 0.067 | 0.0919 | 0.1 |
| 54 | 4.50 | 17.1 | 0.067 | 0.1082 | 0.1 |
| 55 | 4.58 | 17.1 | 0.080 | 0.1170 | 0.1 |
| 56 | 4.64 | 17.0 | 0.044 | 0.1029 | 0.0 |
| 57 | 4.74 | 17.0 | 0.143 | 0.1013 | 0.2 |
| 58 | 4.81 | 17.0 | 0.072 | 0.1422 | 0.0 |
| 59 | 5.01 | 16.9 | 0.065 | 0.0973 | 0.0 |
| 60 | 5.07 | 16.9 | 0.049 | 0.0932 | 0.0 |
| 61 | 5.18 | 16.8 | 0.048 | 0.0960 | 0.0 |
| 62 | 5.33 | 16.8 | 0.039 | 0.1329 | 0.0 |
| 63 | 5.44 | 16.8 | 0.114 | 0.1374 | 0.1 |
| 64 | 5.50 | 16.7 | 0.080 | 0.1425 | 0.0 |
| 65 | 5.94 | 16.6 | 0.034 | 0.3890 | 0.0 |
| 66 | 6.12 | 16.5 | 0.245 | 0.1577 | 0.4 |
| 67 | 6.20 | 16.4 | 0.074 | 0.2184 | 0.0 |
| 68 | 6.27 | 16.4 | 0.207 | 0.1656 | 0.3 |
| 69 | 6.59 | 16.3 | 0.059 | 0.2007 | 0.0 |
| 70 | 6.67 | 16.2 | 0.085 | 0.1968 | 0.0 |
| 71 | 6.80 | 16.2 | 0.194 | 0.1948 | 0.2 |
| 72 | 6.88 | 16.1 | 0.201 | 0.1875 | 0.2 |
| 73 | 7.30 | 15.9 | 0.061 | 0.1964 | 0.0 |
| 74 | 7.37 | 15.9 | 0.091 | 0.1472 | 0.1 |
| 75 | 7.53 | 15.8 | 0.242 | 0.0959 | 0.6 |
| 76 | 7.64 | 15.8 | 0.248 | 0.1083 | 0.6 |
| 77 | 7.76 | 15.7 | 0.347 | 0.0948 | 1.4 |
| 78 | 7.99 | 15.6 | 0.199 | 0.1274 | 0.3 |
| 79 | 8.11 | 15.5 | 0.203 | 0.1017 | 0.4 |
| 80 | 8.25 | 15.5 | 0.222 | 0.1181 | 0.4 |
| 81 | 8.47 | 15.3 | 0.113 | 0.2247 | 0.1 |
| 82 | 8.62 | 15.3 | 0.134 | 0.1319 | 0.1 |
| 83 | 8.74 | 15.2 | 0.128 | 0.1394 | 0.1 |
| 84 | 8.90 | 15.1 | 0.197 | 0.1498 | 0.3 |

The heat capacity comes to 1.43 MJ/(m³ K), and the last column to 0.751 W/(m K). The mean mode moves at 0.22 km/s and has a width of 0.079 THz, against a mean spacing between branches of 8.97/84 = 0.11 THz. Weighted by the particle conductivity, the median speed is 1.43 km/s, the median lifetime 21 ps and the median mean free path 34 nm.

#### The conductivity

Conductivities are in W/(m K). x, y and z are the Cartesian axes in which the conventional cell's unit vectors are a = (1.000, −0.007, 0.000), b = (−0.032, 0.999, −0.003), c = (−0.135, −0.336, 0.932).

| T (K) | xx | yy | zz | yz | xz | xy | Mean as particles | Mean between branches | Mean in total | Width ÷ frequency, capped at 100%, mean by heat capacity |
| --- | --- | --- | --- | --- | --- | --- | --- | --- | --- | --- |
| 50 | 5.115 | 4.667 | 6.676 | −0.547 | −0.642 | 0.980 | 5.471 | 0.015 | 5.486 | 0.2% |
| 100 | 2.248 | 2.067 | 2.934 | −0.234 | −0.277 | 0.435 | 2.375 | 0.041 | 2.416 | 0.5% |
| 150 | 1.479 | 1.368 | 1.929 | −0.151 | −0.183 | 0.290 | 1.532 | 0.061 | 1.592 | 0.7% |
| 200 | 1.123 | 1.044 | 1.465 | −0.112 | −0.141 | 0.223 | 1.135 | 0.075 | 1.211 | 1.0% |
| 300 | 0.784 | 0.735 | 1.022 | −0.075 | −0.100 | 0.160 | 0.751 | 0.096 | 0.847 | 1.5% |
| 400 | 0.620 | 0.587 | 0.811 | −0.057 | −0.080 | 0.130 | 0.562 | 0.111 | 0.673 | 2.0% |
| 500 | 0.525 | 0.501 | 0.687 | −0.046 | −0.069 | 0.112 | 0.449 | 0.122 | 0.571 | 2.5% |
| 600 | 0.462 | 0.444 | 0.607 | −0.039 | −0.061 | 0.101 | 0.374 | 0.130 | 0.505 | 3.0% |
| 750 | 0.401 | 0.389 | 0.529 | −0.031 | −0.053 | 0.089 | 0.299 | 0.141 | 0.440 | 3.8% |
| 900 | 0.362 | 0.354 | 0.479 | −0.026 | −0.047 | 0.082 | 0.249 | 0.149 | 0.398 | 4.5% |

At 300 K the principal values are 0.597, 0.837 and 1.11, and the terms between branches give 11% of the mean. From 300 to 600 K the mean goes as T to the power −0.75, where particles with a classical heat capacity would give −1. The value at 50 K hangs on few modes, and is the least sure.

With the heat capacity C, the mean conductivity gives the diffusivity κ/C, which sets how fast a change of temperature spreads, and the effusivity √(κC), which sets how much heat a surface takes up.

| T (K) | κ (W/(m K)) | C (MJ/(m³ K)) | Diffusivity (mm²/s) | Effusivity (W √s/(m² K)) |
| --- | --- | --- | --- | --- |
| 100 | 2.42 | 1.09 | 2.22 | 1620 |
| 300 | 0.847 | 1.43 | 0.591 | 1100 |
| 600 | 0.505 | 1.48 | 0.341 | 860 |

#### Which phonons carry it

| Frequency (THz) | Particle conductivity at 300 K (mW/(m K)) |
| --- | --- |
| 0.00 to 0.45 | 142.0 |
| 0.45 to 0.90 | 408.0 |
| 0.90 to 1.34 | 126.0 |
| 1.34 to 1.79 | 26.2 |
| 1.79 to 2.24 | 18.4 |
| 2.24 to 2.69 | 11.0 |
| 2.69 to 3.14 | 5.9 |
| 3.14 to 3.59 | 5.6 |
| 3.59 to 4.03 | 1.0 |
| 4.03 to 4.48 | 0.6 |
| 4.48 to 4.93 | 0.4 |
| 4.93 to 5.38 | 0.1 |
| 5.38 to 5.83 | 0.1 |
| 5.83 to 6.28 | 0.6 |
| 6.28 to 6.72 | 0.2 |
| 6.72 to 7.17 | 0.4 |
| 7.17 to 7.62 | 1.0 |
| 7.62 to 8.07 | 2.1 |
| 8.07 to 8.52 | 0.9 |
| 8.52 to 8.97 | 0.5 |

| Mean free path up to (nm) | Share of the particle conductivity |
| --- | --- |
| 0.24 | 0.2% |
| 0.48 | 0.9% |
| 0.96 | 2.5% |
| 1.9 | 5.8% |
| 3.9 | 10.2% |
| 7.7 | 16.5% |
| 15 | 28.1% |
| 31 | 46.7% |
| 62 | 72.5% |
| 124 | 93.4% |

Walls a distance L apart add a rate of about v/L to each mode. This is the mean conductivity with them, taking the terms between branches as unchanged, beside that of an isotopically pure crystal.

| T (K) | Large crystal | L = 10 nm | L = 30 nm | L = 100 nm | L = 1,000 nm | No isotopes |
| --- | --- | --- | --- | --- | --- | --- |
| 100 | 2.42 | 0.413 | 0.748 | 1.27 | 2.14 | 2.44 |
| 300 | 0.847 | 0.335 | 0.484 | 0.652 | 0.817 | 0.852 |
| 600 | 0.505 | 0.296 | 0.375 | 0.445 | 0.497 | 0.506 |

#### Convergence

At 300 K, as means over directions in W/(m K):

| Run | Wave vectors | Range of the constants (Å) | As particles | Between branches | Total |
| --- | --- | --- | --- | --- | --- |
| Main | 180 | 6.75 | 0.751 | 0.096 | 0.847 |
| Coarser mesh | 100 | 6.75 | 0.706 | 0.096 | 0.801 |
| Coarser mesh and shorter range | 100 | 5.53 | 0.699 | 0.097 | 0.796 |

The runs' differences give an error bar on the mean at 300 K. Where the finer mesh gives more, what a mesh misses is taken to go as its spacing.

| Source | Arithmetic | Change (W/(m K)) |
| --- | --- | --- |
| Mesh, carried on to an endless one | (0.847 − 0.801)/(∛(180/100) − 1) | 0.213 |
| Range of the constants | 0.796 − 0.801 | −0.005 |

The root of the sum of their squares is 0.213 W/(m K).

A finite mesh misses the longest sound waves, and relaxation times treat collisions that keep the crystal momentum as if they resisted the flow. Both tend to make the value too low, and leaving out four-phonon scattering and defects makes it too high.

### The polymorph's values

| T (K) | Mean over directions (W/(m K)) | Share from coherence between branches | Spread among orderings |
| --- | --- | --- | --- |
| 100 | 2.09 | 2% | 0.18 |
| 200 | 1.05 | 7% | 0.086 |
| 300 | 0.743 | 13% | 0.058 |
| 600 | 0.454 | 29% | 0.028 |
| 900 | 0.366 | 41% | 0.018 |

At 300 K the mean is 0.74 ± 0.16 W/(m K). That bar is the mean's alone, and covers the mesh and the range of the third-order constants, but those constants weren't tested against DFT for ordering F1-205, ordering F1-21 or ordering F1-66. It doesn't cover the harmonic supercell's size, four-phonon scattering, the shift of frequencies with temperature or defects, which may matter more.

At 300 K ordering F1-205 conducts 0.563, 0.709 and 0.777 W/(m K) along its conventional axes a, b and c. Half of its particle part comes from mean free paths under 30 nm, and grains of 30 nm would bring the average over the orderings down to 0.439 W/(m K).

The error bar is the weighted mean of the orderings' own, which are 0.157 for ordering F1-205, 0.158 for ordering F1-21 and 0.213 for ordering F1-66. The potential has no spins, so magnetic order, its heat capacity and its coupling to the lattice are left out. For Cu in ordering F1-205 52% of the rms force isn't harmonic at 600 K, so that element's motion is rough from there. For Cu in ordering F1-21 48% of the rms force isn't harmonic at 600 K, so that element's motion is rough from there. For Cu in ordering F1-66 49% of the rms force isn't harmonic at 600 K, so that element's motion is rough from there. No separate long-range electric term is added to the phonons, so the splitting of longitudinal from transverse optical modes is missing at Γ and rough near it. The values are for a perfect crystal, and assume that the phase survives at each temperature.



## Inelastic neutron scattering of polymorph F1

The phonons here are calculated in the learned interatomic potential that was used for the structure search.

A neutron that creates a phonon loses that phonon's energy, so the scattering at each momentum transfer Q maps the spectrum. For one mode of angular frequency ω and eigenvector e, the strength is |Σ b·exp(−Q·U·Q/2)·(Q·e)/√m|²·(n + 1)·ħ/(2ω). Σ runs over the primitive cell's N atoms, b is the natural element's coherent scattering length in pymatgen's table, U the atom's mean square displacement, m its mass and n the mode's occupation. The dynamical matrix is taken at Q with the atoms' positions in its phases, so e already holds the phase factor through which the atoms interfere. S(Q, E) is the sum of the strengths in an energy bin, averaged over the directions of Q, and divided by N and by the bin's width. Modes under 0.1 THz are left out.

Polymorph F1 is an ensemble of orderings. This covers ordering F1-205 (P1, 28 atoms), ordering F1-21 (P1, 28 atoms) and ordering F1-66 (P1, 28 atoms), which stand for 52%, 31% and 12% of its weight at 300 K, each for itself and for any uncalculated orderings that are assigned to it.

### Ordering F1-205

The phonons are the learned potential's, from a supercell of 1568 atoms. In each of 40 shells of Q, 0.25 1/Å thick, 100 vectors were drawn at random. The table gives S(Q, E) in thousandths of fm² per meV and atom, averaged over ranges of Q in 1/Å. Empty rows are skipped. Below the optical modes the scattering comes from few of the vectors, and is the least sure. Warming fills the low modes, but its thermal factor also weakens every one-phonon line, so the warm spectrum can lie under the cold one at high energies.

| Energy (meV) | 20 K, Q 0 to 2 | 20 K, Q 2 to 4 | 20 K, Q 4 to 6 | 20 K, Q 6 to 8 | 20 K, Q 8 to 10 | 300 K, Q 2 to 10 |
| --- | --- | --- | --- | --- | --- | --- |
| 0.0 to 1.0 | 0.3 | 10.4 | 99.5 | 24.9 | 47.4 | 283.9 |
| 1.0 to 1.9 | 1.4 | 37.4 | 50.6 | 140.5 | 233.1 | 500.8 |
| 1.9 to 2.9 | 4.2 | 62.0 | 128.7 | 218.8 | 349.9 | 670.6 |
| 2.9 to 3.9 | 5.7 | 70.2 | 171.2 | 279.7 | 433.7 | 696.3 |
| 3.9 to 4.8 | 6.8 | 77.1 | 183.1 | 328.4 | 521.7 | 645.0 |
| 4.8 to 5.8 | 7.9 | 82.4 | 204.6 | 363.1 | 545.0 | 577.1 |
| 5.8 to 6.8 | 8.2 | 81.7 | 196.1 | 354.1 | 530.9 | 482.5 |
| 6.8 to 7.7 | 6.9 | 69.7 | 171.7 | 300.6 | 456.9 | 385.2 |
| 7.7 to 8.7 | 6.4 | 62.4 | 150.1 | 275.2 | 423.5 | 322.5 |
| 8.7 to 9.7 | 5.1 | 48.7 | 113.2 | 200.1 | 316.7 | 223.5 |
| 9.7 to 10.7 | 5.5 | 51.0 | 127.6 | 221.2 | 330.4 | 223.8 |
| 10.7 to 11.6 | 4.1 | 35.9 | 89.6 | 159.0 | 237.4 | 152.6 |
| 11.6 to 12.6 | 4.6 | 39.8 | 100.8 | 174.8 | 272.1 | 162.6 |
| 12.6 to 13.6 | 3.8 | 30.2 | 82.7 | 150.2 | 217.5 | 126.4 |
| 13.6 to 14.5 | 3.0 | 24.9 | 67.0 | 120.6 | 179.2 | 99.5 |
| 14.5 to 15.5 | 2.4 | 22.2 | 59.0 | 102.9 | 163.6 | 85.5 |
| 15.5 to 16.5 | 1.1 | 8.4 | 23.0 | 37.5 | 61.4 | 31.7 |
| 16.5 to 17.4 | 2.2 | 17.7 | 48.2 | 81.8 | 128.6 | 63.1 |
| 17.4 to 18.4 | 3.8 | 28.2 | 73.2 | 133.7 | 202.1 | 96.2 |
| 18.4 to 19.4 | 2.2 | 15.2 | 40.8 | 74.3 | 114.8 | 51.4 |
| 19.4 to 20.3 | 2.3 | 13.4 | 34.1 | 63.4 | 97.4 | 40.4 |
| 20.3 to 21.3 | 2.1 | 12.9 | 32.1 | 62.0 | 88.6 | 39.3 |
| 21.3 to 22.3 | 3.1 | 18.7 | 48.6 | 92.4 | 137.3 | 60.4 |
| 22.3 to 23.2 | 2.6 | 11.6 | 33.8 | 63.6 | 92.4 | 33.9 |
| 23.2 to 24.2 | 1.1 | 5.1 | 14.3 | 26.8 | 37.7 | 14.0 |
| 24.2 to 25.2 | 1.6 | 6.6 | 19.0 | 36.3 | 49.6 | 19.7 |
| 25.2 to 26.2 | 0.9 | 3.8 | 11.2 | 22.2 | 29.8 | 10.7 |
| 26.2 to 27.1 | 1.2 | 4.3 | 13.4 | 26.7 | 37.9 | 13.3 |
| 27.1 to 28.1 | 2.3 | 9.1 | 27.4 | 53.4 | 77.3 | 25.1 |
| 28.1 to 29.1 | 1.3 | 5.0 | 14.3 | 28.6 | 43.4 | 14.7 |
| 29.1 to 30.0 | 1.4 | 5.0 | 14.1 | 26.1 | 40.1 | 14.9 |
| 30.0 to 31.0 | 1.5 | 5.1 | 14.2 | 28.6 | 41.1 | 14.3 |
| 31.0 to 32.0 | 1.0 | 3.7 | 11.0 | 20.4 | 30.6 | 11.4 |
| 32.0 to 32.9 | 1.3 | 5.4 | 15.2 | 27.9 | 41.6 | 15.6 |
| 32.9 to 33.9 | 0.8 | 2.6 | 7.0 | 13.0 | 19.4 | 7.2 |
| 34.9 to 35.8 | 0.5 | 2.0 | 5.8 | 11.5 | 16.8 | 6.4 |
| 35.8 to 36.8 | 0.8 | 3.6 | 9.2 | 19.8 | 29.6 | 10.5 |
| 36.8 to 37.8 | 0.5 | 1.9 | 5.3 | 10.7 | 15.5 | 5.5 |

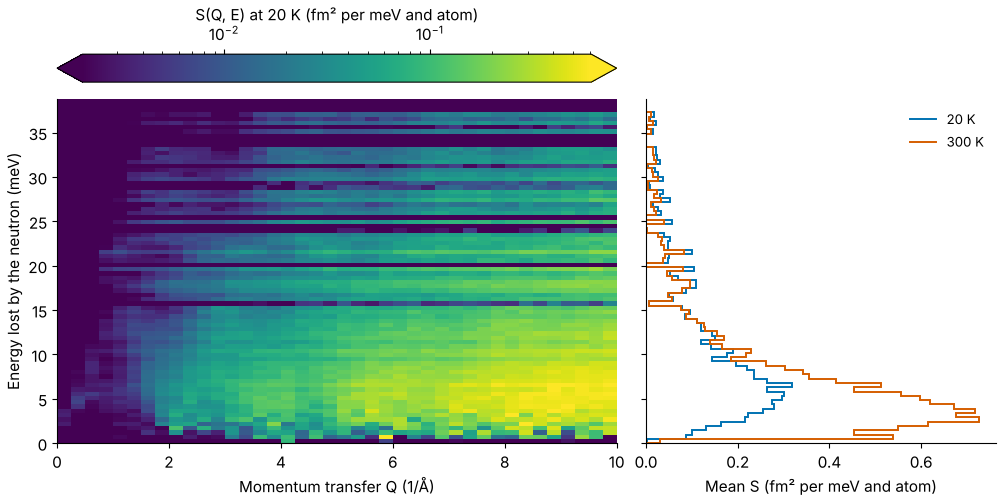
The coherent one-phonon scattering by a powder of ordering F1-205 at 20 K (left, on a logarithmic scale), and its mean over Q from 2 to 10 1/Å at two temperatures (right). The speckle comes from sampling 100 vectors in each shell of Q.

These are the peaks of the mean spectrum at 20 K. A peak is a bin, 0.48 meV wide, that stands over three combined standard errors above the dip between it and any higher one. The search starts after the first bin that lies wholly above 0.1 THz, and at most the ten highest are listed.

| Energy (meV) | THz | S (fm² per meV and atom) | Standard error of S over ten batches of directions |
| --- | --- | --- | --- |
| 5.6 | 1.35 | 0.3010 | ±0.0077 |
| 6.5 | 1.58 | 0.3184 | ±0.0061 |
| 10.4 | 2.52 | 0.1890 | ±0.0014 |
| 11.9 | 2.87 | 0.1494 | ±0.0030 |
| 14.8 | 3.57 | 0.0955 | ±0.0023 |
| 16.2 | 3.92 | 0.0587 | ±0.0018 |
| 17.7 | 4.27 | 0.1099 | ±0.0015 |
| 19.6 | 4.74 | 0.1041 | ±0.0017 |
| 21.6 | 5.21 | 0.0997 | ±0.0016 |
| 24.9 | 6.03 | 0.0558 | ±0.0019 |

### Ordering F1-21

The phonons are the learned potential's, from a supercell of 1568 atoms. In each of 40 shells of Q, 0.25 1/Å thick, 100 vectors were drawn at random. The table gives S(Q, E) in thousandths of fm² per meV and atom, averaged over ranges of Q in 1/Å. Empty rows are skipped. Below the optical modes the scattering comes from few of the vectors, and is the least sure. Warming fills the low modes, but its thermal factor also weakens every one-phonon line, so the warm spectrum can lie under the cold one at high energies.

| Energy (meV) | 20 K, Q 0 to 2 | 20 K, Q 2 to 4 | 20 K, Q 4 to 6 | 20 K, Q 6 to 8 | 20 K, Q 8 to 10 | 300 K, Q 2 to 10 |
| --- | --- | --- | --- | --- | --- | --- |
| 0.0 to 1.0 | 0.2 | 8.5 | 99.5 | 26.6 | 55.5 | 309.5 |
| 1.0 to 1.9 | 1.4 | 28.8 | 52.0 | 128.6 | 102.6 | 383.2 |
| 1.9 to 2.9 | 4.0 | 61.7 | 132.4 | 221.5 | 339.0 | 680.7 |
| 2.9 to 3.9 | 5.8 | 70.2 | 167.0 | 267.6 | 531.9 | 740.5 |
| 3.9 to 4.9 | 6.3 | 69.3 | 190.0 | 312.5 | 467.4 | 633.4 |
| 4.9 to 5.8 | 7.6 | 85.1 | 186.8 | 338.7 | 533.7 | 594.4 |
| 5.8 to 6.8 | 7.1 | 66.1 | 159.5 | 300.2 | 440.0 | 433.5 |
| 6.8 to 7.8 | 6.2 | 59.2 | 139.4 | 259.5 | 391.5 | 335.4 |
| 7.8 to 8.7 | 5.9 | 54.5 | 129.2 | 233.0 | 369.6 | 282.2 |
| 8.7 to 9.7 | 6.3 | 57.5 | 138.4 | 256.3 | 378.7 | 274.6 |
| 9.7 to 10.7 | 5.9 | 57.1 | 141.1 | 234.0 | 374.6 | 251.6 |
| 10.7 to 11.7 | 4.7 | 40.3 | 101.4 | 176.9 | 270.5 | 174.1 |
| 11.7 to 12.6 | 4.9 | 38.3 | 98.5 | 180.8 | 271.5 | 163.6 |
| 12.6 to 13.6 | 3.6 | 30.2 | 81.2 | 147.7 | 219.3 | 126.3 |
| 13.6 to 14.6 | 3.4 | 27.8 | 75.3 | 135.5 | 198.5 | 112.5 |
| 14.6 to 15.6 | 2.5 | 21.5 | 61.9 | 106.9 | 165.3 | 87.2 |
| 15.6 to 16.5 | 0.9 | 9.9 | 25.8 | 45.5 | 70.9 | 36.7 |
| 16.5 to 17.5 | 2.6 | 21.6 | 55.5 | 103.2 | 153.4 | 79.3 |
| 17.5 to 18.5 | 3.3 | 25.8 | 68.4 | 120.4 | 191.5 | 92.0 |
| 18.5 to 19.4 | 2.8 | 19.9 | 53.4 | 93.6 | 145.8 | 66.3 |
| 19.4 to 20.4 | 2.8 | 19.0 | 49.2 | 92.8 | 129.6 | 62.0 |
| 20.4 to 21.4 | 1.1 | 6.0 | 16.8 | 32.2 | 48.0 | 22.2 |
| 21.4 to 22.4 | 2.2 | 12.1 | 32.7 | 57.7 | 83.6 | 36.9 |
| 22.4 to 23.3 | 2.2 | 11.0 | 31.4 | 55.7 | 82.8 | 34.0 |
| 24.3 to 25.3 | 1.5 | 5.4 | 15.9 | 31.7 | 42.6 | 16.8 |
| 25.3 to 26.2 | 3.8 | 15.6 | 43.4 | 85.0 | 122.5 | 45.6 |
| 26.2 to 27.2 | 1.4 | 6.0 | 15.9 | 31.6 | 47.3 | 17.2 |
| 27.2 to 28.2 | 2.5 | 9.1 | 26.8 | 54.4 | 78.3 | 27.3 |
| 28.2 to 29.2 | 1.0 | 3.6 | 11.8 | 23.0 | 31.5 | 11.4 |
| 30.1 to 31.1 | 1.0 | 3.4 | 10.1 | 18.6 | 30.2 | 11.4 |
| 31.1 to 32.1 | 1.3 | 4.9 | 12.2 | 24.9 | 37.4 | 14.2 |
| 32.1 to 33.0 | 0.9 | 3.7 | 11.1 | 19.7 | 29.4 | 11.5 |
| 33.0 to 34.0 | 1.4 | 5.1 | 13.3 | 26.7 | 37.8 | 14.2 |
| 34.0 to 35.0 | 0.6 | 2.5 | 6.1 | 13.1 | 19.0 | 7.1 |
| 35.0 to 36.0 | 0.5 | 1.9 | 5.7 | 10.7 | 16.3 | 6.1 |
| 36.0 to 36.9 | 0.5 | 1.9 | 5.0 | 11.0 | 16.1 | 5.7 |
| 36.9 to 37.9 | 0.4 | 1.8 | 5.2 | 10.3 | 16.5 | 5.6 |

These are the peaks of the mean spectrum at 20 K. A peak is a bin, 0.49 meV wide, that stands over three combined standard errors above the dip between it and any higher one. The search starts after the first bin that lies wholly above 0.1 THz, and at most the ten highest are listed.

| Energy (meV) | THz | S (fm² per meV and atom) | Standard error of S over ten batches of directions |
| --- | --- | --- | --- |
| 5.1 | 1.23 | 0.3029 | ±0.0081 |
| 7.5 | 1.82 | 0.2398 | ±0.0032 |
| 9.5 | 2.29 | 0.2261 | ±0.0045 |
| 12.4 | 3.00 | 0.1548 | ±0.0041 |
| 13.4 | 3.23 | 0.1397 | ±0.0015 |
| 15.3 | 3.70 | 0.0995 | ±0.0028 |
| 17.7 | 4.29 | 0.1223 | ±0.0015 |
| 18.7 | 4.52 | 0.1025 | ±0.0019 |
| 19.7 | 4.76 | 0.0962 | ±0.0017 |
| 22.6 | 5.46 | 0.0877 | ±0.0016 |

### Ordering F1-66

The phonons are the learned potential's, from a supercell of 1568 atoms. In each of 40 shells of Q, 0.25 1/Å thick, 100 vectors were drawn at random. The table gives S(Q, E) in thousandths of fm² per meV and atom, averaged over ranges of Q in 1/Å. Empty rows are skipped. Below the optical modes the scattering comes from few of the vectors, and is the least sure. Warming fills the low modes, but its thermal factor also weakens every one-phonon line, so the warm spectrum can lie under the cold one at high energies.

| Energy (meV) | 20 K, Q 0 to 2 | 20 K, Q 2 to 4 | 20 K, Q 4 to 6 | 20 K, Q 6 to 8 | 20 K, Q 8 to 10 | 300 K, Q 2 to 10 |
| --- | --- | --- | --- | --- | --- | --- |
| 0.0 to 1.0 | 0.3 | 7.6 | 243.7 | 42.0 | 115.5 | 674.4 |
| 1.0 to 1.9 | 1.4 | 24.7 | 49.6 | 135.2 | 97.4 | 370.9 |
| 1.9 to 2.9 | 3.7 | 63.2 | 122.0 | 192.9 | 322.2 | 642.6 |
| 2.9 to 3.9 | 5.5 | 66.5 | 176.0 | 273.8 | 515.9 | 742.9 |
| 3.9 to 4.8 | 6.8 | 70.0 | 188.4 | 318.7 | 500.0 | 655.2 |
| 4.8 to 5.8 | 7.4 | 84.5 | 185.6 | 342.9 | 514.9 | 590.8 |
| 5.8 to 6.7 | 6.9 | 64.7 | 157.5 | 283.8 | 432.4 | 426.6 |
| 6.7 to 7.7 | 6.7 | 60.8 | 146.2 | 270.2 | 398.4 | 351.5 |
| 7.7 to 8.7 | 6.5 | 59.2 | 134.2 | 252.6 | 389.8 | 303.0 |
| 8.7 to 9.6 | 6.6 | 57.7 | 140.9 | 251.2 | 388.2 | 277.8 |
| 9.6 to 10.6 | 6.6 | 61.7 | 152.7 | 260.4 | 397.2 | 273.0 |
| 10.6 to 11.6 | 3.9 | 36.1 | 88.0 | 152.8 | 239.7 | 154.8 |
| 11.6 to 12.5 | 4.6 | 35.9 | 93.3 | 172.9 | 253.5 | 155.3 |
| 12.5 to 13.5 | 4.4 | 37.6 | 98.3 | 181.5 | 266.6 | 156.0 |
| 13.5 to 14.5 | 3.4 | 29.3 | 77.2 | 136.3 | 214.3 | 117.0 |
| 14.5 to 15.4 | 2.4 | 20.0 | 61.7 | 104.0 | 164.2 | 86.5 |
| 15.4 to 16.4 | 0.7 | 7.4 | 20.5 | 36.0 | 56.5 | 29.0 |
| 16.4 to 17.4 | 2.7 | 21.7 | 55.6 | 99.4 | 151.6 | 78.5 |
| 17.4 to 18.3 | 2.8 | 22.9 | 58.9 | 104.3 | 164.4 | 79.9 |
| 18.3 to 19.3 | 3.5 | 26.1 | 69.7 | 122.5 | 188.5 | 87.9 |
| 19.3 to 20.2 | 1.9 | 13.1 | 34.2 | 65.5 | 88.9 | 41.9 |
| 20.2 to 21.2 | 2.1 | 11.6 | 32.5 | 60.2 | 87.4 | 40.5 |
| 21.2 to 22.2 | 2.2 | 12.2 | 33.4 | 58.9 | 86.6 | 38.8 |
| 22.2 to 23.1 | 2.2 | 10.9 | 30.9 | 55.8 | 82.2 | 33.0 |
| 24.1 to 25.1 | 1.4 | 7.0 | 18.5 | 34.4 | 49.6 | 20.3 |
| 25.1 to 26.0 | 3.5 | 13.8 | 39.0 | 77.0 | 112.4 | 41.6 |
| 26.0 to 27.0 | 0.2 | 0.8 | 2.2 | 5.4 | 6.5 | 2.4 |
| 27.0 to 28.0 | 2.7 | 10.3 | 30.1 | 59.6 | 87.6 | 31.2 |
| 28.0 to 28.9 | 2.2 | 8.0 | 24.4 | 50.1 | 69.7 | 24.5 |
| 29.9 to 30.9 | 1.3 | 4.4 | 11.9 | 23.1 | 38.1 | 14.2 |
| 30.9 to 31.8 | 1.1 | 4.6 | 13.6 | 25.2 | 37.3 | 14.5 |
| 31.8 to 32.8 | 0.6 | 2.4 | 6.0 | 10.5 | 17.5 | 6.5 |
| 32.8 to 33.7 | 1.1 | 4.0 | 10.7 | 21.2 | 29.3 | 11.4 |
| 33.7 to 34.7 | 0.6 | 2.6 | 7.1 | 14.2 | 19.7 | 7.5 |
| 34.7 to 35.7 | 0.7 | 3.0 | 8.0 | 16.2 | 23.7 | 8.9 |
| 35.7 to 36.6 | 0.7 | 2.9 | 7.9 | 16.9 | 24.8 | 9.0 |
| 36.6 to 37.6 | 0.4 | 1.7 | 4.7 | 10.0 | 15.8 | 5.3 |

These are the peaks of the mean spectrum at 20 K. A peak is a bin, 0.48 meV wide, that stands over three combined standard errors above the dip between it and any higher one. The search starts after the first bin that lies wholly above 0.1 THz, and at most the ten highest are listed.

| Energy (meV) | THz | S (fm² per meV and atom) | Standard error of S over ten batches of directions |
| --- | --- | --- | --- |
| 4.6 | 1.11 | 0.2947 | ±0.0085 |
| 7.5 | 1.81 | 0.2294 | ±0.0034 |
| 9.9 | 2.39 | 0.2219 | ±0.0038 |
| 12.3 | 2.97 | 0.1575 | ±0.0037 |
| 13.3 | 3.21 | 0.1559 | ±0.0020 |
| 14.2 | 3.44 | 0.1204 | ±0.0018 |
| 17.1 | 4.14 | 0.1083 | ±0.0021 |
| 19.0 | 4.60 | 0.1050 | ±0.0019 |
| 21.0 | 5.07 | 0.0638 | ±0.0017 |
| 25.8 | 6.24 | 0.0835 | ±0.0019 |

### Limits

As a test, six supercells were drawn from the harmonic phonons' own distribution of displacements, with zero-point motion. This is the rms force that the harmonic constants miss in them, as a share of the whole, at the first of 100, 300 and 600 K where it passes 40%. The test's supercell is smaller than the phonons', and has harmonic constants of its own. A large share need not shift an element's mean frequency much.

| T (K) | All atoms of ordering F1-205 | I | Br | Cu | Cr | Zn |
| --- | --- | --- | --- | --- | --- | --- |
| 600 | 36% | 31% | 35% | 52% | 31% | 43% |

| T (K) | All atoms of ordering F1-21 | Br | I | Cu | Zn | Cr |
| --- | --- | --- | --- | --- | --- | --- |
| 600 | 35% | 34% | 29% | 48% | 40% | 33% |

| T (K) | All atoms of ordering F1-66 | I | Br | Cu | Zn | Cr |
| --- | --- | --- | --- | --- | --- | --- |
| 600 | 36% | 42% | 33% | 49% | 41% | 31% |

The bars cover the sampling alone. Incoherent scattering, absorption, scattering by several phonons and the modes' widths are left out, as is which Q and E an instrument can reach. For Cu in ordering F1-205 52% of the rms force isn't harmonic at 600 K, so that element's motion is rough from there. For Cu in ordering F1-21 48% of the rms force isn't harmonic at 600 K, so that element's motion is rough from there. For Cu in ordering F1-66 49% of the rms force isn't harmonic at 600 K, so that element's motion is rough from there. No separate long-range electric term is added to the phonons, so the splitting of longitudinal from transverse optical modes is missing at Γ and rough near it. The potential has no spins, and magnetic scattering is left out.

## Powder patterns and thermal motion of polymorph F1

DFT here is VASP in r²SCAN+rVV10.

The phonons here are calculated in the learned interatomic potential that was used for the structure search.

A powder pattern is how a laboratory would recognise the phase. The lines' places follow from the cell by Bragg's law, λ = 2d sin θ, and their strengths from the structure factor F = Σ f·exp(−2π² g·U·g)·exp(2πi g·r), summed over the atoms. Here g is the reciprocal vector of length 1/d, r an atom's place, U its tensor of mean square displacements, and f its scattering strength. For X-rays f starts at the atomic number and falls with sin θ/λ, and for neutrons it's a fixed length, which doesn't grow with the atomic number. Both come from standard tables for neutral, natural atoms. The wavelength is set to λ = 1.5406 Å (copper Kα₁) throughout.

Polymorph F1 is an ensemble of orderings. Patterns were simulated for ordering F1-205 (P1, 28 atoms), ordering F1-21 (P1, 28 atoms) and ordering F1-66 (P1, 28 atoms), which stand for 52%, 31% and 12% of its weight at 300 K, each for itself and for any uncalculated orderings that are assigned to it. The drawn pattern is their sum with those weights. Each is a periodic ordering, so disorder within a crystal isn't included.

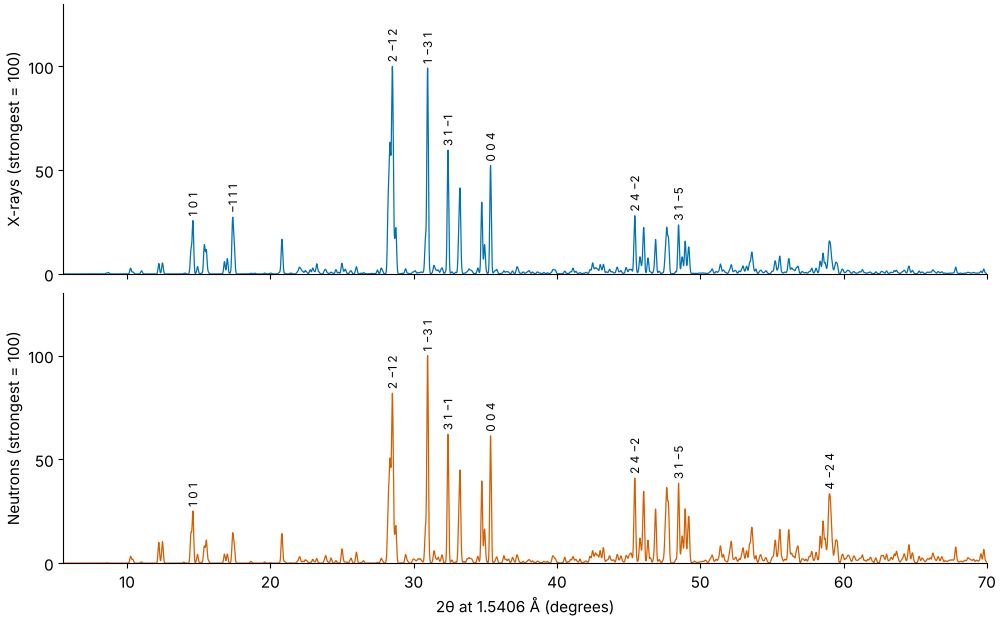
The calculated powder pattern of ordering F1-205, ordering F1-21 and ordering F1-66, added by their weights as separate crystallites, for X-rays (top) and neutrons (bottom). Lines are given a full width of 0.12°, and some strong peaks are labelled, in the conventional cell of ordering F1-205, by the reflection that adds the most at their top.

### Ordering F1-205

DFT's static cell, in P1, has a = 8.714, b = 9.017 and c = 10.905 Å, with α = 109.5°, β = 99.4° and γ = 91.1°. The thermal strain comes from the learned potential's phonons in twelve strained cells. To first order it is the elastic compliance times Σ E·γ/V, where E is a mode's energy with its zero-point part, γ its Grüneisen tensor and V the volume. At 300 K that gives 0.63%, 0.75% and 0.24% along a, b and c. The cell then has a = 8.768, b = 9.085 and c = 10.932 Å, with α = 109.4°, β = 99.2° and γ = 91.4°, which is 1.7% larger in volume. The fractional coordinates are left as DFT's.

#### Thermal motion

An atom of mass m has U = Σ E·e·e*/(m·ω²), averaged over the mesh's wave vectors and summed over the branches, where E is a mode's energy with its zero-point part and e the atom's part of its eigenvector. These come from the learned potential's harmonic phonons, on a mesh of 8×8×8. A finite mesh misses a little of the longest waves' motion. At 300 K the distinct sites have the following, in Å², with B = 8π²U for the mean.

| Element and Wyckoff letter | x | y | z | Least U | Middle | Greatest | Mean U | B |
| --- | --- | --- | --- | --- | --- | --- | --- | --- |
| I a | 0.3328 | 0.8656 | 0.5720 | 0.0156 | 0.0193 | 0.0252 | 0.0201 | 1.58 |
| Br a | 0.9564 | 0.0567 | 0.5898 | 0.0130 | 0.0149 | 0.0270 | 0.0183 | 1.45 |
| Br a | 0.9024 | 0.4335 | 0.8253 | 0.0145 | 0.0161 | 0.0259 | 0.0188 | 1.49 |
| I a | 0.1289 | 0.5031 | 0.5969 | 0.0149 | 0.0166 | 0.0285 | 0.0200 | 1.58 |
| Br a | 0.9683 | 0.6833 | 0.3469 | 0.0130 | 0.0193 | 0.0314 | 0.0212 | 1.68 |
| Br a | 0.7932 | 0.2884 | 0.3491 | 0.0145 | 0.0175 | 0.0306 | 0.0209 | 1.65 |
| I a | 0.2231 | 0.0864 | 0.3357 | 0.0141 | 0.0181 | 0.0318 | 0.0214 | 1.69 |
| Br a | 0.1018 | 0.9167 | 0.8383 | 0.0134 | 0.0156 | 0.0206 | 0.0165 | 1.31 |
| Br a | 0.7634 | 0.6980 | 0.6126 | 0.0146 | 0.0158 | 0.0229 | 0.0178 | 1.41 |
| I a | 0.0575 | 0.2936 | 0.1016 | 0.0126 | 0.0155 | 0.0237 | 0.0173 | 1.36 |
| Cu a | 0.8448 | 0.3852 | 0.5888 | 0.0150 | 0.0177 | 0.0260 | 0.0196 | 1.55 |
| Cu a | 0.2156 | 0.8001 | 0.3299 | 0.0168 | 0.0177 | 0.0403 | 0.0249 | 1.97 |
| Cr a | 0.0370 | 0.7878 | 0.5916 | 0.0116 | 0.0136 | 0.0160 | 0.0137 | 1.08 |
| Cr a | 0.0028 | 0.1781 | 0.8365 | 0.0114 | 0.0136 | 0.0153 | 0.0134 | 1.06 |
| Br a | 0.8723 | 0.8384 | 0.0577 | 0.0194 | 0.0213 | 0.0380 | 0.0262 | 2.07 |
| Br a | 0.4569 | 0.1260 | 0.0877 | 0.0127 | 0.0155 | 0.0252 | 0.0178 | 1.41 |
| Br a | 0.4214 | 0.4580 | 0.3428 | 0.0124 | 0.0159 | 0.0269 | 0.0184 | 1.45 |
| Br a | 0.6253 | 0.4788 | 0.0855 | 0.0139 | 0.0172 | 0.0313 | 0.0208 | 1.64 |
| Br a | 0.4863 | 0.7232 | 0.8639 | 0.0184 | 0.0205 | 0.0343 | 0.0244 | 1.93 |
| Br a | 0.2784 | 0.2849 | 0.8496 | 0.0135 | 0.0155 | 0.0246 | 0.0179 | 1.41 |
| Br a | 0.7251 | 0.1005 | 0.8434 | 0.0152 | 0.0174 | 0.0279 | 0.0202 | 1.59 |
| Br a | 0.6052 | 0.9190 | 0.3119 | 0.0145 | 0.0184 | 0.0246 | 0.0192 | 1.52 |
| Br a | 0.2612 | 0.6553 | 0.1097 | 0.0145 | 0.0172 | 0.0236 | 0.0184 | 1.46 |
| Br a | 0.5769 | 0.2816 | 0.5774 | 0.0141 | 0.0182 | 0.0309 | 0.0211 | 1.66 |
| Cr a | 0.3540 | 0.3895 | 0.0978 | 0.0117 | 0.0130 | 0.0154 | 0.0134 | 1.06 |
| Zn a | 0.7361 | 0.8342 | 0.8445 | 0.0165 | 0.0207 | 0.0299 | 0.0224 | 1.77 |
| Zn a | 0.6165 | 0.7476 | 0.0876 | 0.0168 | 0.0186 | 0.0320 | 0.0224 | 1.77 |
| Cr a | 0.5167 | 0.1907 | 0.3322 | 0.0122 | 0.0133 | 0.0161 | 0.0138 | 1.09 |

| T (K) | Mean U of I | Mean U of Br | Mean U of Cu | Mean U of Cr | Mean U of Zn |
| --- | --- | --- | --- | --- | --- |
| 0 | 0.0020 | 0.0025 | 0.0029 | 0.0020 | 0.0028 |
| 100 | 0.0068 | 0.0070 | 0.0079 | 0.0051 | 0.0080 |
| 200 | 0.0132 | 0.0134 | 0.0150 | 0.0093 | 0.0151 |
| 300 | 0.0197 | 0.0199 | 0.0223 | 0.0136 | 0.0224 |
| 400 | 0.0262 | 0.0264 | 0.0295 | 0.0180 | 0.0298 |
| 600 | 0.0392 | 0.0395 | 0.0442 | 0.0268 | 0.0445 |
| 900 | 0.0587 | 0.0592 | 0.0662 | 0.0401 | 0.0667 |

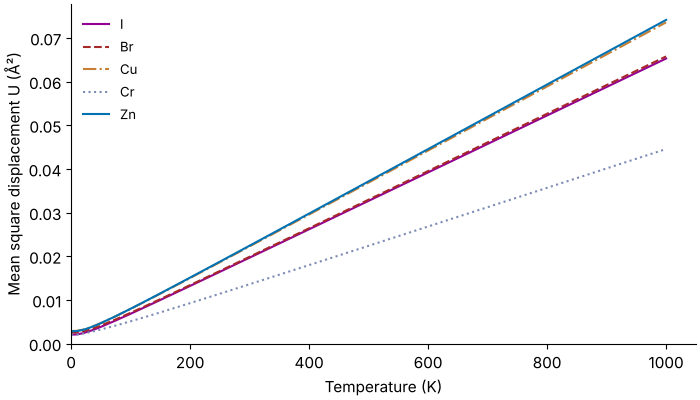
The harmonic mean square displacement along one direction in ordering F1-205, averaged over directions and over each element's atoms. What remains at 0 K is zero-point motion.

#### The strongest X-ray line, worked through

For 1 −3 1, d = 2.8839 Å, so 2θ = 30.98° and sin θ/λ = 0.1734 per Å. Each element's sum is over its atoms in the calculated cell of 28, and holds their phases and thermal factors.

| Element | f (electrons) | Sum, real part | Imaginary part |
| --- | --- | --- | --- |
| I | 44.09 | −0.594 | 3.668 |
| Br | 28.97 | −3.305 | 12.601 |
| Cu | 24.51 | 0.409 | 1.672 |
| Cr | 19.19 | −0.783 | 3.775 |
| Zn | 25.25 | −0.088 | 0.674 |

Adding f times each sum gives |F| = 669.8 electrons. The line's strength is |F|² times the number of equivalent reflections, 2, times the Lorentz and polarisation factor (1 + cos²2θ)/(sin²θ·cos θ) = 25.2. Neutrons have the same form without the factor 1 + cos²2θ.

#### Lines

From 2θ = 3.1° to 70°, 212 distinct reflections reach 1% of the strongest for X-rays or for neutrons. These are the 150 strongest. Reflections that overlap are listed apart.

| h k l | d (Å) | 2θ (°) | Equivalents | X-ray F (electrons) | X-ray strength (strongest = 100) | Neutron F (fm) | Neutron strength (strongest = 100) |
| --- | --- | --- | --- | --- | --- | --- | --- |
| 1 0 0 | 8.6257 | 10.25 | 2 | 44.8 | 4.4 | 10.7 | 5.2 |
| 0 1 −1 | 8.0176 | 11.03 | 2 | 31.0 | 1.8 | 2.9 | 0.3 |
| 1 0 −1 | 7.2376 | 12.22 | 2 | 72.1 | 8.0 | 22.2 | 15.9 |
| 1 1 −1 | 6.0623 | 14.60 | 2 | 89.9 | 8.6 | 24.8 | 13.9 |
| 1 0 1 | 6.0602 | 14.61 | 2 | 169.8 | 30.8 | 33.0 | 24.6 |
| 1 −1 1 | 5.6995 | 15.53 | 2 | 136.6 | 17.6 | 28.9 | 16.7 |
| 0 1 1 | 5.6496 | 15.67 | 2 | 35.5 | 1.2 | 10.2 | 2.0 |
| 0 1 −2 | 5.2110 | 17.00 | 2 | 122.8 | 11.8 | 20.4 | 7.0 |
| −1 1 1 | 5.1018 | 17.37 | 2 | 229.3 | 39.4 | 36.0 | 20.8 |
| 0 2 0 | 4.2680 | 20.80 | 2 | 151.6 | 11.9 | 33.9 | 13.0 |
| 1 −2 1 | 4.0230 | 22.08 | 2 | 28.3 | 0.4 | 13.5 | 1.8 |
| 0 2 −2 | 4.0088 | 22.16 | 2 | 70.1 | 2.2 | 5.6 | 0.3 |
| 1 −2 0 | 3.9599 | 22.43 | 2 | 68.2 | 2.1 | 13.5 | 1.8 |
| 2 1 −1 | 3.9001 | 22.78 | 2 | 86.9 | 3.2 | 8.6 | 0.7 |
| 0 1 2 | 3.8243 | 23.24 | 2 | 137.7 | 7.8 | 19.8 | 3.6 |
| 2 1 0 | 3.7255 | 23.87 | 2 | 74.5 | 2.2 | 24.2 | 5.1 |
| 2 0 −2 | 3.6188 | 24.58 | 2 | 95.3 | 3.3 | 15.4 | 1.9 |
| 2 1 −2 | 3.5606 | 24.99 | 2 | 145.8 | 7.5 | 33.2 | 8.7 |
| 1 −2 2 | 3.5525 | 25.05 | 2 | 53.1 | 1.0 | 20.9 | 3.4 |
| 0 2 1 | 3.5269 | 25.23 | 2 | 100.8 | 3.5 | 10.5 | 0.9 |
| −1 2 1 | 3.4260 | 25.99 | 2 | 74.5 | 1.8 | 21.2 | 3.3 |
| 0 2 −3 | 3.2436 | 27.48 | 2 | 103.2 | 3.1 | 9.6 | 0.6 |
| 1 2 −3 | 3.1490 | 28.32 | 2 | 416.9 | 47.0 | 76.2 | 36.2 |
| 1 −1 3 | 3.1481 | 28.33 | 2 | 209.6 | 11.9 | 35.9 | 8.0 |
| −2 1 2 | 3.1420 | 28.38 | 2 | 450.4 | 54.5 | 85.6 | 45.5 |
| 2 −1 2 | 3.1265 | 28.53 | 2 | 471.4 | 59.1 | 91.0 | 50.9 |
| 1 2 1 | 3.1240 | 28.55 | 2 | 419.1 | 46.6 | 77.7 | 37.1 |
| 2 2 −2 | 3.0312 | 29.44 | 2 | 113.8 | 3.2 | 29.5 | 5.1 |
| 1 −2 3 | 2.9345 | 30.44 | 2 | 60.0 | 0.8 | 23.6 | 3.0 |
| −2 2 1 | 2.9250 | 30.54 | 2 | 70.6 | 1.1 | 17.9 | 1.7 |
| 1 −3 1 | 2.8839 | 30.98 | 2 | 669.8 | 100.0 | 137.9 | 100.0 |
| 0 3 0 | 2.8453 | 31.41 | 2 | 128.6 | 3.6 | 30.0 | 4.6 |
| 0 1 3 | 2.8300 | 31.59 | 2 | 89.6 | 1.7 | 19.4 | 1.9 |
| 1 3 −1 | 2.8195 | 31.71 | 2 | 100.7 | 2.2 | 23.1 | 2.7 |
| −1 2 2 | 2.8165 | 31.74 | 2 | 57.0 | 0.7 | 19.0 | 1.8 |
| 1 3 −2 | 2.8036 | 31.89 | 2 | 104.1 | 2.3 | 17.4 | 1.5 |
| 3 1 −1 | 2.7612 | 32.40 | 2 | 685.4 | 95.1 | 143.1 | 99.1 |
| −3 1 1 | 2.7396 | 32.66 | 2 | 79.3 | 1.3 | 20.6 | 2.0 |
| 3 −1 1 | 2.6548 | 33.73 | 2 | 73.3 | 1.0 | 26.3 | 3.1 |
| 3 0 1 | 2.6455 | 33.86 | 2 | 130.5 | 3.1 | 28.3 | 3.6 |
| 1 3 0 | 2.6370 | 33.97 | 2 | 92.1 | 1.5 | 21.9 | 2.1 |
| 1 3 −3 | 2.5986 | 34.49 | 2 | 138.9 | 3.4 | 30.4 | 4.0 |
| 0 0 4 | 2.5359 | 35.37 | 2 | 702.2 | 82.5 | 153.0 | 96.3 |
| 1 −3 3 | 2.5094 | 35.75 | 2 | 102.1 | 1.7 | 25.1 | 2.5 |
| −1 3 1 | 2.5045 | 35.83 | 2 | 95.3 | 1.5 | 25.1 | 2.5 |
| 2 −3 0 | 2.4724 | 36.31 | 2 | 101.9 | 1.6 | 31.1 | 3.8 |
| 2 3 −2 | 2.4526 | 36.61 | 2 | 92.2 | 1.3 | 26.8 | 2.8 |
| 2 3 −1 | 2.4333 | 36.91 | 2 | 99.6 | 1.5 | 28.3 | 3.0 |
| 3 2 −1 | 2.4162 | 37.18 | 2 | 117.1 | 2.1 | 24.8 | 2.3 |
| 3 0 −3 | 2.4125 | 37.24 | 2 | 140.5 | 2.9 | 28.7 | 3.1 |
| 3 2 −2 | 2.4080 | 37.31 | 2 | 112.7 | 1.9 | 20.7 | 1.6 |
| −3 1 3 | 2.2230 | 40.55 | 2 | 109.6 | 1.5 | 35.7 | 4.1 |
| 1 −4 1 | 2.2025 | 40.94 | 2 | 97.5 | 1.2 | 23.6 | 1.8 |
| 1 −4 2 | 2.1936 | 41.12 | 2 | 131.2 | 2.1 | 27.1 | 2.3 |
| 1 1 −5 | 2.1686 | 41.61 | 2 | 72.6 | 0.6 | 28.3 | 2.4 |
| 4 −1 0 | 2.1338 | 42.32 | 2 | 140.3 | 2.2 | 30.9 | 2.8 |
| 4 0 −2 | 2.1254 | 42.50 | 2 | 238.4 | 6.3 | 48.3 | 6.9 |
| 1 4 −3 | 2.1187 | 42.64 | 2 | 95.5 | 1.0 | 25.8 | 2.0 |
| 4 1 −1 | 2.1155 | 42.71 | 2 | 82.8 | 0.8 | 29.2 | 2.5 |
| 4 1 −2 | 2.0922 | 43.21 | 2 | 118.2 | 1.5 | 36.1 | 3.7 |
| 1 −4 3 | 2.0900 | 43.25 | 2 | 238.0 | 6.1 | 55.4 | 8.8 |
| 1 0 −5 | 2.0581 | 43.96 | 2 | 82.9 | 0.7 | 28.4 | 2.3 |
| 3 3 −1 | 2.0461 | 44.23 | 2 | 122.8 | 1.5 | 29.0 | 2.3 |
| 3 3 −3 | 2.0208 | 44.81 | 2 | 190.0 | 3.6 | 38.4 | 4.0 |
| 1 −1 5 | 2.0049 | 45.19 | 2 | 162.9 | 2.6 | 42.5 | 4.8 |
| 2 4 −2 | 1.9956 | 45.41 | 2 | 561.4 | 30.2 | 131.0 | 45.1 |
| 4 −2 0 | 1.9933 | 45.47 | 2 | 471.2 | 21.2 | 106.6 | 29.8 |
| 2 −4 0 | 1.9799 | 45.79 | 2 | 255.2 | 6.1 | 56.0 | 8.1 |
| −1 4 1 | 1.9570 | 46.36 | 2 | 260.0 | 6.2 | 59.3 | 8.9 |
| 4 2 −2 | 1.9500 | 46.53 | 2 | 128.5 | 1.5 | 39.0 | 3.8 |
| 0 2 4 | 1.9121 | 47.51 | 2 | 168.2 | 2.4 | 46.1 | 5.2 |
| 1 −3 5 | 1.9065 | 47.66 | 2 | 534.6 | 24.6 | 126.0 | 38.5 |
| −1 3 3 | 1.9022 | 47.78 | 2 | 509.7 | 22.2 | 121.8 | 35.8 |
| 1 0 5 | 1.9008 | 47.81 | 2 | 209.4 | 3.7 | 53.4 | 6.9 |
| 3 1 −5 | 1.8763 | 48.48 | 2 | 518.4 | 22.2 | 123.4 | 35.9 |
| 4 0 2 | 1.8683 | 48.70 | 2 | 225.7 | 4.2 | 48.3 | 5.5 |
| −1 1 5 | 1.8668 | 48.74 | 2 | 144.0 | 1.7 | 30.1 | 2.1 |
| 4 2 0 | 1.8627 | 48.85 | 2 | 86.1 | 0.6 | 27.6 | 1.8 |
| 3 1 3 | 1.8592 | 48.95 | 2 | 548.1 | 24.3 | 131.8 | 40.2 |
| 2 1 4 | 1.8517 | 49.17 | 2 | 76.9 | 0.5 | 29.5 | 2.0 |
| 3 2 −5 | 1.8486 | 49.25 | 2 | 156.1 | 1.9 | 36.9 | 3.1 |
| 3 3 1 | 1.7943 | 50.85 | 2 | 142.3 | 1.5 | 28.5 | 1.8 |
| 4 2 −4 | 1.7803 | 51.27 | 2 | 118.5 | 1.0 | 34.0 | 2.5 |
| 2 −4 4 | 1.7762 | 51.40 | 2 | 280.2 | 5.7 | 65.4 | 9.1 |
| −1 4 2 | 1.7741 | 51.47 | 2 | 179.1 | 2.3 | 44.6 | 4.2 |
| 3 4 −2 | 1.7697 | 51.61 | 2 | 78.6 | 0.4 | 31.5 | 2.1 |
| 2 2 −6 | 1.7563 | 52.03 | 2 | 136.8 | 1.3 | 40.0 | 3.3 |
| 4 1 2 | 1.7538 | 52.11 | 2 | 110.9 | 0.9 | 35.1 | 2.6 |
| 2 1 −6 | 1.7520 | 52.17 | 2 | 196.5 | 2.7 | 55.8 | 6.5 |
| 1 −4 5 | 1.7421 | 52.48 | 2 | 134.7 | 1.3 | 34.0 | 2.4 |
| 1 5 −1 | 1.7299 | 52.88 | 2 | 177.4 | 2.1 | 40.9 | 3.4 |
| 4 −3 2 | 1.7270 | 52.98 | 2 | 173.0 | 2.0 | 45.3 | 4.2 |
| 0 5 −4 | 1.7128 | 53.45 | 2 | 254.8 | 4.3 | 54.0 | 5.8 |
| −4 1 4 | 1.7110 | 53.51 | 2 | 169.2 | 1.9 | 41.0 | 3.4 |
| −3 4 1 | 1.7094 | 53.57 | 2 | 293.9 | 5.7 | 68.3 | 9.3 |
| 3 −4 3 | 1.7084 | 53.60 | 2 | 313.9 | 6.5 | 73.5 | 10.8 |
| 0 5 0 | 1.7072 | 53.64 | 2 | 240.3 | 3.8 | 50.6 | 5.1 |
| −3 1 5 | 1.6922 | 54.16 | 2 | 98.2 | 0.6 | 28.9 | 1.6 |
| 2 3 −6 | 1.6901 | 54.23 | 2 | 104.9 | 0.7 | 31.0 | 1.9 |
| 5 −1 1 | 1.6655 | 55.10 | 2 | 107.7 | 0.7 | 30.6 | 1.8 |
| 4 3 −4 | 1.6627 | 55.20 | 2 | 279.0 | 4.8 | 63.6 | 7.7 |
| 5 0 −3 | 1.6610 | 55.26 | 2 | 327.5 | 6.6 | 79.6 | 12.0 |
| 2 5 −3 | 1.6565 | 55.42 | 2 | 135.2 | 1.1 | 32.0 | 1.9 |
| −4 3 2 | 1.6556 | 55.46 | 2 | 189.0 | 2.2 | 48.4 | 4.4 |
| 4 3 0 | 1.6531 | 55.55 | 2 | 293.7 | 5.2 | 69.5 | 9.1 |
| 5 0 1 | 1.6528 | 55.56 | 2 | 351.2 | 7.5 | 87.1 | 14.3 |
| −5 2 1 | 1.6369 | 56.15 | 2 | 206.3 | 2.5 | 63.4 | 7.4 |
| 0 3 4 | 1.6359 | 56.18 | 2 | 160.0 | 1.5 | 45.4 | 3.8 |
| 2 3 3 | 1.6355 | 56.20 | 2 | 108.0 | 0.7 | 31.7 | 1.9 |
| −2 2 5 | 1.6207 | 56.75 | 2 | 106.7 | 0.7 | 29.9 | 1.6 |
| −2 3 4 | 1.6197 | 56.80 | 2 | 121.2 | 0.8 | 39.8 | 2.9 |
| 2 5 −4 | 1.6119 | 57.10 | 2 | 171.1 | 1.7 | 39.7 | 2.8 |
| −5 1 3 | 1.6045 | 57.38 | 2 | 129.4 | 0.9 | 35.8 | 2.3 |
| 4 2 2 | 1.5989 | 57.60 | 2 | 121.5 | 0.8 | 35.4 | 2.2 |
| 1 5 −5 | 1.5943 | 57.78 | 2 | 198.3 | 2.2 | 47.7 | 4.0 |
| 2 4 −6 | 1.5745 | 58.58 | 2 | 458.9 | 11.3 | 118.0 | 24.1 |
| −4 2 4 | 1.5710 | 58.72 | 2 | 358.4 | 6.9 | 89.3 | 13.8 |
| 4 −2 4 | 1.5633 | 59.04 | 2 | 404.0 | 8.6 | 101.6 | 17.7 |
| 2 4 2 | 1.5620 | 59.10 | 2 | 450.9 | 10.7 | 117.6 | 23.7 |
| 1 3 4 | 1.5613 | 59.13 | 2 | 108.4 | 0.6 | 31.7 | 1.7 |
| 1 2 −7 | 1.5613 | 59.13 | 2 | 241.7 | 3.1 | 53.2 | 4.8 |
| −2 1 6 | 1.5593 | 59.21 | 2 | 254.8 | 3.4 | 58.8 | 5.9 |
| 2 −1 6 | 1.5536 | 59.45 | 2 | 293.0 | 4.5 | 71.2 | 8.6 |
| 1 2 5 | 1.5521 | 59.51 | 2 | 248.6 | 3.2 | 57.5 | 5.6 |
| 2 5 0 | 1.5436 | 59.87 | 2 | 201.1 | 2.1 | 45.9 | 3.5 |
| −4 3 3 | 1.5416 | 59.96 | 2 | 160.2 | 1.3 | 37.3 | 2.3 |
| −3 2 5 | 1.5376 | 60.13 | 2 | 110.3 | 0.6 | 34.9 | 2.0 |
| 1 3 −7 | 1.5323 | 60.36 | 2 | 157.4 | 1.2 | 41.2 | 2.8 |
| 3 −5 0 | 1.5253 | 60.67 | 2 | 114.2 | 0.6 | 33.4 | 1.8 |
| 3 5 −3 | 1.5235 | 60.74 | 2 | 116.2 | 0.7 | 36.9 | 2.2 |
| 4 −3 4 | 1.5125 | 61.23 | 2 | 119.2 | 0.7 | 33.8 | 1.9 |
| −5 3 1 | 1.5104 | 61.33 | 2 | 187.6 | 1.7 | 42.9 | 3.0 |
| 4 1 −6 | 1.5028 | 61.67 | 2 | 100.3 | 0.5 | 34.9 | 2.0 |
| 4 2 −6 | 1.4977 | 61.90 | 2 | 106.8 | 0.5 | 40.0 | 2.6 |
| 0 6 −1 | 1.4801 | 62.72 | 2 | 114.6 | 0.6 | 33.1 | 1.7 |
| 3 3 3 | 1.4743 | 63.00 | 2 | 146.7 | 1.0 | 41.6 | 2.7 |
| 4 0 −6 | 1.4629 | 63.55 | 2 | 166.0 | 1.2 | 40.4 | 2.5 |
| −4 4 2 | 1.4625 | 63.57 | 2 | 99.0 | 0.4 | 33.4 | 1.7 |
| 1 4 −7 | 1.4601 | 63.68 | 2 | 140.3 | 0.9 | 43.3 | 2.9 |
| 5 −2 3 | 1.4598 | 63.70 | 2 | 155.6 | 1.1 | 51.0 | 4.0 |
| 2 5 1 | 1.4479 | 64.28 | 2 | 139.7 | 0.9 | 39.1 | 2.3 |
| 2 −6 2 | 1.4419 | 64.58 | 2 | 282.5 | 3.5 | 70.4 | 7.4 |
| 3 3 −7 | 1.4283 | 65.27 | 2 | 161.0 | 1.1 | 40.2 | 2.4 |
| 5 −3 3 | 1.4102 | 66.22 | 2 | 212.1 | 1.8 | 51.9 | 3.9 |
| 2 6 −2 | 1.4097 | 66.24 | 2 | 112.1 | 0.5 | 34.6 | 1.7 |
| −2 4 4 | 1.4083 | 66.32 | 2 | 153.1 | 1.0 | 39.6 | 2.3 |
| 1 −4 7 | 1.4033 | 66.58 | 2 | 127.2 | 0.7 | 38.0 | 2.1 |
| 6 2 −2 | 1.3806 | 67.83 | 2 | 333.0 | 4.3 | 88.3 | 10.9 |
| 6 0 −4 | 1.3587 | 69.07 | 2 | 110.5 | 0.5 | 36.1 | 1.8 |
| 3 −6 1 | 1.3502 | 69.57 | 2 | 94.8 | 0.3 | 34.6 | 1.6 |

### Ordering F1-21

DFT's static cell, in P1, has a = 8.540, b = 9.001 and c = 10.993 Å, with α = 109.3°, β = 97.3° and γ = 92.1°. The thermal strain comes from the learned potential's phonons in twelve strained cells. To first order it is the elastic compliance times Σ E·γ/V, where E is a mode's energy with its zero-point part, γ its Grüneisen tensor and V the volume. At 300 K that gives 0.48%, 0.73% and 0.53% along a, b and c. The cell then has a = 8.580, b = 9.067 and c = 11.051 Å, with α = 109.3°, β = 97.2° and γ = 92.4°, which is 1.7% larger in volume. The fractional coordinates are left as DFT's.

#### Thermal motion

An atom of mass m has U = Σ E·e·e*/(m·ω²), averaged over the mesh's wave vectors and summed over the branches, where E is a mode's energy with its zero-point part and e the atom's part of its eigenvector. These come from the learned potential's harmonic phonons, on a mesh of 8×8×8. A finite mesh misses a little of the longest waves' motion. At 300 K the distinct sites have the following, in Å², with B = 8π²U for the mean.

| Element and Wyckoff letter | x | y | z | Least U | Middle | Greatest | Mean U | B |
| --- | --- | --- | --- | --- | --- | --- | --- | --- |
| Br a | 0.3340 | 0.8461 | 0.5668 | 0.0136 | 0.0202 | 0.0297 | 0.0212 | 1.67 |
| Br a | 0.9774 | 0.0575 | 0.5955 | 0.0130 | 0.0159 | 0.0263 | 0.0184 | 1.45 |
| Br a | 0.9286 | 0.4369 | 0.8268 | 0.0148 | 0.0159 | 0.0274 | 0.0194 | 1.53 |
| Br a | 0.1234 | 0.5189 | 0.5918 | 0.0154 | 0.0168 | 0.0260 | 0.0194 | 1.53 |
| Br a | 0.9855 | 0.6930 | 0.3487 | 0.0130 | 0.0184 | 0.0322 | 0.0212 | 1.67 |
| I a | 0.8067 | 0.2785 | 0.3432 | 0.0136 | 0.0161 | 0.0272 | 0.0190 | 1.50 |
| Br a | 0.2190 | 0.0992 | 0.3483 | 0.0136 | 0.0178 | 0.0301 | 0.0205 | 1.62 |
| Br a | 0.1058 | 0.9091 | 0.8347 | 0.0130 | 0.0168 | 0.0210 | 0.0169 | 1.34 |
| Br a | 0.7669 | 0.7037 | 0.6083 | 0.0133 | 0.0159 | 0.0231 | 0.0174 | 1.38 |
| Br a | 0.0685 | 0.2852 | 0.0796 | 0.0131 | 0.0171 | 0.0314 | 0.0205 | 1.62 |
| Cu a | 0.8592 | 0.3990 | 0.5955 | 0.0154 | 0.0168 | 0.0267 | 0.0196 | 1.55 |
| Zn a | 0.2382 | 0.8306 | 0.3420 | 0.0152 | 0.0198 | 0.0353 | 0.0235 | 1.85 |
| Cr a | 0.0517 | 0.7856 | 0.5915 | 0.0110 | 0.0130 | 0.0158 | 0.0133 | 1.05 |
| Cr a | 0.0168 | 0.1777 | 0.8385 | 0.0123 | 0.0129 | 0.0161 | 0.0138 | 1.09 |
| I a | 0.8480 | 0.8517 | 0.0719 | 0.0127 | 0.0183 | 0.0248 | 0.0186 | 1.47 |
| Br a | 0.4631 | 0.0554 | 0.0919 | 0.0131 | 0.0141 | 0.0257 | 0.0176 | 1.39 |
| Br a | 0.4030 | 0.4310 | 0.3207 | 0.0145 | 0.0164 | 0.0255 | 0.0188 | 1.48 |
| I a | 0.6287 | 0.4976 | 0.0849 | 0.0138 | 0.0152 | 0.0269 | 0.0186 | 1.47 |
| Br a | 0.4772 | 0.6973 | 0.8463 | 0.0130 | 0.0183 | 0.0272 | 0.0195 | 1.54 |
| Br a | 0.2987 | 0.2715 | 0.8486 | 0.0138 | 0.0180 | 0.0339 | 0.0219 | 1.73 |
| Br a | 0.7280 | 0.1052 | 0.8460 | 0.0149 | 0.0167 | 0.0273 | 0.0196 | 1.55 |
| Br a | 0.5911 | 0.9071 | 0.3355 | 0.0132 | 0.0156 | 0.0210 | 0.0166 | 1.31 |
| Br a | 0.2614 | 0.6942 | 0.1090 | 0.0125 | 0.0162 | 0.0224 | 0.0171 | 1.35 |
| I a | 0.5657 | 0.2982 | 0.5945 | 0.0128 | 0.0176 | 0.0292 | 0.0198 | 1.57 |
| Cu a | 0.3440 | 0.3786 | 0.0858 | 0.0152 | 0.0168 | 0.0262 | 0.0194 | 1.53 |
| Zn a | 0.7267 | 0.8344 | 0.8356 | 0.0148 | 0.0190 | 0.0319 | 0.0219 | 1.73 |
| Cr a | 0.5406 | 0.7851 | 0.0901 | 0.0109 | 0.0122 | 0.0147 | 0.0126 | 0.99 |
| Cr a | 0.5024 | 0.1762 | 0.3348 | 0.0120 | 0.0127 | 0.0146 | 0.0131 | 1.03 |

| T (K) | Mean U of Br | Mean U of I | Mean U of Cu | Mean U of Zn | Mean U of Cr |
| --- | --- | --- | --- | --- | --- |
| 0 | 0.0024 | 0.0020 | 0.0027 | 0.0029 | 0.0020 |
| 100 | 0.0068 | 0.0066 | 0.0070 | 0.0081 | 0.0050 |
| 200 | 0.0129 | 0.0128 | 0.0132 | 0.0153 | 0.0090 |
| 300 | 0.0191 | 0.0190 | 0.0195 | 0.0227 | 0.0132 |
| 400 | 0.0254 | 0.0253 | 0.0259 | 0.0301 | 0.0174 |
| 600 | 0.0380 | 0.0379 | 0.0387 | 0.0450 | 0.0260 |
| 900 | 0.0569 | 0.0568 | 0.0580 | 0.0675 | 0.0389 |

#### The strongest X-ray line, worked through

For 1 −3 1, d = 2.8857 Å, so 2θ = 30.96° and sin θ/λ = 0.1733 per Å. Each element's sum is over its atoms in the calculated cell of 28, and holds their phases and thermal factors.

| Element | f (electrons) | Sum, real part | Imaginary part |
| --- | --- | --- | --- |
| Br | 28.98 | −4.004 | 12.652 |
| I | 44.10 | −0.909 | 3.453 |
| Cu | 24.51 | −0.302 | 1.845 |
| Zn | 25.25 | 1.688 | 0.844 |
| Cr | 19.20 | −1.145 | 3.667 |

Adding f times each sum gives |F| = 671.2 electrons. The line's strength is |F|² times the number of equivalent reflections, 2, times the Lorentz and polarisation factor (1 + cos²2θ)/(sin²θ·cos θ) = 25.3. Neutrons have the same form without the factor 1 + cos²2θ.

#### Lines

From 2θ = 3.1° to 70°, 188 distinct reflections reach 1% of the strongest for X-rays or for neutrons. These are the 150 strongest. Reflections that overlap are listed apart.

| h k l | d (Å) | 2θ (°) | Equivalents | X-ray F (electrons) | X-ray strength (strongest = 100) | Neutron F (fm) | Neutron strength (strongest = 100) |
| --- | --- | --- | --- | --- | --- | --- | --- |
| 1 0 0 | 8.4792 | 10.42 | 2 | 31.1 | 2.0 | 8.7 | 3.1 |
| 1 0 −1 | 7.0829 | 12.49 | 2 | 88.1 | 11.3 | 26.0 | 19.5 |
| 1 0 1 | 6.1225 | 14.46 | 2 | 144.0 | 22.5 | 37.0 | 29.5 |
| 1 1 −1 | 5.9288 | 14.93 | 2 | 84.3 | 7.2 | 18.8 | 7.2 |
| 1 −1 1 | 5.7460 | 15.41 | 2 | 176.6 | 29.7 | 27.6 | 14.5 |
| 0 1 −2 | 5.2742 | 16.80 | 2 | 116.0 | 10.7 | 22.5 | 8.2 |
| −1 1 1 | 5.0673 | 17.49 | 2 | 190.6 | 26.7 | 34.1 | 17.2 |
| 1 −1 2 | 4.2974 | 20.65 | 2 | 59.2 | 1.8 | 2.4 | 0.1 |
| 0 2 0 | 4.2619 | 20.83 | 2 | 193.2 | 19.1 | 31.9 | 10.7 |
| 1 −2 1 | 4.0349 | 22.01 | 2 | 101.1 | 4.7 | 21.1 | 4.2 |
| 0 2 −2 | 4.0214 | 22.09 | 2 | 87.9 | 3.5 | 13.6 | 1.8 |
| 2 −1 0 | 3.9377 | 22.56 | 2 | 38.0 | 0.6 | 15.3 | 2.1 |
| 0 1 2 | 3.8705 | 22.96 | 2 | 133.6 | 7.5 | 23.0 | 4.6 |
| 2 1 −1 | 3.7999 | 23.39 | 2 | 79.7 | 2.6 | 5.8 | 0.3 |
| −1 1 2 | 3.7407 | 23.77 | 2 | 66.6 | 1.7 | 2.2 | 0.0 |
| 2 1 0 | 3.6685 | 24.24 | 2 | 62.3 | 1.4 | 23.8 | 4.5 |
| 2 1 −2 | 3.4710 | 25.64 | 2 | 102.8 | 3.5 | 27.5 | 5.3 |
| −1 2 1 | 3.4202 | 26.03 | 2 | 124.9 | 5.0 | 32.9 | 7.4 |
| 1 0 −3 | 3.3641 | 26.47 | 2 | 21.1 | 0.1 | 16.6 | 1.8 |
| 1 −1 3 | 3.2141 | 27.73 | 2 | 157.2 | 6.9 | 30.3 | 5.6 |
| 2 −1 2 | 3.1597 | 28.22 | 2 | 464.2 | 58.3 | 87.5 | 45.0 |
| 2 −2 0 | 3.1485 | 28.32 | 2 | 107.0 | 3.1 | 25.9 | 3.9 |
| 1 2 1 | 3.1305 | 28.49 | 2 | 417.1 | 46.2 | 77.2 | 34.5 |
| 1 2 −3 | 3.1293 | 28.50 | 2 | 440.8 | 51.5 | 81.9 | 38.7 |
| −2 1 2 | 3.1010 | 28.77 | 2 | 453.2 | 53.4 | 85.3 | 41.3 |
| 1 0 3 | 3.0345 | 29.41 | 2 | 67.9 | 1.1 | 20.0 | 2.2 |
| 1 −2 3 | 2.9809 | 29.95 | 2 | 79.7 | 1.5 | 23.1 | 2.8 |
| 2 2 −2 | 2.9644 | 30.12 | 2 | 123.4 | 3.6 | 21.5 | 2.4 |
| 0 3 −2 | 2.9456 | 30.32 | 2 | 75.5 | 1.3 | 26.3 | 3.6 |
| 1 −3 1 | 2.8857 | 30.96 | 2 | 671.2 | 100.0 | 139.6 | 96.2 |
| 2 2 0 | 2.8807 | 31.02 | 2 | 88.7 | 1.7 | 14.0 | 1.0 |
| 2 −2 2 | 2.8730 | 31.10 | 2 | 47.0 | 0.5 | 19.7 | 1.9 |
| 0 3 0 | 2.8413 | 31.46 | 2 | 105.5 | 2.4 | 31.2 | 4.7 |
| 3 0 −1 | 2.8346 | 31.54 | 2 | 98.1 | 2.1 | 20.3 | 2.0 |
| 1 3 −1 | 2.7944 | 32.00 | 2 | 151.0 | 4.7 | 36.7 | 6.2 |
| 3 1 −1 | 2.6931 | 33.24 | 2 | 713.8 | 97.0 | 152.0 | 100.0 |
| −3 1 1 | 2.6864 | 33.33 | 2 | 127.3 | 3.1 | 26.1 | 2.9 |
| 3 0 1 | 2.6289 | 34.08 | 2 | 112.3 | 2.3 | 26.9 | 3.0 |
| 1 1 3 | 2.6001 | 34.47 | 2 | 96.9 | 1.7 | 20.5 | 1.7 |
| 0 0 4 | 2.5790 | 34.76 | 2 | 725.9 | 91.1 | 157.3 | 98.6 |
| −2 2 2 | 2.5336 | 35.40 | 2 | 44.1 | 0.3 | 21.1 | 1.7 |
| 2 −3 0 | 2.4634 | 36.44 | 2 | 111.2 | 1.9 | 30.4 | 3.4 |
| 3 2 −1 | 2.3647 | 38.02 | 2 | 102.8 | 1.5 | 21.9 | 1.6 |
| 3 0 −3 | 2.3610 | 38.08 | 2 | 139.6 | 2.8 | 29.4 | 2.9 |
| 2 3 0 | 2.2691 | 39.69 | 2 | 158.2 | 3.2 | 45.8 | 6.6 |
| 0 4 −2 | 2.2576 | 39.90 | 2 | 181.7 | 4.2 | 38.8 | 4.7 |
| 1 −4 1 | 2.2018 | 40.96 | 2 | 86.5 | 0.9 | 23.2 | 1.6 |
| 0 3 2 | 2.1944 | 41.10 | 2 | 76.5 | 0.7 | 23.6 | 1.6 |
| 4 0 0 | 2.1198 | 42.62 | 2 | 139.1 | 2.1 | 27.1 | 2.0 |
| 3 −3 1 | 2.1158 | 42.70 | 2 | 168.6 | 3.1 | 35.9 | 3.6 |
| 2 3 −4 | 2.1073 | 42.88 | 2 | 100.4 | 1.1 | 32.4 | 2.9 |
| 4 −1 0 | 2.1012 | 43.01 | 2 | 151.9 | 2.5 | 34.7 | 3.3 |
| 1 −4 3 | 2.1008 | 43.02 | 2 | 282.7 | 8.6 | 62.9 | 10.7 |
| 1 0 −5 | 2.0763 | 43.55 | 2 | 88.7 | 0.8 | 31.0 | 2.5 |
| 4 0 −2 | 2.0710 | 43.67 | 2 | 212.9 | 4.7 | 49.2 | 6.4 |
| 1 −1 5 | 2.0477 | 44.19 | 2 | 204.6 | 4.2 | 42.7 | 4.7 |
| 4 1 −2 | 2.0356 | 44.47 | 2 | 146.6 | 2.1 | 40.6 | 4.2 |
| 2 −4 2 | 2.0174 | 44.89 | 2 | 126.6 | 1.6 | 30.5 | 2.3 |
| 4 1 0 | 2.0157 | 44.93 | 2 | 91.3 | 0.8 | 30.7 | 2.4 |
| 3 3 −1 | 2.0109 | 45.05 | 2 | 166.3 | 2.7 | 33.1 | 2.7 |
| 1 3 −5 | 2.0093 | 45.08 | 2 | 104.4 | 1.1 | 29.2 | 2.1 |
| 2 −3 4 | 2.0012 | 45.28 | 2 | 93.4 | 0.8 | 26.0 | 1.7 |
| 3 3 −3 | 1.9763 | 45.88 | 2 | 146.7 | 2.0 | 32.0 | 2.5 |
| 2 −4 0 | 1.9755 | 45.90 | 2 | 175.3 | 2.9 | 43.9 | 4.7 |
| 2 4 −2 | 1.9689 | 46.06 | 2 | 579.7 | 31.0 | 137.4 | 45.4 |
| 4 −2 0 | 1.9689 | 46.06 | 2 | 498.6 | 23.0 | 117.0 | 33.0 |
| −1 4 1 | 1.9569 | 46.36 | 2 | 287.8 | 7.5 | 65.1 | 10.1 |
| 1 0 5 | 1.9401 | 46.79 | 2 | 177.6 | 2.8 | 52.2 | 6.4 |
| 1 −3 5 | 1.9364 | 46.88 | 2 | 563.5 | 28.2 | 134.2 | 42.1 |
| 0 2 4 | 1.9352 | 46.91 | 2 | 212.0 | 4.0 | 46.0 | 4.9 |
| −1 3 3 | 1.9098 | 47.58 | 2 | 512.0 | 22.5 | 122.6 | 34.2 |
| 4 2 −2 | 1.9000 | 47.84 | 2 | 102.9 | 0.9 | 27.0 | 1.6 |
| −1 1 5 | 1.8838 | 48.27 | 2 | 146.2 | 1.8 | 34.0 | 2.6 |
| 2 1 4 | 1.8817 | 48.33 | 2 | 72.7 | 0.4 | 28.3 | 1.8 |
| 3 1 3 | 1.8754 | 48.50 | 2 | 562.2 | 26.0 | 136.3 | 41.0 |
| −2 2 4 | 1.8704 | 48.64 | 2 | 95.6 | 0.7 | 26.8 | 1.6 |
| 4 0 2 | 1.8663 | 48.75 | 2 | 191.3 | 3.0 | 45.6 | 4.5 |
| 3 1 −5 | 1.8502 | 49.21 | 2 | 588.7 | 27.6 | 143.1 | 44.1 |
| 1 3 3 | 1.7986 | 50.72 | 2 | 114.8 | 1.0 | 32.1 | 2.1 |
| 2 −4 4 | 1.7951 | 50.82 | 2 | 194.8 | 2.8 | 50.2 | 5.1 |
| 4 −3 0 | 1.7762 | 51.40 | 2 | 109.4 | 0.9 | 28.8 | 1.7 |
| 0 4 2 | 1.7694 | 51.61 | 2 | 198.0 | 2.8 | 47.1 | 4.4 |
| 0 3 −6 | 1.7581 | 51.97 | 2 | 81.6 | 0.5 | 30.6 | 1.8 |
| 2 2 −6 | 1.7517 | 52.18 | 2 | 167.8 | 2.0 | 37.7 | 2.8 |
| 2 1 −6 | 1.7517 | 52.18 | 2 | 150.0 | 1.6 | 46.3 | 4.2 |
| 4 1 2 | 1.7512 | 52.19 | 2 | 146.8 | 1.5 | 39.6 | 3.1 |
| 1 5 −3 | 1.7429 | 52.46 | 2 | 114.9 | 0.9 | 30.2 | 1.8 |
| 4 −3 2 | 1.7269 | 52.98 | 2 | 229.7 | 3.5 | 55.1 | 5.8 |
| 3 4 −3 | 1.7235 | 53.09 | 2 | 96.5 | 0.6 | 30.9 | 1.8 |
| 3 −4 3 | 1.7189 | 53.25 | 2 | 300.9 | 6.0 | 68.0 | 8.7 |
| 0 5 −4 | 1.7139 | 53.42 | 2 | 285.3 | 5.4 | 63.6 | 7.6 |
| 3 4 −1 | 1.7067 | 53.66 | 2 | 123.2 | 1.0 | 39.7 | 2.9 |
| 0 5 0 | 1.7048 | 53.73 | 2 | 247.3 | 4.0 | 54.1 | 5.5 |
| −3 4 1 | 1.6999 | 53.89 | 2 | 275.6 | 4.9 | 61.7 | 7.1 |
| −3 3 3 | 1.6891 | 54.26 | 2 | 180.7 | 2.1 | 42.3 | 3.3 |
| −4 1 4 | 1.6815 | 54.53 | 2 | 136.5 | 1.2 | 33.0 | 2.0 |
| −3 1 5 | 1.6797 | 54.59 | 2 | 155.2 | 1.5 | 36.5 | 2.4 |
| −1 2 5 | 1.6687 | 54.98 | 2 | 135.2 | 1.1 | 41.4 | 3.1 |
| 0 3 4 | 1.6515 | 55.60 | 2 | 129.3 | 1.0 | 41.6 | 3.1 |
| 5 −1 1 | 1.6490 | 55.70 | 2 | 107.8 | 0.7 | 36.5 | 2.3 |
| 0 4 −6 | 1.6359 | 56.18 | 2 | 124.6 | 0.9 | 31.4 | 1.7 |
| −4 3 2 | 1.6356 | 56.19 | 2 | 251.1 | 3.7 | 61.5 | 6.6 |
| 5 0 1 | 1.6352 | 56.21 | 2 | 326.5 | 6.3 | 76.2 | 10.1 |
| 2 −5 0 | 1.6326 | 56.31 | 2 | 118.8 | 0.8 | 34.3 | 2.0 |
| 4 3 0 | 1.6312 | 56.36 | 2 | 282.4 | 4.7 | 64.2 | 7.1 |
| 4 3 −4 | 1.6226 | 56.68 | 2 | 307.3 | 5.4 | 69.8 | 8.3 |
| −2 3 4 | 1.6210 | 56.75 | 2 | 103.2 | 0.6 | 33.2 | 1.9 |
| 5 0 −3 | 1.6186 | 56.84 | 2 | 333.5 | 6.4 | 77.7 | 10.3 |
| −5 2 1 | 1.6092 | 57.20 | 2 | 167.3 | 1.6 | 50.4 | 4.3 |
| 4 2 2 | 1.5960 | 57.72 | 2 | 120.5 | 0.8 | 32.6 | 1.8 |
| 2 5 −4 | 1.5939 | 57.80 | 2 | 220.4 | 2.7 | 53.6 | 4.8 |
| 1 5 −5 | 1.5895 | 57.97 | 2 | 111.7 | 0.7 | 30.1 | 1.5 |
| 3 −3 5 | 1.5872 | 58.07 | 2 | 126.4 | 0.9 | 32.4 | 1.7 |
| 2 −1 6 | 1.5870 | 58.07 | 2 | 305.0 | 5.1 | 71.6 | 8.4 |
| 4 −1 4 | 1.5812 | 58.31 | 2 | 136.0 | 1.0 | 35.0 | 2.0 |
| 4 −2 4 | 1.5798 | 58.36 | 2 | 425.3 | 9.8 | 110.0 | 19.8 |
| 1 2 5 | 1.5759 | 58.52 | 2 | 252.9 | 3.4 | 57.3 | 5.3 |
| 1 2 −7 | 1.5755 | 58.54 | 2 | 298.2 | 4.8 | 68.5 | 7.6 |
| −5 1 3 | 1.5688 | 58.81 | 2 | 114.8 | 0.7 | 40.7 | 2.7 |
| 2 4 2 | 1.5653 | 58.96 | 2 | 451.8 | 10.8 | 118.6 | 22.6 |
| 2 4 −6 | 1.5647 | 58.99 | 2 | 517.3 | 14.1 | 135.2 | 29.4 |
| −2 1 6 | 1.5646 | 58.99 | 2 | 285.0 | 4.3 | 65.7 | 6.9 |
| 3 −5 1 | 1.5551 | 59.38 | 2 | 150.4 | 1.2 | 37.2 | 2.2 |
| −4 2 4 | 1.5505 | 59.58 | 2 | 401.6 | 8.3 | 104.1 | 17.2 |
| 2 5 0 | 1.5353 | 60.23 | 2 | 212.1 | 2.3 | 51.6 | 4.1 |
| 3 4 1 | 1.5337 | 60.30 | 2 | 111.1 | 0.6 | 31.5 | 1.5 |
| 4 0 4 | 1.5306 | 60.43 | 2 | 169.1 | 1.4 | 39.3 | 2.4 |
| 4 4 −2 | 1.5232 | 60.76 | 2 | 122.0 | 0.7 | 34.5 | 1.8 |
| 3 −5 3 | 1.5217 | 60.83 | 2 | 106.7 | 0.6 | 38.0 | 2.2 |
| 0 6 −2 | 1.5064 | 61.51 | 2 | 153.4 | 1.1 | 40.1 | 2.4 |
| 3 5 −3 | 1.4994 | 61.82 | 2 | 149.2 | 1.1 | 39.5 | 2.3 |
| 2 −4 6 | 1.4905 | 62.24 | 2 | 143.2 | 1.0 | 36.4 | 2.0 |
| −5 3 1 | 1.4900 | 62.26 | 2 | 165.7 | 1.3 | 46.8 | 3.2 |
| 3 3 3 | 1.4819 | 62.64 | 2 | 185.2 | 1.6 | 45.1 | 3.0 |
| 4 1 −6 | 1.4788 | 62.78 | 2 | 117.7 | 0.6 | 40.0 | 2.3 |
| 2 3 4 | 1.4681 | 63.29 | 2 | 164.3 | 1.2 | 53.4 | 4.1 |
| 1 4 −7 | 1.4662 | 63.38 | 2 | 99.8 | 0.4 | 37.3 | 2.0 |
| 5 −2 3 | 1.4630 | 63.54 | 2 | 152.3 | 1.0 | 47.0 | 3.2 |
| −3 5 1 | 1.4582 | 63.77 | 2 | 106.5 | 0.5 | 41.3 | 2.4 |
| 4 0 −6 | 1.4435 | 64.50 | 2 | 163.1 | 1.2 | 44.9 | 2.8 |
| 2 −6 2 | 1.4428 | 64.54 | 2 | 291.2 | 3.7 | 77.2 | 8.4 |
| 4 1 4 | 1.4415 | 64.60 | 2 | 123.0 | 0.7 | 41.1 | 2.4 |
| 1 6 −1 | 1.4375 | 64.81 | 2 | 175.0 | 1.3 | 53.5 | 4.0 |
| 1 −4 7 | 1.4246 | 65.46 | 2 | 180.5 | 1.4 | 48.6 | 3.3 |
| 3 3 −7 | 1.4156 | 65.93 | 2 | 134.7 | 0.7 | 35.2 | 1.7 |
| 5 −3 3 | 1.4133 | 66.05 | 2 | 184.7 | 1.4 | 52.7 | 3.8 |
| −4 3 4 | 1.4061 | 66.44 | 2 | 103.3 | 0.4 | 33.3 | 1.5 |
| 1 6 −5 | 1.3987 | 66.83 | 2 | 149.8 | 0.9 | 46.0 | 2.8 |
| 1 5 −7 | 1.3639 | 68.77 | 2 | 125.3 | 0.6 | 34.7 | 1.6 |
| 6 2 −2 | 1.3465 | 69.79 | 2 | 388.0 | 5.5 | 108.2 | 14.8 |

### Ordering F1-66

DFT's static cell, in P1, has a = 8.569, b = 9.018 and c = 10.966 Å, with α = 109.5°, β = 97.6° and γ = 92.4°. The thermal strain comes from the learned potential's phonons in twelve strained cells. To first order it is the elastic compliance times Σ E·γ/V, where E is a mode's energy with its zero-point part, γ its Grüneisen tensor and V the volume. At 300 K that gives 0.54%, 0.86% and 0.50% along a, b and c. The cell then has a = 8.615, b = 9.095 and c = 11.021 Å, with α = 109.6°, β = 97.5° and γ = 92.6°, which is 1.9% larger in volume. The fractional coordinates are left as DFT's.

#### Thermal motion

An atom of mass m has U = Σ E·e·e*/(m·ω²), averaged over the mesh's wave vectors and summed over the branches, where E is a mode's energy with its zero-point part and e the atom's part of its eigenvector. These come from the learned potential's harmonic phonons, on a mesh of 8×8×8. A finite mesh misses a little of the longest waves' motion. At 300 K the distinct sites have the following, in Å², with B = 8π²U for the mean.

| Element and Wyckoff letter | x | y | z | Least U | Middle | Greatest | Mean U | B |
| --- | --- | --- | --- | --- | --- | --- | --- | --- |
| I a | 0.3514 | 0.8561 | 0.5751 | 0.0127 | 0.0177 | 0.0274 | 0.0193 | 1.52 |
| Br a | 0.9713 | 0.0582 | 0.5932 | 0.0128 | 0.0147 | 0.0265 | 0.0180 | 1.42 |
| Br a | 0.9104 | 0.4329 | 0.8222 | 0.0148 | 0.0157 | 0.0259 | 0.0188 | 1.48 |
| I a | 0.1297 | 0.4992 | 0.5858 | 0.0142 | 0.0152 | 0.0272 | 0.0189 | 1.49 |
| Br a | 0.9814 | 0.6990 | 0.3464 | 0.0126 | 0.0186 | 0.0288 | 0.0200 | 1.58 |
| Br a | 0.7959 | 0.2747 | 0.3496 | 0.0138 | 0.0173 | 0.0323 | 0.0212 | 1.67 |
| Br a | 0.2284 | 0.1031 | 0.3452 | 0.0149 | 0.0167 | 0.0275 | 0.0197 | 1.56 |
| Br a | 0.0941 | 0.9098 | 0.8378 | 0.0131 | 0.0160 | 0.0218 | 0.0169 | 1.34 |
| Br a | 0.7646 | 0.6943 | 0.6073 | 0.0127 | 0.0156 | 0.0228 | 0.0170 | 1.35 |
| I a | 0.0565 | 0.2960 | 0.0980 | 0.0126 | 0.0169 | 0.0280 | 0.0192 | 1.51 |
| Cu a | 0.8448 | 0.3812 | 0.5873 | 0.0151 | 0.0162 | 0.0263 | 0.0192 | 1.52 |
| Zn a | 0.2321 | 0.8334 | 0.3358 | 0.0151 | 0.0190 | 0.0319 | 0.0220 | 1.74 |
| Cr a | 0.0448 | 0.7876 | 0.5914 | 0.0110 | 0.0122 | 0.0150 | 0.0127 | 1.01 |
| Cr a | 0.0063 | 0.1784 | 0.8372 | 0.0116 | 0.0130 | 0.0154 | 0.0133 | 1.05 |
| Br a | 0.8319 | 0.8521 | 0.0655 | 0.0135 | 0.0202 | 0.0290 | 0.0209 | 1.65 |
| Br a | 0.4748 | 0.0604 | 0.0946 | 0.0132 | 0.0151 | 0.0271 | 0.0185 | 1.46 |
| Br a | 0.4227 | 0.4361 | 0.3271 | 0.0146 | 0.0162 | 0.0255 | 0.0187 | 1.48 |
| I a | 0.6329 | 0.4999 | 0.0844 | 0.0144 | 0.0151 | 0.0259 | 0.0185 | 1.46 |
| Br a | 0.4829 | 0.6940 | 0.8457 | 0.0129 | 0.0196 | 0.0315 | 0.0213 | 1.68 |
| Br a | 0.2891 | 0.2759 | 0.8537 | 0.0143 | 0.0167 | 0.0309 | 0.0206 | 1.63 |
| Br a | 0.7199 | 0.0981 | 0.8404 | 0.0143 | 0.0171 | 0.0268 | 0.0194 | 1.53 |
| Br a | 0.6063 | 0.9116 | 0.3343 | 0.0130 | 0.0163 | 0.0214 | 0.0169 | 1.33 |
| Br a | 0.2693 | 0.6997 | 0.1068 | 0.0134 | 0.0158 | 0.0232 | 0.0175 | 1.38 |
| Br a | 0.5690 | 0.2877 | 0.5819 | 0.0133 | 0.0173 | 0.0308 | 0.0205 | 1.62 |
| Cu a | 0.3496 | 0.3848 | 0.0924 | 0.0149 | 0.0166 | 0.0273 | 0.0196 | 1.55 |
| Zn a | 0.7343 | 0.8321 | 0.8389 | 0.0153 | 0.0194 | 0.0355 | 0.0234 | 1.85 |
| Cr a | 0.5507 | 0.7885 | 0.0894 | 0.0111 | 0.0126 | 0.0153 | 0.0130 | 1.03 |
| Cr a | 0.5154 | 0.1793 | 0.3395 | 0.0123 | 0.0129 | 0.0157 | 0.0136 | 1.08 |

| T (K) | Mean U of I | Mean U of Br | Mean U of Cu | Mean U of Zn | Mean U of Cr |
| --- | --- | --- | --- | --- | --- |
| 0 | 0.0020 | 0.0024 | 0.0027 | 0.0029 | 0.0020 |
| 100 | 0.0066 | 0.0068 | 0.0070 | 0.0081 | 0.0050 |
| 200 | 0.0127 | 0.0129 | 0.0131 | 0.0153 | 0.0090 |
| 300 | 0.0190 | 0.0191 | 0.0194 | 0.0227 | 0.0132 |
| 400 | 0.0252 | 0.0254 | 0.0257 | 0.0301 | 0.0174 |
| 600 | 0.0377 | 0.0380 | 0.0385 | 0.0451 | 0.0260 |
| 900 | 0.0566 | 0.0569 | 0.0576 | 0.0675 | 0.0389 |

#### The strongest X-ray line, worked through

For 1 −3 1, d = 2.8983 Å, so 2θ = 30.83° and sin θ/λ = 0.1725 per Å. Each element's sum is over its atoms in the calculated cell of 28, and holds their phases and thermal factors.

| Element | f (electrons) | Sum, real part | Imaginary part |
| --- | --- | --- | --- |
| I | 44.15 | −0.301 | 3.557 |
| Br | 29.01 | −4.652 | 12.848 |
| Cu | 24.54 | −0.447 | 1.827 |
| Zn | 25.28 | 1.706 | 0.832 |
| Cr | 19.22 | −1.032 | 3.698 |

Adding f times each sum gives |F| = 680.4 electrons. The line's strength is |F|² times the number of equivalent reflections, 2, times the Lorentz and polarisation factor (1 + cos²2θ)/(sin²θ·cos θ) = 25.5. Neutrons have the same form without the factor 1 + cos²2θ.

#### Lines

From 2θ = 3.1° to 70°, 193 distinct reflections reach 1% of the strongest for X-rays or for neutrons. These are the 150 strongest. Reflections that overlap are listed apart.

| h k l | d (Å) | 2θ (°) | Equivalents | X-ray F (electrons) | X-ray strength (strongest = 100) | Neutron F (fm) | Neutron strength (strongest = 100) |
| --- | --- | --- | --- | --- | --- | --- | --- |
| 0 1 −1 | 8.0639 | 10.96 | 2 | 30.0 | 1.6 | 3.7 | 0.5 |
| 1 0 −1 | 7.1086 | 12.44 | 2 | 78.7 | 8.8 | 27.3 | 21.4 |
| 1 0 1 | 6.1000 | 14.51 | 2 | 169.8 | 29.9 | 33.6 | 24.0 |
| 1 1 −1 | 5.9437 | 14.89 | 2 | 81.8 | 6.6 | 22.4 | 10.1 |
| 1 −1 1 | 5.7623 | 15.36 | 2 | 146.3 | 19.7 | 30.0 | 17.0 |
| 0 1 −2 | 5.2695 | 16.81 | 2 | 127.7 | 12.5 | 21.2 | 7.1 |
| 0 0 2 | 5.1302 | 17.27 | 2 | 61.9 | 2.8 | 2.3 | 0.1 |
| −1 1 1 | 5.0798 | 17.44 | 2 | 204.3 | 29.7 | 33.2 | 16.3 |
| 0 2 0 | 4.2655 | 20.81 | 2 | 172.9 | 14.8 | 35.3 | 13.0 |
| 1 −2 1 | 4.0542 | 21.91 | 2 | 109.0 | 5.3 | 21.3 | 4.3 |
| 0 2 −2 | 4.0320 | 22.03 | 2 | 95.7 | 4.0 | 14.4 | 1.9 |
| 2 −1 0 | 3.9591 | 22.44 | 2 | 45.2 | 0.9 | 16.2 | 2.4 |
| 1 2 −1 | 3.9435 | 22.53 | 2 | 71.6 | 2.1 | 8.3 | 0.6 |
| 0 1 2 | 3.8502 | 23.08 | 2 | 130.4 | 6.8 | 20.2 | 3.5 |
| 2 1 0 | 3.6674 | 24.25 | 2 | 55.3 | 1.1 | 23.7 | 4.4 |
| 2 1 −2 | 3.4826 | 25.56 | 2 | 127.6 | 5.2 | 27.7 | 5.4 |
| −1 2 1 | 3.4260 | 25.99 | 2 | 126.7 | 5.0 | 26.8 | 4.9 |
| 1 −1 3 | 3.2031 | 27.83 | 2 | 170.2 | 7.8 | 28.4 | 4.8 |
| 2 −2 0 | 3.1663 | 28.16 | 2 | 81.0 | 1.7 | 24.6 | 3.5 |
| 2 −1 2 | 3.1585 | 28.23 | 2 | 465.1 | 56.4 | 88.3 | 45.3 |
| 1 2 −3 | 3.1347 | 28.45 | 2 | 439.5 | 49.5 | 81.5 | 38.0 |
| 1 2 1 | 3.1184 | 28.60 | 2 | 421.9 | 45.1 | 78.1 | 34.5 |
| −2 1 2 | 3.1107 | 28.67 | 2 | 454.7 | 52.1 | 86.1 | 41.8 |
| 1 0 3 | 3.0158 | 29.60 | 2 | 64.1 | 1.0 | 20.2 | 2.2 |
| 1 −2 3 | 2.9818 | 29.94 | 2 | 88.1 | 1.8 | 20.4 | 2.2 |
| 2 2 −2 | 2.9718 | 30.05 | 2 | 103.8 | 2.5 | 22.4 | 2.6 |
| 0 3 −2 | 2.9553 | 30.22 | 2 | 63.6 | 0.9 | 28.9 | 4.3 |
| 1 −3 1 | 2.8983 | 30.83 | 2 | 680.4 | 100.0 | 141.7 | 98.8 |
| 2 2 0 | 2.8766 | 31.06 | 2 | 96.1 | 2.0 | 15.1 | 1.1 |
| −1 1 3 | 2.8469 | 31.40 | 2 | 63.6 | 0.8 | 19.7 | 1.8 |
| 0 3 0 | 2.8436 | 31.43 | 2 | 123.9 | 3.2 | 29.5 | 4.1 |
| 1 3 −1 | 2.7974 | 31.97 | 2 | 132.4 | 3.5 | 37.0 | 6.3 |
| −3 1 1 | 2.7011 | 33.14 | 2 | 138.8 | 3.6 | 32.5 | 4.5 |
| 3 1 −1 | 2.7001 | 33.15 | 2 | 717.6 | 95.1 | 152.6 | 100.0 |
| 3 0 1 | 2.6295 | 34.07 | 2 | 125.9 | 2.8 | 25.6 | 2.7 |
| 1 1 3 | 2.5827 | 34.70 | 2 | 94.7 | 1.5 | 20.5 | 1.7 |
| 0 0 4 | 2.5651 | 34.95 | 2 | 725.8 | 86.7 | 157.7 | 96.9 |
| 1 −3 3 | 2.5404 | 35.30 | 2 | 103.6 | 1.7 | 16.4 | 1.0 |
| −1 3 1 | 2.5069 | 35.79 | 2 | 113.5 | 2.0 | 18.8 | 1.3 |
| 2 −3 0 | 2.4756 | 36.26 | 2 | 116.4 | 2.1 | 30.9 | 3.5 |
| 3 0 −3 | 2.3695 | 37.94 | 2 | 138.5 | 2.6 | 26.3 | 2.3 |
| 2 3 0 | 2.2656 | 39.75 | 2 | 161.5 | 3.2 | 39.9 | 4.9 |
| 0 4 −2 | 2.2648 | 39.77 | 2 | 191.1 | 4.5 | 36.1 | 4.0 |
| 1 −4 1 | 2.2101 | 40.80 | 2 | 77.4 | 0.7 | 27.1 | 2.2 |
| 0 3 2 | 2.1883 | 41.22 | 2 | 62.7 | 0.4 | 24.4 | 1.7 |
| 1 1 −5 | 2.1788 | 41.41 | 2 | 53.8 | 0.3 | 24.0 | 1.7 |
| 3 −3 1 | 2.1273 | 42.46 | 2 | 178.3 | 3.4 | 31.0 | 2.6 |
| 4 0 0 | 2.1256 | 42.49 | 2 | 124.2 | 1.6 | 32.3 | 2.9 |
| 2 3 −4 | 2.1123 | 42.78 | 2 | 118.2 | 1.5 | 30.3 | 2.5 |
| 4 −1 0 | 2.1104 | 42.81 | 2 | 144.2 | 2.2 | 32.2 | 2.8 |
| 1 4 −3 | 2.1093 | 42.84 | 2 | 75.0 | 0.6 | 24.0 | 1.6 |
| 1 −4 3 | 2.1086 | 42.85 | 2 | 274.7 | 7.9 | 60.0 | 9.7 |
| 4 0 −2 | 2.0807 | 43.46 | 2 | 232.7 | 5.5 | 50.4 | 6.7 |
| 1 0 −5 | 2.0691 | 43.71 | 2 | 83.2 | 0.7 | 33.8 | 3.0 |
| 4 1 −2 | 2.0431 | 44.30 | 2 | 135.6 | 1.8 | 40.7 | 4.2 |
| 1 −1 5 | 2.0378 | 44.42 | 2 | 176.2 | 3.0 | 42.5 | 4.6 |
| 2 −4 2 | 2.0271 | 44.67 | 2 | 104.1 | 1.0 | 31.1 | 2.4 |
| 4 1 0 | 2.0177 | 44.89 | 2 | 103.8 | 1.0 | 24.7 | 1.5 |
| 3 3 −1 | 2.0113 | 45.04 | 2 | 150.7 | 2.1 | 38.4 | 3.6 |
| 1 3 −5 | 2.0111 | 45.04 | 2 | 89.1 | 0.7 | 29.6 | 2.2 |
| 2 −3 4 | 2.0034 | 45.23 | 2 | 105.3 | 1.0 | 27.7 | 1.9 |
| 2 −4 0 | 1.9839 | 45.70 | 2 | 198.2 | 3.6 | 43.3 | 4.5 |
| 3 3 −3 | 1.9812 | 45.76 | 2 | 157.7 | 2.2 | 33.8 | 2.7 |
| 4 −2 0 | 1.9795 | 45.80 | 2 | 506.5 | 23.1 | 119.6 | 34.3 |
| 2 4 −2 | 1.9717 | 45.99 | 2 | 588.2 | 30.9 | 139.1 | 46.1 |
| −1 4 1 | 1.9591 | 46.31 | 2 | 279.0 | 6.8 | 61.7 | 9.0 |
| 1 −3 5 | 1.9358 | 46.90 | 2 | 560.9 | 26.9 | 134.0 | 41.4 |
| 1 0 5 | 1.9280 | 47.10 | 2 | 191.4 | 3.1 | 49.4 | 5.6 |
| 0 2 4 | 1.9251 | 47.17 | 2 | 194.1 | 3.2 | 49.1 | 5.5 |
| −1 3 3 | 1.9062 | 47.67 | 2 | 528.9 | 23.0 | 127.1 | 36.3 |
| 4 2 −2 | 1.9048 | 47.71 | 2 | 117.6 | 1.1 | 35.0 | 2.7 |
| −1 1 5 | 1.8765 | 48.47 | 2 | 157.3 | 2.0 | 35.3 | 2.7 |
| 2 1 4 | 1.8695 | 48.67 | 2 | 69.6 | 0.4 | 30.4 | 2.0 |
| 3 1 3 | 1.8663 | 48.76 | 2 | 569.3 | 25.4 | 138.3 | 41.3 |
| 4 0 2 | 1.8645 | 48.81 | 2 | 212.5 | 3.5 | 46.6 | 4.7 |
| 3 1 −5 | 1.8532 | 49.12 | 2 | 588.2 | 26.6 | 142.8 | 43.5 |
| 2 −4 4 | 1.8000 | 50.67 | 2 | 210.4 | 3.2 | 47.6 | 4.6 |
| 1 3 3 | 1.7895 | 50.99 | 2 | 101.0 | 0.7 | 32.4 | 2.1 |
| 1 −5 1 | 1.7736 | 51.48 | 2 | 95.1 | 0.6 | 27.9 | 1.5 |
| 0 4 2 | 1.7657 | 51.73 | 2 | 193.4 | 2.6 | 39.9 | 3.1 |
| 0 3 −6 | 1.7565 | 52.02 | 2 | 83.8 | 0.5 | 35.3 | 2.4 |
| 2 2 −6 | 1.7515 | 52.18 | 2 | 147.3 | 1.5 | 37.2 | 2.7 |
| 2 1 −6 | 1.7497 | 52.24 | 2 | 169.5 | 1.9 | 46.7 | 4.2 |
| 4 1 2 | 1.7469 | 52.33 | 2 | 139.4 | 1.3 | 39.3 | 3.0 |
| 4 −3 2 | 1.7342 | 52.74 | 2 | 230.1 | 3.5 | 54.2 | 5.6 |
| 3 4 −3 | 1.7270 | 52.98 | 2 | 80.5 | 0.4 | 33.3 | 2.1 |
| 3 −4 3 | 1.7258 | 53.02 | 2 | 307.5 | 6.1 | 71.4 | 9.6 |
| 0 5 −4 | 1.7194 | 53.23 | 2 | 291.2 | 5.4 | 65.8 | 8.1 |
| −2 4 2 | 1.7130 | 53.45 | 2 | 92.2 | 0.5 | 31.9 | 1.9 |
| −3 4 1 | 1.7074 | 53.63 | 2 | 289.1 | 5.3 | 66.6 | 8.2 |
| 3 4 −1 | 1.7064 | 53.67 | 2 | 134.2 | 1.1 | 36.3 | 2.4 |
| 0 5 0 | 1.7062 | 53.68 | 2 | 262.7 | 4.3 | 58.4 | 6.3 |
| −3 3 3 | 1.6933 | 54.12 | 2 | 183.0 | 2.1 | 35.6 | 2.3 |
| −3 1 5 | 1.6808 | 54.55 | 2 | 153.0 | 1.4 | 41.8 | 3.1 |
| −1 2 5 | 1.6623 | 55.21 | 2 | 133.0 | 1.0 | 35.0 | 2.2 |
| 5 −1 1 | 1.6535 | 55.53 | 2 | 98.3 | 0.6 | 29.7 | 1.5 |
| 0 3 4 | 1.6440 | 55.88 | 2 | 145.9 | 1.2 | 42.1 | 3.1 |
| −4 3 2 | 1.6436 | 55.89 | 2 | 246.7 | 3.5 | 58.9 | 6.0 |
| 5 0 1 | 1.6373 | 56.13 | 2 | 329.0 | 6.1 | 77.8 | 10.4 |
| 0 4 −6 | 1.6371 | 56.14 | 2 | 143.5 | 1.2 | 33.5 | 1.9 |
| 4 3 0 | 1.6294 | 56.43 | 2 | 286.4 | 4.6 | 64.5 | 7.1 |
| 4 3 −4 | 1.6273 | 56.50 | 2 | 303.3 | 5.1 | 68.1 | 7.9 |
| 5 0 −3 | 1.6261 | 56.55 | 2 | 332.1 | 6.2 | 78.1 | 10.3 |
| −2 3 4 | 1.6198 | 56.79 | 2 | 97.5 | 0.5 | 32.8 | 1.8 |
| −5 2 1 | 1.6181 | 56.86 | 2 | 174.9 | 1.7 | 51.9 | 4.5 |
| 2 5 −4 | 1.5979 | 57.64 | 2 | 202.6 | 2.2 | 48.7 | 3.9 |
| 4 2 2 | 1.5908 | 57.92 | 2 | 128.8 | 0.9 | 36.6 | 2.2 |
| 4 −2 4 | 1.5792 | 58.39 | 2 | 428.7 | 9.5 | 111.9 | 20.2 |
| 2 −1 6 | 1.5790 | 58.40 | 2 | 306.0 | 4.9 | 72.8 | 8.6 |
| 4 −1 4 | 1.5777 | 58.45 | 2 | 135.8 | 1.0 | 34.9 | 2.0 |
| −5 1 3 | 1.5766 | 58.50 | 2 | 108.8 | 0.6 | 33.7 | 1.8 |
| 1 2 −7 | 1.5720 | 58.68 | 2 | 292.9 | 4.4 | 67.4 | 7.3 |
| 2 4 −6 | 1.5674 | 58.87 | 2 | 513.2 | 13.4 | 133.9 | 28.6 |
| 1 2 5 | 1.5658 | 58.94 | 2 | 260.3 | 3.4 | 59.3 | 5.6 |
| 3 −5 1 | 1.5631 | 59.05 | 2 | 154.9 | 1.2 | 37.4 | 2.2 |
| −2 1 6 | 1.5610 | 59.14 | 2 | 285.8 | 4.1 | 66.5 | 7.0 |
| 2 4 2 | 1.5592 | 59.21 | 2 | 469.4 | 11.1 | 123.3 | 24.0 |
| −4 2 4 | 1.5553 | 59.37 | 2 | 412.4 | 8.5 | 107.7 | 18.2 |
| 2 5 0 | 1.5335 | 60.31 | 2 | 199.8 | 1.9 | 47.6 | 3.5 |
| −3 2 5 | 1.5311 | 60.41 | 2 | 87.5 | 0.4 | 31.9 | 1.6 |
| 3 4 1 | 1.5293 | 60.49 | 2 | 96.9 | 0.5 | 32.2 | 1.6 |
| 3 −5 3 | 1.5287 | 60.52 | 2 | 99.4 | 0.5 | 32.9 | 1.7 |
| 4 0 4 | 1.5250 | 60.68 | 2 | 151.6 | 1.1 | 41.1 | 2.6 |
| 4 4 −2 | 1.5247 | 60.69 | 2 | 111.5 | 0.6 | 36.5 | 2.0 |
| 5 −3 1 | 1.5187 | 60.96 | 2 | 109.5 | 0.6 | 31.7 | 1.5 |
| 0 6 −2 | 1.5104 | 61.33 | 2 | 154.0 | 1.1 | 41.2 | 2.5 |
| 3 5 −3 | 1.5020 | 61.71 | 2 | 166.1 | 1.3 | 43.2 | 2.8 |
| −5 3 1 | 1.4986 | 61.87 | 2 | 192.3 | 1.7 | 48.4 | 3.5 |
| 2 −4 6 | 1.4909 | 62.22 | 2 | 117.3 | 0.6 | 33.6 | 1.7 |
| 4 1 −6 | 1.4819 | 62.64 | 2 | 104.8 | 0.5 | 40.4 | 2.4 |
| 4 2 −6 | 1.4744 | 62.99 | 2 | 83.5 | 0.3 | 32.5 | 1.5 |
| 3 3 3 | 1.4744 | 62.99 | 2 | 172.7 | 1.3 | 49.6 | 3.5 |
| 1 4 −7 | 1.4668 | 63.36 | 2 | 124.0 | 0.7 | 38.7 | 2.1 |
| 5 −2 3 | 1.4651 | 63.44 | 2 | 161.8 | 1.1 | 48.8 | 3.4 |
| −3 5 1 | 1.4639 | 63.50 | 2 | 99.1 | 0.4 | 35.1 | 1.8 |
| 2 3 4 | 1.4595 | 63.71 | 2 | 159.1 | 1.1 | 46.5 | 3.1 |
| 2 −6 2 | 1.4492 | 64.22 | 2 | 309.6 | 4.0 | 83.5 | 9.8 |
| 4 0 −6 | 1.4460 | 64.38 | 2 | 177.6 | 1.3 | 47.0 | 3.1 |
| 1 6 −1 | 1.4387 | 64.74 | 2 | 170.3 | 1.2 | 45.6 | 2.9 |
| 4 1 4 | 1.4348 | 64.94 | 2 | 127.2 | 0.7 | 36.0 | 1.8 |
| 1 −4 7 | 1.4238 | 65.50 | 2 | 176.9 | 1.3 | 47.1 | 3.0 |
| 5 −3 3 | 1.4173 | 65.84 | 2 | 205.1 | 1.7 | 52.6 | 3.7 |
| 3 3 −7 | 1.4172 | 65.85 | 2 | 135.8 | 0.7 | 36.1 | 1.8 |
| −2 4 4 | 1.4093 | 66.27 | 2 | 137.3 | 0.7 | 36.1 | 1.7 |
| 1 6 −5 | 1.4027 | 66.62 | 2 | 150.4 | 0.9 | 40.8 | 2.2 |
| 2 6 −2 | 1.3987 | 66.83 | 2 | 113.7 | 0.5 | 36.1 | 1.7 |
| −1 5 3 | 1.3647 | 68.73 | 2 | 110.6 | 0.4 | 35.9 | 1.6 |
| 3 4 −7 | 1.3522 | 69.46 | 2 | 73.3 | 0.2 | 36.0 | 1.6 |
| 6 2 −2 | 1.3501 | 69.58 | 2 | 395.0 | 5.5 | 109.6 | 15.1 |
| 0 6 −6 | 1.3440 | 69.94 | 2 | 128.5 | 0.6 | 37.1 | 1.7 |

### Limits

As a test, six supercells were drawn from the harmonic phonons' own distribution of displacements, with zero-point motion. This is the rms force that the harmonic constants miss in them, as a share of the whole, at the first of 100, 300 and 600 K where it passes 40%. The test's supercell is smaller than the phonons', and has harmonic constants of its own. A large share need not shift an element's mean frequency much.

| T (K) | All atoms of ordering F1-205 | I | Br | Cu | Cr | Zn |
| --- | --- | --- | --- | --- | --- | --- |
| 600 | 36% | 31% | 35% | 52% | 31% | 43% |

| T (K) | All atoms of ordering F1-21 | Br | I | Cu | Zn | Cr |
| --- | --- | --- | --- | --- | --- | --- |
| 600 | 35% | 34% | 29% | 48% | 40% | 33% |

| T (K) | All atoms of ordering F1-66 | I | Br | Cu | Zn | Cr |
| --- | --- | --- | --- | --- | --- | --- |
| 600 | 36% | 42% | 33% | 49% | 41% | 31% |

Texture, absorption, anomalous scattering and diffuse scattering are left out. Each ordering is periodic, so lines that come only from its order would be weaker, broader or absent in a disordered sample. The neutron pattern is the nuclei's alone, with no magnetic lines. For Cu in ordering F1-205 52% of the rms force isn't harmonic at 600 K, so that element's motion is rough from there. For Cu in ordering F1-21 48% of the rms force isn't harmonic at 600 K, so that element's motion is rough from there. For Cu in ordering F1-66 49% of the rms force isn't harmonic at 600 K, so that element's motion is rough from there. No separate long-range electric term is added to the phonons, so the splitting of longitudinal from transverse optical modes is missing at Γ and rough near it.

## Local structure and the atoms' vibrations of polymorph F1

The phonons here are calculated in the learned interatomic potential that was used for the structure search.

Total scattering and X-ray absorption fine structure see distances between atoms, blurred by vibration. Neighbours tend to move together, so the blur is less than their separate motions would give. For two atoms joined by the unit vector d, the mean square relative displacement is σ² = d·U₁·d + d·U₂·d − 2⟨(d·u₁)(d·u₂)⟩, where U is an atom's own mean square displacement and the last term is summed over all the phonons with their phases.

Polymorph F1 is an ensemble of orderings. This covers ordering F1-205 (P1, 28 atoms), ordering F1-21 (P1, 28 atoms) and ordering F1-66 (P1, 28 atoms), which stand for 52%, 31% and 12% of its weight at 300 K, each for itself and for any uncalculated orderings that are assigned to it.

### Ordering F1-205

The phonons are the learned potential's, from a supercell of 1568 atoms and a mesh of 8×8×8 wave vectors. Distances are those of its static structure, with no thermal expansion.

#### Near contacts

Each row is a set of contacts that symmetry makes equal, in the first shell of its two elements. Two elements are listed if their shortest distance is within 1.25 times the larger of their nearest-neighbour distances. A shell ends at the widest gap in their distances that begins within 1.35 times the shortest. σ² is in Å². The last column is the share of the two atoms' separate motion at 300 K that their moving together removes.

| Pair | Length (Å) | In the primitive cell | σ² at 20 K | σ² at 100 K | σ² at 200 K | σ² at 300 K | σ² at 450 K | σ² at 600 K | Correlation |
| --- | --- | --- | --- | --- | --- | --- | --- | --- | --- |
| Cr–Br | 2.465 | 1 | 0.0021 | 0.0023 | 0.0032 | 0.0043 | 0.0061 | 0.0079 | 84% |
| Cr–Br | 2.472 | 1 | 0.0021 | 0.0023 | 0.0032 | 0.0043 | 0.0061 | 0.0079 | 84% |
| Cr–Br | 2.486 | 1 | 0.0022 | 0.0024 | 0.0033 | 0.0044 | 0.0063 | 0.0083 | 84% |
| Cr–Br | 2.487 | 1 | 0.0023 | 0.0026 | 0.0036 | 0.0049 | 0.0071 | 0.0092 | 83% |
| Cr–Br | 2.494 | 1 | 0.0022 | 0.0025 | 0.0034 | 0.0046 | 0.0066 | 0.0086 | 81% |
| Cr–Br | 2.495 | 1 | 0.0022 | 0.0025 | 0.0034 | 0.0047 | 0.0066 | 0.0087 | 82% |
| Cr–Br | 2.497 | 1 | 0.0023 | 0.0025 | 0.0035 | 0.0048 | 0.0069 | 0.0090 | 83% |
| Cr–Br | 2.499 | 1 | 0.0022 | 0.0025 | 0.0034 | 0.0047 | 0.0066 | 0.0087 | 82% |
| Cr–Br | 2.502 | 1 | 0.0023 | 0.0026 | 0.0037 | 0.0051 | 0.0072 | 0.0095 | 82% |
| Cr–Br | 2.506 | 1 | 0.0023 | 0.0026 | 0.0036 | 0.0049 | 0.0070 | 0.0091 | 81% |
| Cr–Br | 2.513 | 1 | 0.0023 | 0.0026 | 0.0037 | 0.0051 | 0.0073 | 0.0095 | 82% |
| Cr–Br | 2.514 | 1 | 0.0023 | 0.0026 | 0.0037 | 0.0051 | 0.0073 | 0.0096 | 82% |
| Cr–Br | 2.515 | 1 | 0.0024 | 0.0027 | 0.0038 | 0.0052 | 0.0074 | 0.0097 | 83% |
| Cr–Br | 2.516 | 1 | 0.0024 | 0.0027 | 0.0038 | 0.0052 | 0.0074 | 0.0097 | 82% |
| Cr–Br | 2.522 | 1 | 0.0024 | 0.0027 | 0.0039 | 0.0053 | 0.0076 | 0.0099 | 82% |
| Cr–Br | 2.523 | 1 | 0.0024 | 0.0027 | 0.0038 | 0.0053 | 0.0075 | 0.0099 | 82% |
| Cr–Br | 2.525 | 1 | 0.0024 | 0.0027 | 0.0039 | 0.0053 | 0.0077 | 0.0101 | 82% |
| Cr–Br | 2.535 | 1 | 0.0025 | 0.0028 | 0.0041 | 0.0057 | 0.0082 | 0.0107 | 80% |
| Cr–Br | 2.560 | 1 | 0.0026 | 0.0031 | 0.0045 | 0.0063 | 0.0091 | 0.0120 | 78% |
| Cr–I | 2.672 | 1 | 0.0020 | 0.0024 | 0.0034 | 0.0047 | 0.0068 | 0.0089 | 81% |
| Cr–I | 2.694 | 1 | 0.0022 | 0.0027 | 0.0040 | 0.0056 | 0.0081 | 0.0106 | 81% |
| Cr–I | 2.703 | 1 | 0.0022 | 0.0026 | 0.0038 | 0.0053 | 0.0077 | 0.0101 | 82% |
| Cr–I | 2.711 | 1 | 0.0023 | 0.0029 | 0.0044 | 0.0061 | 0.0089 | 0.0117 | 79% |
| Cr–I | 2.712 | 1 | 0.0023 | 0.0028 | 0.0042 | 0.0059 | 0.0085 | 0.0112 | 80% |
| Cu–Br | 2.411 | 1 | 0.0025 | 0.0030 | 0.0045 | 0.0063 | 0.0091 | 0.0120 | 82% |
| Cu–Br | 2.412 | 1 | 0.0024 | 0.0028 | 0.0041 | 0.0057 | 0.0083 | 0.0109 | 83% |
| Cu–Br | 2.422 | 1 | 0.0024 | 0.0029 | 0.0043 | 0.0060 | 0.0087 | 0.0114 | 82% |
| Cu–Br | 2.450 | 1 | 0.0029 | 0.0038 | 0.0061 | 0.0087 | 0.0127 | 0.0168 | 81% |
| Cu–Br | 2.455 | 1 | 0.0026 | 0.0032 | 0.0048 | 0.0068 | 0.0099 | 0.0130 | 81% |
| Cu–Br | 2.851 | 1 | 0.0053 | 0.0097 | 0.0178 | 0.0262 | 0.0389 | 0.0518 | 41% |
| Cu–Br | 3.135 | 1 | 0.0053 | 0.0104 | 0.0191 | 0.0282 | 0.0421 | 0.0559 | 29% |
| Cu–I | 2.532 | 1 | 0.0021 | 0.0026 | 0.0039 | 0.0055 | 0.0080 | 0.0106 | 86% |
| Cu–I | 2.563 | 1 | 0.0024 | 0.0030 | 0.0047 | 0.0066 | 0.0097 | 0.0128 | 82% |
| Cu–I | 2.647 | 1 | 0.0025 | 0.0033 | 0.0054 | 0.0077 | 0.0114 | 0.0150 | 76% |
| Zn–Br | 2.406 | 1 | 0.0022 | 0.0025 | 0.0035 | 0.0049 | 0.0070 | 0.0092 | 87% |
| Zn–Br | 2.412 | 1 | 0.0022 | 0.0025 | 0.0036 | 0.0049 | 0.0071 | 0.0093 | 85% |
| Zn–Br | 2.418 | 1 | 0.0023 | 0.0026 | 0.0038 | 0.0053 | 0.0076 | 0.0100 | 88% |
| Zn–Br | 2.438 | 1 | 0.0024 | 0.0028 | 0.0041 | 0.0057 | 0.0082 | 0.0108 | 84% |
| Zn–Br | 2.442 | 1 | 0.0025 | 0.0029 | 0.0043 | 0.0061 | 0.0088 | 0.0116 | 86% |
| Zn–Br | 2.447 | 1 | 0.0024 | 0.0029 | 0.0044 | 0.0061 | 0.0088 | 0.0117 | 85% |
| Zn–Br | 2.460 | 1 | 0.0026 | 0.0032 | 0.0049 | 0.0070 | 0.0101 | 0.0134 | 85% |
| Zn–Br | 2.464 | 1 | 0.0025 | 0.0031 | 0.0047 | 0.0065 | 0.0095 | 0.0125 | 82% |

Where a shell is narrow, a measurement sees its thermal σ² and the static variance of its lengths added together. By kind, and split at any gap of over 0.2 Å, these are:

| Pair | Contacts in the primitive cell | Mean length (Å) | Static variance (Å²) | Thermal σ² at 20 K (Å²) | At 300 K | Range of lengths (Å) | Range of σ² at 300 K |
| --- | --- | --- | --- | --- | --- | --- | --- |
| Cr–Br | 19 | 2.507 | 0.0005 | 0.0023 | 0.0050 | 2.465 to 2.560 | 0.0043 to 0.0063 |
| Cr–I | 5 | 2.698 | 0.0002 | 0.0022 | 0.0055 | 2.672 to 2.712 | 0.0047 to 0.0061 |
| Cu–Br from 2.41 Å | 5 | 2.430 | 0.0004 | 0.0025 | 0.0067 | 2.411 to 2.455 | 0.0057 to 0.0087 |
| Cu–Br from 2.85 Å | 1 | 2.851 | 0.0000 | 0.0053 | 0.0262 | 2.851 to 2.851 | 0.0262 to 0.0262 |
| Cu–Br from 3.13 Å | 1 | 3.135 | 0.0000 | 0.0053 | 0.0282 | 3.135 to 3.135 | 0.0282 to 0.0282 |
| Cu–I | 3 | 2.581 | 0.0024 | 0.0023 | 0.0066 | 2.532 to 2.647 | 0.0055 to 0.0077 |
| Zn–Br | 8 | 2.436 | 0.0004 | 0.0024 | 0.0058 | 2.406 to 2.464 | 0.0049 to 0.0070 |

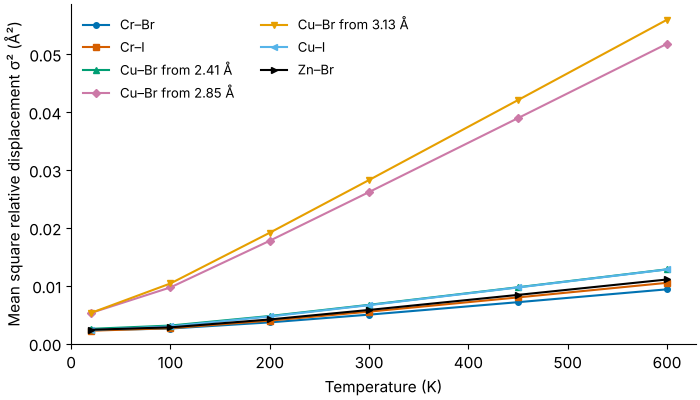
The mean σ² of each kind of near contact in ordering F1-205. A stiff bond has a small value that rises slowly.

#### Pair distribution

Every pair within 13.5 Å adds a Gaussian of variance σ² at its distance. With ρᵢⱼ(r) the pairs of two elements per Å and per atom, each counted from both of its atoms, ρ the atoms per Å³ and w an element's weight, G(r) = Σ wᵢ·wⱼ·ρᵢⱼ(r)/(⟨w⟩²·r) − 4πr·ρ. Here ρ = 1/27.941. For X-rays w is taken as the atomic number, and for neutrons it is the natural element's scattering length in pymatgen's table. At 300 K, in 1/Å²:

| r (Å) | X-rays | neutrons |
| --- | --- | --- |
| 1.20 | −0.54 | −0.54 |
| 1.30 | −0.58 | −0.58 |
| 1.40 | −0.63 | −0.63 |
| 1.50 | −0.67 | −0.67 |
| 1.60 | −0.72 | −0.72 |
| 1.70 | −0.76 | −0.76 |
| 1.80 | −0.81 | −0.81 |
| 1.90 | −0.85 | −0.85 |
| 2.00 | −0.90 | −0.90 |
| 2.10 | −0.94 | −0.94 |
| 2.20 | −0.97 | −0.95 |
| 2.30 | −0.57 | −0.39 |
| 2.40 | 1.22 | 1.80 |
| 2.50 | 2.30 | 2.63 |
| 2.60 | 0.59 | 0.45 |
| 2.70 | −0.21 | −0.56 |
| 2.80 | −0.89 | −0.99 |
| 2.90 | −1.20 | −1.16 |
| 3.00 | −1.25 | −1.19 |
| 3.10 | −1.26 | −1.20 |
| 3.20 | −1.19 | −1.10 |
| 3.30 | −0.84 | −0.67 |
| 3.40 | −0.02 | 0.24 |
| 3.50 | 1.33 | 1.52 |
| 3.60 | 2.74 | 2.64 |
| 3.70 | 3.05 | 2.67 |
| 3.80 | 2.34 | 1.96 |
| 3.90 | 1.46 | 1.21 |
| 4.00 | 0.68 | 0.53 |
| 4.10 | 0.05 | −0.08 |
| 4.20 | −0.40 | −0.48 |
| 4.30 | −0.62 | −0.62 |
| 4.40 | −0.64 | −0.55 |
| 4.50 | −0.56 | −0.46 |
| 4.60 | −0.57 | −0.52 |
| 4.70 | −0.71 | −0.71 |
| 4.80 | −0.85 | −0.86 |
| 4.90 | −0.81 | −0.77 |
| 5.00 | −0.70 | −0.65 |
| 5.10 | −0.78 | −0.84 |
| 5.20 | −0.84 | −0.97 |
| 5.30 | −1.02 | −1.06 |
| 5.40 | −1.12 | −1.03 |
| 5.50 | −0.91 | −0.75 |
| 5.60 | −0.51 | −0.35 |
| 5.70 | −0.10 | −0.01 |
| 5.80 | 0.11 | 0.12 |
| 5.90 | 0.16 | 0.14 |
| 6.00 | 0.29 | 0.30 |
| 6.10 | 0.65 | 0.70 |
| 6.20 | 1.13 | 1.20 |
| 6.30 | 1.57 | 1.59 |
| 6.40 | 1.81 | 1.74 |
| 6.50 | 1.75 | 1.60 |
| 6.60 | 1.42 | 1.24 |
| 6.70 | 0.95 | 0.78 |
| 6.80 | 0.42 | 0.27 |
| 6.90 | −0.14 | −0.26 |
| 7.00 | −0.64 | −0.70 |
| 7.10 | −0.94 | −0.95 |
| 7.20 | −0.99 | −0.97 |
| 7.30 | −0.89 | −0.85 |
| 7.40 | −0.77 | −0.74 |
| 7.50 | −0.70 | −0.70 |
| 7.60 | −0.63 | −0.64 |
| 7.70 | −0.46 | −0.46 |
| 7.80 | −0.17 | −0.13 |
| 7.90 | 0.18 | 0.24 |
| 8.00 | 0.52 | 0.58 |

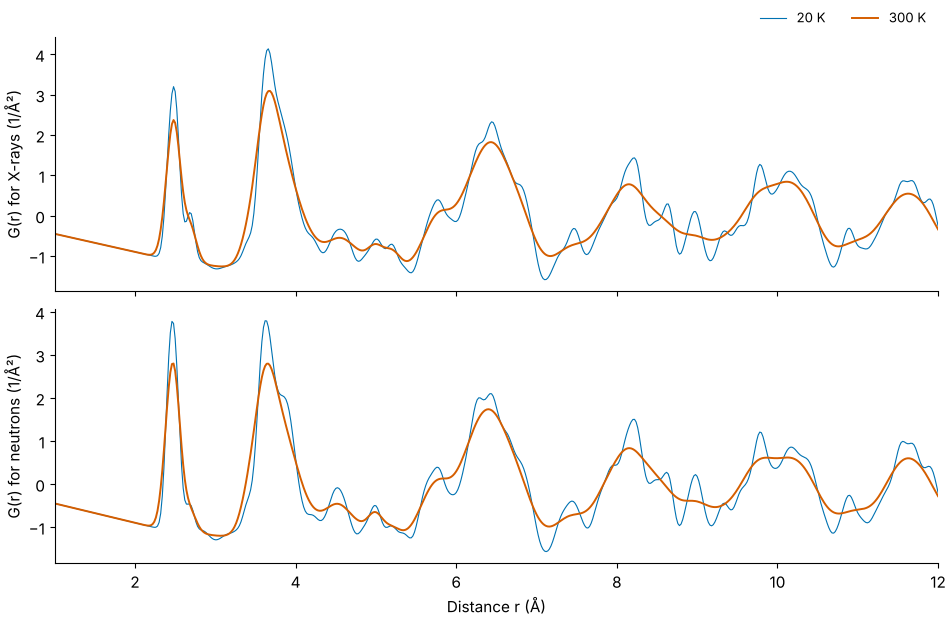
The reduced pair distribution function of ordering F1-205 at 20 and 300 K, weighted for X-rays and for neutrons. The peaks' widths come from harmonic vibration alone, with no instrument's blur.

#### Kinetic energies and isotopes

An atom's kinetic energy K is half of its share of every mode's energy, and its mean force constant is its mass times its mean square angular frequency. K exceeds the classical 3kT/2 by an amount that, when hot, goes as the force constant over the mass, so among one element's sites the stiffest draws the heavy isotopes most. Modes too soft to count elsewhere are given their classical energy here. For a nominal isotope one unit heavier than the element's mean mass m, whether or not it has one, ln β = (K/kT − 3/2)/(m + 1), to first order in the mass. For the first site below at 300 K that is (42.772/25.852 − 1.5)/(52.00 + 1) = 2.92×10⁻³. Between two phases at equilibrium the difference of their 1000 ln β is the vibrational part of the fractionation, per thousand. In the heaviest elements the nucleus's size matters more.

| Element | Atoms | Nearest neighbour (Å) | K at 20 K (meV) | K at 300 K | K at 600 K | Force constant (N/m) | 1000 ln β at 300 K | At 600 K |
| --- | --- | --- | --- | --- | --- | --- | --- | --- |
| Cr | 1 | 2.465 | 20.769 | 42.772 | 79.591 | 169 | 2.92 | 0.74 |
| Cr | 1 | 2.487 | 21.699 | 43.128 | 79.775 | 184 | 3.17 | 0.81 |
| Cr | 1 | 2.495 | 21.625 | 43.094 | 79.758 | 183 | 3.15 | 0.80 |
| Cr | 1 | 2.472 | 21.548 | 43.086 | 79.754 | 182 | 3.14 | 0.80 |
| Cu | 1 | 2.412 | 13.477 | 40.687 | 78.522 | 98 | 1.14 | 0.29 |
| Cu | 1 | 2.411 | 12.596 | 40.466 | 78.409 | 86 | 1.01 | 0.26 |
| Zn | 1 | 2.406 | 13.594 | 40.762 | 78.561 | 105 | 1.16 | 0.29 |
| Zn | 1 | 2.412 | 13.326 | 40.674 | 78.516 | 100 | 1.10 | 0.28 |
| Br | 1 | 2.494 | 11.392 | 40.108 | 78.227 | 85 | 0.64 | 0.16 |
| Br | 1 | 2.422 | 11.469 | 40.111 | 78.229 | 85 | 0.64 | 0.16 |
| Br | 1 | 2.450 | 10.811 | 40.027 | 78.187 | 80 | 0.60 | 0.15 |
| Br | 1 | 2.412 | 11.050 | 40.076 | 78.211 | 83 | 0.62 | 0.16 |
| Br | 1 | 2.499 | 11.972 | 40.217 | 78.283 | 92 | 0.69 | 0.17 |
| Br | 1 | 2.464 | 11.059 | 39.996 | 78.170 | 78 | 0.58 | 0.15 |
| Br | 1 | 2.418 | 10.501 | 40.034 | 78.190 | 81 | 0.60 | 0.15 |
| Br | 1 | 2.486 | 11.838 | 40.217 | 78.283 | 92 | 0.69 | 0.17 |
| Br | 1 | 2.495 | 11.566 | 40.148 | 78.248 | 88 | 0.66 | 0.17 |
| Br | 1 | 2.412 | 11.136 | 40.119 | 78.234 | 86 | 0.64 | 0.16 |
| Br | 1 | 2.442 | 10.380 | 39.985 | 78.165 | 77 | 0.58 | 0.15 |
| Br | 1 | 2.506 | 11.497 | 40.120 | 78.233 | 86 | 0.64 | 0.16 |
| Br | 1 | 2.406 | 11.416 | 40.176 | 78.262 | 90 | 0.67 | 0.17 |
| Br | 1 | 2.438 | 11.107 | 40.057 | 78.201 | 82 | 0.61 | 0.15 |
| Br | 1 | 2.411 | 11.097 | 40.041 | 78.193 | 81 | 0.60 | 0.15 |
| Br | 1 | 2.455 | 10.869 | 40.050 | 78.199 | 82 | 0.61 | 0.15 |
| I | 1 | 2.532 | 8.288 | 39.518 | 77.928 | 75 | 0.22 | 0.06 |
| I | 1 | 2.647 | 8.332 | 39.489 | 77.914 | 72 | 0.22 | 0.05 |
| I | 1 | 2.563 | 8.204 | 39.490 | 77.914 | 72 | 0.22 | 0.05 |
| I | 1 | 2.672 | 9.054 | 39.626 | 77.983 | 86 | 0.26 | 0.06 |

### Ordering F1-21

The phonons are the learned potential's, from a supercell of 1568 atoms and a mesh of 8×8×8 wave vectors. Distances are those of its static structure, with no thermal expansion.

#### Near contacts

Each row is a set of contacts that symmetry makes equal, in the first shell of its two elements. Two elements are listed if their shortest distance is within 1.25 times the larger of their nearest-neighbour distances. A shell ends at the widest gap in their distances that begins within 1.35 times the shortest. σ² is in Å². The last column is the share of the two atoms' separate motion at 300 K that their moving together removes.

| Pair | Length (Å) | In the primitive cell | σ² at 20 K | σ² at 100 K | σ² at 200 K | σ² at 300 K | σ² at 450 K | σ² at 600 K | Correlation |
| --- | --- | --- | --- | --- | --- | --- | --- | --- | --- |
| Cr–Br | 2.472 | 1 | 0.0021 | 0.0023 | 0.0032 | 0.0042 | 0.0060 | 0.0079 | 84% |
| Cr–Br | 2.481 | 1 | 0.0023 | 0.0025 | 0.0035 | 0.0048 | 0.0069 | 0.0090 | 85% |
| Cr–Br | 2.490 | 1 | 0.0022 | 0.0024 | 0.0034 | 0.0046 | 0.0065 | 0.0085 | 82% |
| Cr–Br | 2.490 | 1 | 0.0022 | 0.0025 | 0.0034 | 0.0046 | 0.0066 | 0.0087 | 84% |
| Cr–Br | 2.490 | 1 | 0.0022 | 0.0024 | 0.0033 | 0.0045 | 0.0064 | 0.0084 | 82% |
| Cr–Br | 2.492 | 1 | 0.0022 | 0.0024 | 0.0034 | 0.0045 | 0.0065 | 0.0084 | 82% |
| Cr–Br | 2.496 | 1 | 0.0023 | 0.0026 | 0.0037 | 0.0051 | 0.0073 | 0.0095 | 84% |
| Cr–Br | 2.497 | 1 | 0.0024 | 0.0027 | 0.0038 | 0.0052 | 0.0075 | 0.0098 | 82% |
| Cr–Br | 2.499 | 1 | 0.0022 | 0.0025 | 0.0035 | 0.0047 | 0.0067 | 0.0088 | 82% |
| Cr–Br | 2.502 | 1 | 0.0023 | 0.0025 | 0.0035 | 0.0048 | 0.0068 | 0.0090 | 82% |
| Cr–Br | 2.511 | 1 | 0.0023 | 0.0026 | 0.0037 | 0.0050 | 0.0072 | 0.0094 | 81% |
| Cr–Br | 2.515 | 1 | 0.0023 | 0.0026 | 0.0037 | 0.0051 | 0.0073 | 0.0096 | 80% |
| Cr–Br | 2.519 | 1 | 0.0023 | 0.0027 | 0.0038 | 0.0051 | 0.0074 | 0.0097 | 81% |
| Cr–Br | 2.529 | 1 | 0.0024 | 0.0027 | 0.0039 | 0.0054 | 0.0078 | 0.0102 | 82% |
| Cr–Br | 2.533 | 1 | 0.0024 | 0.0028 | 0.0040 | 0.0055 | 0.0080 | 0.0105 | 81% |
| Cr–Br | 2.533 | 1 | 0.0024 | 0.0028 | 0.0040 | 0.0056 | 0.0080 | 0.0105 | 80% |
| Cr–Br | 2.536 | 1 | 0.0024 | 0.0028 | 0.0040 | 0.0055 | 0.0079 | 0.0104 | 78% |
| Cr–Br | 2.541 | 1 | 0.0025 | 0.0028 | 0.0041 | 0.0056 | 0.0081 | 0.0106 | 82% |
| Cr–Br | 2.544 | 1 | 0.0025 | 0.0028 | 0.0041 | 0.0057 | 0.0081 | 0.0107 | 79% |
| Cr–Br | 2.557 | 1 | 0.0026 | 0.0030 | 0.0044 | 0.0061 | 0.0088 | 0.0116 | 79% |
| Cr–I | 2.666 | 1 | 0.0020 | 0.0023 | 0.0034 | 0.0046 | 0.0066 | 0.0087 | 82% |
| Cr–I | 2.685 | 1 | 0.0022 | 0.0026 | 0.0038 | 0.0052 | 0.0075 | 0.0099 | 81% |
| Cr–I | 2.692 | 1 | 0.0021 | 0.0025 | 0.0037 | 0.0051 | 0.0074 | 0.0097 | 81% |
| Cr–I | 2.704 | 1 | 0.0022 | 0.0026 | 0.0038 | 0.0052 | 0.0076 | 0.0099 | 79% |
| Cu–Br | 2.426 | 1 | 0.0024 | 0.0029 | 0.0044 | 0.0062 | 0.0089 | 0.0118 | 82% |
| Cu–Br | 2.438 | 1 | 0.0025 | 0.0031 | 0.0047 | 0.0065 | 0.0095 | 0.0125 | 80% |
| Cu–Br | 2.439 | 1 | 0.0025 | 0.0030 | 0.0046 | 0.0065 | 0.0095 | 0.0125 | 80% |
| Cu–Br | 2.443 | 1 | 0.0025 | 0.0030 | 0.0046 | 0.0064 | 0.0093 | 0.0123 | 81% |
| Cu–Br | 2.460 | 1 | 0.0026 | 0.0033 | 0.0051 | 0.0072 | 0.0104 | 0.0138 | 78% |
| Cu–Br | 2.849 | 1 | 0.0054 | 0.0102 | 0.0187 | 0.0276 | 0.0410 | 0.0546 | 41% |
| Cu–Br | 2.881 | 1 | 0.0056 | 0.0105 | 0.0194 | 0.0287 | 0.0427 | 0.0568 | 36% |
| Cu–Br | 3.120 | 1 | 0.0053 | 0.0105 | 0.0193 | 0.0285 | 0.0424 | 0.0564 | 28% |
| Cu–Br | 3.242 | 1 | 0.0055 | 0.0113 | 0.0209 | 0.0309 | 0.0461 | 0.0613 | 26% |
| Cu–I | 2.588 | 1 | 0.0023 | 0.0028 | 0.0044 | 0.0063 | 0.0092 | 0.0121 | 81% |
| Cu–I | 2.614 | 1 | 0.0024 | 0.0031 | 0.0049 | 0.0070 | 0.0103 | 0.0136 | 80% |
| Cu–I | 2.617 | 1 | 0.0023 | 0.0030 | 0.0047 | 0.0067 | 0.0098 | 0.0130 | 78% |
| Zn–Br | 2.399 | 1 | 0.0022 | 0.0024 | 0.0035 | 0.0047 | 0.0068 | 0.0089 | 86% |
| Zn–Br | 2.404 | 1 | 0.0022 | 0.0025 | 0.0035 | 0.0049 | 0.0070 | 0.0092 | 87% |
| Zn–Br | 2.450 | 1 | 0.0025 | 0.0030 | 0.0045 | 0.0064 | 0.0092 | 0.0122 | 84% |
| Zn–Br | 2.452 | 1 | 0.0024 | 0.0029 | 0.0044 | 0.0062 | 0.0090 | 0.0118 | 85% |
| Zn–Br | 2.453 | 1 | 0.0024 | 0.0029 | 0.0044 | 0.0061 | 0.0089 | 0.0117 | 81% |
| Zn–Br | 2.464 | 1 | 0.0026 | 0.0032 | 0.0049 | 0.0070 | 0.0102 | 0.0134 | 84% |
| Zn–Br | 2.475 | 1 | 0.0026 | 0.0032 | 0.0050 | 0.0071 | 0.0103 | 0.0136 | 79% |
| Zn–I | 2.625 | 1 | 0.0023 | 0.0029 | 0.0046 | 0.0065 | 0.0094 | 0.0125 | 84% |

Where a shell is narrow, a measurement sees its thermal σ² and the static variance of its lengths added together. By kind, and split at any gap of over 0.2 Å, these are:

| Pair | Contacts in the primitive cell | Mean length (Å) | Static variance (Å²) | Thermal σ² at 20 K (Å²) | At 300 K | Range of lengths (Å) | Range of σ² at 300 K |
| --- | --- | --- | --- | --- | --- | --- | --- |
| Cr–Br | 20 | 2.511 | 0.0005 | 0.0023 | 0.0051 | 2.472 to 2.557 | 0.0042 to 0.0061 |
| Cr–I | 4 | 2.687 | 0.0002 | 0.0021 | 0.0050 | 2.666 to 2.704 | 0.0046 to 0.0052 |
| Cu–Br from 2.43 Å | 5 | 2.441 | 0.0001 | 0.0025 | 0.0066 | 2.426 to 2.460 | 0.0062 to 0.0072 |
| Cu–Br from 2.85 Å | 2 | 2.865 | 0.0003 | 0.0055 | 0.0281 | 2.849 to 2.881 | 0.0276 to 0.0287 |
| Cu–Br from 3.12 Å | 2 | 3.181 | 0.0037 | 0.0054 | 0.0297 | 3.120 to 3.242 | 0.0285 to 0.0309 |
| Cu–I | 3 | 2.606 | 0.0002 | 0.0023 | 0.0067 | 2.588 to 2.617 | 0.0063 to 0.0070 |
| Zn–Br | 7 | 2.442 | 0.0007 | 0.0024 | 0.0060 | 2.399 to 2.475 | 0.0047 to 0.0071 |
| Zn–I | 1 | 2.625 | 0.0000 | 0.0023 | 0.0065 | 2.625 to 2.625 | 0.0065 to 0.0065 |

#### Pair distribution

Every pair within 13.5 Å adds a Gaussian of variance σ² at its distance. With ρᵢⱼ(r) the pairs of two elements per Å and per atom, each counted from both of its atoms, ρ the atoms per Å³ and w an element's weight, G(r) = Σ wᵢ·wⱼ·ρᵢⱼ(r)/(⟨w⟩²·r) − 4πr·ρ. Here ρ = 1/27.666. For X-rays w is taken as the atomic number, and for neutrons it is the natural element's scattering length in pymatgen's table. At 300 K, in 1/Å²:

| r (Å) | X-rays | neutrons |
| --- | --- | --- |
| 1.20 | −0.55 | −0.55 |
| 1.30 | −0.59 | −0.59 |
| 1.40 | −0.64 | −0.64 |
| 1.50 | −0.68 | −0.68 |
| 1.60 | −0.73 | −0.73 |
| 1.70 | −0.77 | −0.77 |
| 1.80 | −0.82 | −0.82 |
| 1.90 | −0.86 | −0.86 |
| 2.00 | −0.91 | −0.91 |
| 2.10 | −0.95 | −0.95 |
| 2.20 | −0.98 | −0.97 |
| 2.30 | −0.67 | −0.53 |
| 2.40 | 0.95 | 1.48 |
| 2.50 | 2.29 | 2.64 |
| 2.60 | 0.99 | 0.80 |
| 2.70 | −0.10 | −0.42 |
| 2.80 | −0.93 | −0.95 |
| 2.90 | −1.15 | −1.06 |
| 3.00 | −1.19 | −1.10 |
| 3.10 | −1.23 | −1.13 |
| 3.20 | −1.20 | −1.10 |
| 3.30 | −0.84 | −0.68 |
| 3.40 | 0.10 | 0.36 |
| 3.50 | 1.39 | 1.55 |
| 3.60 | 2.46 | 2.31 |
| 3.70 | 2.74 | 2.35 |
| 3.80 | 2.31 | 1.93 |
| 3.90 | 1.63 | 1.35 |
| 4.00 | 0.91 | 0.70 |
| 4.10 | 0.23 | 0.09 |
| 4.20 | −0.32 | −0.38 |
| 4.30 | −0.71 | −0.66 |
| 4.40 | −0.87 | −0.74 |
| 4.50 | −0.84 | −0.66 |
| 4.60 | −0.69 | −0.55 |
| 4.70 | −0.57 | −0.52 |
| 4.80 | −0.61 | −0.62 |
| 4.90 | −0.65 | −0.67 |
| 5.00 | −0.64 | −0.66 |
| 5.10 | −0.85 | −0.96 |
| 5.20 | −1.05 | −1.22 |
| 5.30 | −1.18 | −1.27 |
| 5.40 | −1.13 | −1.13 |
| 5.50 | −0.85 | −0.80 |
| 5.60 | −0.53 | −0.45 |
| 5.70 | −0.27 | −0.20 |
| 5.80 | −0.02 | 0.01 |
| 5.90 | 0.24 | 0.26 |
| 6.00 | 0.48 | 0.52 |
| 6.10 | 0.74 | 0.82 |
| 6.20 | 1.08 | 1.17 |
| 6.30 | 1.54 | 1.58 |
| 6.40 | 2.04 | 1.96 |
| 6.50 | 2.30 | 2.11 |
| 6.60 | 2.08 | 1.85 |
| 6.70 | 1.36 | 1.16 |
| 6.80 | 0.38 | 0.25 |
| 6.90 | −0.54 | −0.59 |
| 7.00 | −1.18 | −1.17 |
| 7.10 | −1.44 | −1.40 |
| 7.20 | −1.37 | −1.33 |
| 7.30 | −1.16 | −1.14 |
| 7.40 | −1.02 | −1.01 |
| 7.50 | −0.95 | −0.92 |
| 7.60 | −0.84 | −0.77 |
| 7.70 | −0.57 | −0.47 |
| 7.80 | −0.17 | −0.06 |
| 7.90 | 0.30 | 0.40 |
| 8.00 | 0.79 | 0.84 |

#### Kinetic energies and isotopes

An atom's kinetic energy K is half of its share of every mode's energy, and its mean force constant is its mass times its mean square angular frequency. K exceeds the classical 3kT/2 by an amount that, when hot, goes as the force constant over the mass, so among one element's sites the stiffest draws the heavy isotopes most. Modes too soft to count elsewhere are given their classical energy here. For a nominal isotope one unit heavier than the element's mean mass m, whether or not it has one, ln β = (K/kT − 3/2)/(m + 1), to first order in the mass. For the first site below at 300 K that is (43.244/25.852 − 1.5)/(52.00 + 1) = 3.26×10⁻³. Between two phases at equilibrium the difference of their 1000 ln β is the vibrational part of the fractionation, per thousand. In the heaviest elements the nucleus's size matters more.

| Element | Atoms | Nearest neighbour (Å) | K at 20 K (meV) | K at 300 K | K at 600 K | Force constant (N/m) | 1000 ln β at 300 K | At 600 K |
| --- | --- | --- | --- | --- | --- | --- | --- | --- |
| Cr | 1 | 2.481 | 21.951 | 43.244 | 79.836 | 189 | 3.26 | 0.83 |
| Cr | 1 | 2.472 | 21.959 | 43.252 | 79.840 | 190 | 3.27 | 0.83 |
| Cr | 1 | 2.502 | 21.187 | 42.909 | 79.661 | 175 | 3.01 | 0.77 |
| Cr | 1 | 2.490 | 21.286 | 42.961 | 79.688 | 177 | 3.05 | 0.78 |
| Cu | 1 | 2.438 | 13.082 | 40.556 | 78.455 | 91 | 1.07 | 0.27 |
| Cu | 1 | 2.426 | 13.423 | 40.672 | 78.515 | 97 | 1.13 | 0.29 |
| Zn | 1 | 2.404 | 12.956 | 40.590 | 78.473 | 95 | 1.06 | 0.27 |
| Zn | 1 | 2.399 | 13.176 | 40.628 | 78.492 | 97 | 1.08 | 0.27 |
| Br | 1 | 2.452 | 10.909 | 40.050 | 78.198 | 82 | 0.61 | 0.15 |
| Br | 1 | 2.492 | 11.600 | 40.162 | 78.255 | 89 | 0.66 | 0.17 |
| Br | 1 | 2.438 | 11.163 | 40.039 | 78.192 | 81 | 0.60 | 0.15 |
| Br | 1 | 2.460 | 11.026 | 40.031 | 78.188 | 80 | 0.60 | 0.15 |
| Br | 1 | 2.464 | 11.107 | 40.103 | 78.225 | 85 | 0.63 | 0.16 |
| Br | 1 | 2.404 | 11.231 | 40.148 | 78.248 | 88 | 0.65 | 0.17 |
| Br | 1 | 2.499 | 11.794 | 40.177 | 78.262 | 90 | 0.67 | 0.17 |
| Br | 1 | 2.453 | 11.288 | 40.064 | 78.204 | 82 | 0.61 | 0.16 |
| Br | 1 | 2.443 | 10.966 | 40.075 | 78.211 | 83 | 0.62 | 0.16 |
| Br | 1 | 2.490 | 11.443 | 40.128 | 78.238 | 87 | 0.65 | 0.16 |
| Br | 1 | 2.439 | 11.125 | 40.028 | 78.187 | 80 | 0.60 | 0.15 |
| Br | 1 | 2.450 | 11.128 | 40.088 | 78.218 | 84 | 0.63 | 0.16 |
| Br | 1 | 2.426 | 10.996 | 40.067 | 78.207 | 83 | 0.62 | 0.16 |
| Br | 1 | 2.399 | 11.316 | 40.148 | 78.248 | 88 | 0.66 | 0.17 |
| Br | 1 | 2.515 | 11.566 | 40.113 | 78.229 | 86 | 0.64 | 0.16 |
| Br | 1 | 2.475 | 11.158 | 40.027 | 78.186 | 80 | 0.60 | 0.15 |
| I | 1 | 2.588 | 8.511 | 39.545 | 77.942 | 78 | 0.23 | 0.06 |
| I | 1 | 2.625 | 8.581 | 39.561 | 77.950 | 80 | 0.24 | 0.06 |
| I | 1 | 2.617 | 8.651 | 39.553 | 77.946 | 79 | 0.23 | 0.06 |
| I | 1 | 2.614 | 8.384 | 39.532 | 77.936 | 77 | 0.23 | 0.06 |

### Ordering F1-66

The phonons are the learned potential's, from a supercell of 1568 atoms and a mesh of 8×8×8 wave vectors. Distances are those of its static structure, with no thermal expansion.

#### Near contacts

Each row is a set of contacts that symmetry makes equal, in the first shell of its two elements. Two elements are listed if their shortest distance is within 1.25 times the larger of their nearest-neighbour distances. A shell ends at the widest gap in their distances that begins within 1.35 times the shortest. σ² is in Å². The last column is the share of the two atoms' separate motion at 300 K that their moving together removes.

| Pair | Length (Å) | In the primitive cell | σ² at 20 K | σ² at 100 K | σ² at 200 K | σ² at 300 K | σ² at 450 K | σ² at 600 K | Correlation |
| --- | --- | --- | --- | --- | --- | --- | --- | --- | --- |
| Cr–Br | 2.472 | 1 | 0.0021 | 0.0023 | 0.0032 | 0.0043 | 0.0061 | 0.0079 | 83% |
| Cr–Br | 2.486 | 1 | 0.0022 | 0.0024 | 0.0034 | 0.0046 | 0.0065 | 0.0085 | 84% |
| Cr–Br | 2.488 | 1 | 0.0022 | 0.0024 | 0.0033 | 0.0045 | 0.0064 | 0.0084 | 82% |
| Cr–Br | 2.492 | 1 | 0.0022 | 0.0024 | 0.0033 | 0.0045 | 0.0064 | 0.0084 | 82% |
| Cr–Br | 2.495 | 1 | 0.0023 | 0.0025 | 0.0035 | 0.0048 | 0.0068 | 0.0089 | 83% |
| Cr–Br | 2.496 | 1 | 0.0022 | 0.0025 | 0.0034 | 0.0046 | 0.0066 | 0.0086 | 82% |
| Cr–Br | 2.498 | 1 | 0.0024 | 0.0027 | 0.0038 | 0.0053 | 0.0075 | 0.0099 | 83% |
| Cr–Br | 2.499 | 1 | 0.0022 | 0.0025 | 0.0035 | 0.0047 | 0.0068 | 0.0088 | 82% |
| Cr–Br | 2.499 | 1 | 0.0024 | 0.0027 | 0.0038 | 0.0053 | 0.0075 | 0.0099 | 83% |
| Cr–Br | 2.502 | 1 | 0.0022 | 0.0025 | 0.0035 | 0.0048 | 0.0068 | 0.0089 | 81% |
| Cr–Br | 2.511 | 1 | 0.0023 | 0.0026 | 0.0037 | 0.0050 | 0.0072 | 0.0094 | 80% |
| Cr–Br | 2.514 | 1 | 0.0023 | 0.0026 | 0.0037 | 0.0051 | 0.0073 | 0.0095 | 81% |
| Cr–Br | 2.524 | 1 | 0.0024 | 0.0027 | 0.0039 | 0.0053 | 0.0076 | 0.0100 | 81% |
| Cr–Br | 2.527 | 1 | 0.0024 | 0.0027 | 0.0039 | 0.0054 | 0.0078 | 0.0102 | 82% |
| Cr–Br | 2.533 | 1 | 0.0025 | 0.0028 | 0.0041 | 0.0056 | 0.0081 | 0.0106 | 80% |
| Cr–Br | 2.540 | 1 | 0.0025 | 0.0029 | 0.0042 | 0.0057 | 0.0082 | 0.0108 | 80% |
| Cr–Br | 2.542 | 1 | 0.0025 | 0.0028 | 0.0041 | 0.0057 | 0.0082 | 0.0107 | 77% |
| Cr–Br | 2.543 | 1 | 0.0025 | 0.0028 | 0.0041 | 0.0057 | 0.0082 | 0.0107 | 79% |
| Cr–Br | 2.544 | 1 | 0.0025 | 0.0029 | 0.0041 | 0.0057 | 0.0082 | 0.0108 | 81% |
| Cr–Br | 2.554 | 1 | 0.0025 | 0.0030 | 0.0044 | 0.0060 | 0.0087 | 0.0114 | 80% |
| Cr–I | 2.660 | 1 | 0.0020 | 0.0023 | 0.0033 | 0.0045 | 0.0064 | 0.0084 | 82% |
| Cr–I | 2.685 | 1 | 0.0022 | 0.0026 | 0.0038 | 0.0053 | 0.0076 | 0.0100 | 82% |
| Cr–I | 2.691 | 1 | 0.0022 | 0.0026 | 0.0039 | 0.0054 | 0.0078 | 0.0103 | 81% |
| Cr–I | 2.703 | 1 | 0.0022 | 0.0026 | 0.0038 | 0.0052 | 0.0075 | 0.0099 | 79% |
| Cu–Br | 2.421 | 1 | 0.0024 | 0.0029 | 0.0043 | 0.0060 | 0.0087 | 0.0115 | 82% |
| Cu–Br | 2.426 | 1 | 0.0025 | 0.0030 | 0.0045 | 0.0063 | 0.0091 | 0.0120 | 81% |
| Cu–Br | 2.433 | 1 | 0.0025 | 0.0030 | 0.0045 | 0.0063 | 0.0092 | 0.0121 | 80% |
| Cu–Br | 2.439 | 1 | 0.0025 | 0.0031 | 0.0047 | 0.0066 | 0.0097 | 0.0127 | 79% |
| Cu–Br | 2.450 | 1 | 0.0025 | 0.0031 | 0.0047 | 0.0067 | 0.0097 | 0.0127 | 80% |
| Cu–Br | 2.872 | 1 | 0.0055 | 0.0104 | 0.0191 | 0.0282 | 0.0420 | 0.0558 | 37% |
| Cu–Br | 2.903 | 1 | 0.0059 | 0.0116 | 0.0216 | 0.0319 | 0.0475 | 0.0632 | 33% |
| Cu–Br | 3.135 | 1 | 0.0056 | 0.0113 | 0.0209 | 0.0308 | 0.0459 | 0.0611 | 27% |
| Cu–Br | 3.141 | 1 | 0.0054 | 0.0108 | 0.0199 | 0.0294 | 0.0438 | 0.0582 | 27% |
| Cu–I | 2.610 | 1 | 0.0023 | 0.0030 | 0.0047 | 0.0066 | 0.0097 | 0.0128 | 79% |
| Cu–I | 2.622 | 1 | 0.0024 | 0.0030 | 0.0048 | 0.0069 | 0.0101 | 0.0133 | 77% |
| Cu–I | 2.622 | 1 | 0.0023 | 0.0031 | 0.0049 | 0.0069 | 0.0101 | 0.0133 | 77% |
| Zn–Br | 2.398 | 1 | 0.0022 | 0.0024 | 0.0034 | 0.0047 | 0.0068 | 0.0089 | 86% |
| Zn–Br | 2.402 | 1 | 0.0022 | 0.0025 | 0.0035 | 0.0048 | 0.0069 | 0.0091 | 87% |
| Zn–Br | 2.452 | 1 | 0.0025 | 0.0029 | 0.0044 | 0.0062 | 0.0090 | 0.0118 | 85% |
| Zn–Br | 2.453 | 1 | 0.0025 | 0.0031 | 0.0046 | 0.0065 | 0.0095 | 0.0125 | 84% |
| Zn–Br | 2.456 | 1 | 0.0025 | 0.0029 | 0.0044 | 0.0062 | 0.0090 | 0.0118 | 81% |
| Zn–Br | 2.462 | 1 | 0.0026 | 0.0032 | 0.0049 | 0.0069 | 0.0100 | 0.0132 | 85% |
| Zn–Br | 2.472 | 1 | 0.0026 | 0.0032 | 0.0049 | 0.0069 | 0.0101 | 0.0133 | 79% |
| Zn–I | 2.623 | 1 | 0.0023 | 0.0029 | 0.0045 | 0.0064 | 0.0093 | 0.0123 | 84% |

Where a shell is narrow, a measurement sees its thermal σ² and the static variance of its lengths added together. By kind, and split at any gap of over 0.2 Å, these are:

| Pair | Contacts in the primitive cell | Mean length (Å) | Static variance (Å²) | Thermal σ² at 20 K (Å²) | At 300 K | Range of lengths (Å) | Range of σ² at 300 K |
| --- | --- | --- | --- | --- | --- | --- | --- |
| Cr–Br | 20 | 2.513 | 0.0005 | 0.0023 | 0.0051 | 2.472 to 2.554 | 0.0043 to 0.0060 |
| Cr–I | 4 | 2.685 | 0.0002 | 0.0021 | 0.0051 | 2.660 to 2.703 | 0.0045 to 0.0054 |
| Cu–Br from 2.42 Å | 5 | 2.434 | 0.0001 | 0.0025 | 0.0064 | 2.421 to 2.450 | 0.0060 to 0.0067 |
| Cu–Br from 2.87 Å | 2 | 2.888 | 0.0002 | 0.0057 | 0.0300 | 2.872 to 2.903 | 0.0282 to 0.0319 |
| Cu–Br from 3.13 Å | 2 | 3.138 | 0.0000 | 0.0055 | 0.0301 | 3.135 to 3.141 | 0.0294 to 0.0308 |
| Cu–I | 3 | 2.618 | 0.0000 | 0.0023 | 0.0068 | 2.610 to 2.622 | 0.0066 to 0.0069 |
| Zn–Br | 7 | 2.442 | 0.0008 | 0.0024 | 0.0060 | 2.398 to 2.472 | 0.0047 to 0.0069 |
| Zn–I | 1 | 2.623 | 0.0000 | 0.0023 | 0.0064 | 2.623 to 2.623 | 0.0064 to 0.0064 |

#### Pair distribution

Every pair within 13.5 Å adds a Gaussian of variance σ² at its distance. With ρᵢⱼ(r) the pairs of two elements per Å and per atom, each counted from both of its atoms, ρ the atoms per Å³ and w an element's weight, G(r) = Σ wᵢ·wⱼ·ρᵢⱼ(r)/(⟨w⟩²·r) − 4πr·ρ. Here ρ = 1/27.647. For X-rays w is taken as the atomic number, and for neutrons it is the natural element's scattering length in pymatgen's table. At 300 K, in 1/Å²:

| r (Å) | X-rays | neutrons |
| --- | --- | --- |
| 1.20 | −0.55 | −0.55 |
| 1.30 | −0.59 | −0.59 |
| 1.40 | −0.64 | −0.64 |
| 1.50 | −0.68 | −0.68 |
| 1.60 | −0.73 | −0.73 |
| 1.70 | −0.77 | −0.77 |
| 1.80 | −0.82 | −0.82 |
| 1.90 | −0.86 | −0.86 |
| 2.00 | −0.91 | −0.91 |
| 2.10 | −0.95 | −0.95 |
| 2.20 | −0.98 | −0.97 |
| 2.30 | −0.65 | −0.50 |
| 2.40 | 0.95 | 1.50 |
| 2.50 | 2.21 | 2.54 |
| 2.60 | 0.99 | 0.79 |
| 2.70 | −0.08 | −0.40 |
| 2.80 | −0.93 | −0.95 |
| 2.90 | −1.15 | −1.05 |
| 3.00 | −1.17 | −1.06 |
| 3.10 | −1.21 | −1.10 |
| 3.20 | −1.20 | −1.10 |
| 3.30 | −0.88 | −0.74 |
| 3.40 | 0.07 | 0.25 |
| 3.50 | 1.43 | 1.50 |
| 3.60 | 2.53 | 2.34 |
| 3.70 | 2.77 | 2.37 |
| 3.80 | 2.27 | 1.91 |
| 3.90 | 1.59 | 1.37 |
| 4.00 | 0.93 | 0.81 |
| 4.10 | 0.29 | 0.21 |
| 4.20 | −0.30 | −0.33 |
| 4.30 | −0.72 | −0.67 |
| 4.40 | −0.90 | −0.75 |
| 4.50 | −0.88 | −0.69 |
| 4.60 | −0.75 | −0.61 |
| 4.70 | −0.60 | −0.56 |
| 4.80 | −0.58 | −0.60 |
| 4.90 | −0.67 | −0.67 |
| 5.00 | −0.74 | −0.72 |
| 5.10 | −0.91 | −1.02 |
| 5.20 | −1.01 | −1.23 |
| 5.30 | −1.15 | −1.28 |
| 5.40 | −1.17 | −1.17 |
| 5.50 | −0.88 | −0.82 |
| 5.60 | −0.47 | −0.40 |
| 5.70 | −0.18 | −0.12 |
| 5.80 | 0.01 | 0.03 |
| 5.90 | 0.22 | 0.25 |
| 6.00 | 0.50 | 0.56 |
| 6.10 | 0.78 | 0.88 |
| 6.20 | 1.12 | 1.22 |
| 6.30 | 1.58 | 1.63 |
| 6.40 | 2.03 | 2.00 |
| 6.50 | 2.23 | 2.12 |
| 6.60 | 1.98 | 1.81 |
| 6.70 | 1.29 | 1.12 |
| 6.80 | 0.37 | 0.24 |
| 6.90 | −0.52 | −0.60 |
| 7.00 | −1.16 | −1.20 |
| 7.10 | −1.45 | −1.47 |
| 7.20 | −1.41 | −1.41 |
| 7.30 | −1.20 | −1.20 |
| 7.40 | −0.99 | −1.01 |
| 7.50 | −0.84 | −0.87 |
| 7.60 | −0.67 | −0.69 |
| 7.70 | −0.39 | −0.38 |
| 7.80 | −0.03 | 0.03 |
| 7.90 | 0.40 | 0.48 |
| 8.00 | 0.81 | 0.88 |

#### Kinetic energies and isotopes

An atom's kinetic energy K is half of its share of every mode's energy, and its mean force constant is its mass times its mean square angular frequency. K exceeds the classical 3kT/2 by an amount that, when hot, goes as the force constant over the mass, so among one element's sites the stiffest draws the heavy isotopes most. Modes too soft to count elsewhere are given their classical energy here. For a nominal isotope one unit heavier than the element's mean mass m, whether or not it has one, ln β = (K/kT − 3/2)/(m + 1), to first order in the mass. For the first site below at 300 K that is (42.888/25.852 − 1.5)/(52.00 + 1) = 3.00×10⁻³. Between two phases at equilibrium the difference of their 1000 ln β is the vibrational part of the fractionation, per thousand. In the heaviest elements the nucleus's size matters more.

| Element | Atoms | Nearest neighbour (Å) | K at 20 K (meV) | K at 300 K | K at 600 K | Force constant (N/m) | 1000 ln β at 300 K | At 600 K |
| --- | --- | --- | --- | --- | --- | --- | --- | --- |
| Cr | 1 | 2.499 | 21.129 | 42.888 | 79.650 | 174 | 3.00 | 0.76 |
| Cr | 1 | 2.492 | 21.573 | 43.087 | 79.754 | 182 | 3.14 | 0.80 |
| Cr | 1 | 2.488 | 21.479 | 43.044 | 79.732 | 181 | 3.11 | 0.79 |
| Cr | 1 | 2.472 | 21.927 | 43.239 | 79.833 | 189 | 3.26 | 0.83 |
| Cu | 1 | 2.421 | 13.415 | 40.670 | 78.514 | 97 | 1.13 | 0.29 |
| Cu | 1 | 2.426 | 13.113 | 40.583 | 78.469 | 92 | 1.08 | 0.27 |
| Zn | 1 | 2.398 | 13.142 | 40.618 | 78.487 | 97 | 1.07 | 0.27 |
| Zn | 1 | 2.402 | 12.997 | 40.602 | 78.479 | 96 | 1.06 | 0.27 |
| Br | 1 | 2.492 | 11.417 | 40.122 | 78.235 | 86 | 0.64 | 0.16 |
| Br | 1 | 2.433 | 11.183 | 40.041 | 78.193 | 81 | 0.60 | 0.15 |
| Br | 1 | 2.453 | 11.133 | 40.093 | 78.220 | 84 | 0.63 | 0.16 |
| Br | 1 | 2.421 | 11.094 | 40.090 | 78.219 | 84 | 0.63 | 0.16 |
| Br | 1 | 2.398 | 11.362 | 40.164 | 78.256 | 89 | 0.66 | 0.17 |
| Br | 1 | 2.511 | 11.572 | 40.120 | 78.233 | 86 | 0.64 | 0.16 |
| Br | 1 | 2.472 | 11.144 | 40.024 | 78.184 | 80 | 0.60 | 0.15 |
| Br | 1 | 2.452 | 10.878 | 40.040 | 78.193 | 81 | 0.60 | 0.15 |
| Br | 1 | 2.496 | 11.406 | 40.114 | 78.230 | 86 | 0.64 | 0.16 |
| Br | 1 | 2.439 | 11.209 | 40.037 | 78.191 | 81 | 0.60 | 0.15 |
| Br | 1 | 2.462 | 11.123 | 40.110 | 78.229 | 86 | 0.64 | 0.16 |
| Br | 1 | 2.426 | 10.882 | 40.031 | 78.189 | 80 | 0.60 | 0.15 |
| Br | 1 | 2.402 | 11.371 | 40.165 | 78.257 | 89 | 0.66 | 0.17 |
| Br | 1 | 2.502 | 11.699 | 40.154 | 78.250 | 88 | 0.66 | 0.17 |
| Br | 1 | 2.456 | 11.139 | 40.034 | 78.189 | 80 | 0.60 | 0.15 |
| Br | 1 | 2.450 | 10.867 | 40.051 | 78.199 | 82 | 0.61 | 0.15 |
| I | 1 | 2.623 | 8.546 | 39.562 | 77.951 | 80 | 0.24 | 0.06 |
| I | 1 | 2.622 | 8.581 | 39.539 | 77.939 | 77 | 0.23 | 0.06 |
| I | 1 | 2.610 | 8.494 | 39.555 | 77.947 | 79 | 0.24 | 0.06 |
| I | 1 | 2.622 | 8.622 | 39.547 | 77.943 | 78 | 0.23 | 0.06 |

### Limits

As a test, six supercells were drawn from the harmonic phonons' own distribution of displacements, with zero-point motion. This is the rms force that the harmonic constants miss in them, as a share of the whole, at the first of 100, 300 and 600 K where it passes 40%. The test's supercell is smaller than the phonons', and has harmonic constants of its own. A large share need not shift an element's mean frequency much.

| T (K) | All atoms of ordering F1-205 | I | Br | Cu | Cr | Zn |
| --- | --- | --- | --- | --- | --- | --- |
| 600 | 36% | 31% | 35% | 52% | 31% | 43% |

| T (K) | All atoms of ordering F1-21 | Br | I | Cu | Zn | Cr |
| --- | --- | --- | --- | --- | --- | --- |
| 600 | 35% | 34% | 29% | 48% | 40% | 33% |

| T (K) | All atoms of ordering F1-66 | I | Br | Cu | Zn | Cr |
| --- | --- | --- | --- | --- | --- | --- |
| 600 | 36% | 42% | 33% | 49% | 41% | 31% |

The motion is harmonic, so the peaks are symmetric. These values have no error bar of their own. The potential has no spins, so magnetic order, its heat capacity and its coupling to the lattice are left out. For Cu in ordering F1-205 52% of the rms force isn't harmonic at 600 K, so that element's motion is rough from there. For Cu in ordering F1-21 48% of the rms force isn't harmonic at 600 K, so that element's motion is rough from there. For Cu in ordering F1-66 49% of the rms force isn't harmonic at 600 K, so that element's motion is rough from there. No separate long-range electric term is added to the phonons, so the splitting of longitudinal from transverse optical modes is missing at Γ and rough near it.

## Carrier masses

The bands are VASP's, in r²SCAN, with a Hubbard U where the polymorph has one.

### Carrier masses of ZnCr2CuI2Br8 (F1)

The values are means over the orderings F1-1 (3%), F1-205 (52%) and F1-21 (31%), by the shares that they stand for at 300 K. The other 15% of the polymorph is left out, and may differ. Each is treated as a perfect crystal, so the scattering by disorder among them is left out.

### Ordering F1-1

#### The bands

The cell, in Å, is the one relaxed in r²SCAN+rVV10, with 14 atoms. Tensors below are in its Cartesian frame, directions in square brackets are the nearest short multiples of its vectors, within 8°, and k-points are fractions of its reciprocal vectors.

```
    6.5665    -0.0071    -0.0185
    1.8161     7.1340    -0.0137
    2.5420     1.4608     8.4012
```

The density was found in r²SCAN+U without spin–orbit coupling, in VASP, with plane waves to 500 eV on a 4×4×3 mesh. rVV10, which serves the forces, is left out. U − J is 2.2 eV on Cr d, as fixed by matching HSE06's moment in this compound. The moments were started parallel, as in the lowest of the calculated orders that fit this cell, with a net 6 μB. The cell ended with 5.0 μB, so some have changed size or turned. That state is kept at every temperature. That parts the two spins' edges by 667 meV for holes and over 1.2 eV for electrons. Once heat disorders the moments both spins would count alike, which can double a band's effective density of states and add up to (k/e) ln 2 to the size of its Seebeck coefficient.

VASP printed these iterations, with the energy, its change and the residuals:

```
       N       E                     dE             d eps       ncg     rms          rms(c)
DAV:   1     0.170161686414E+04    0.17016E+04   -0.45367E+04  9124   0.162E+03
DAV:   2     0.135771600529E+03   -0.15658E+04   -0.14855E+04 13122   0.754E+02
DAV:   3    -0.215565322271E+03   -0.35134E+03   -0.33453E+03 14634   0.363E+02
DAV:   4    -0.253547529484E+03   -0.37982E+02   -0.37063E+02 16112   0.130E+02
DAV:   5    -0.255571716753E+03   -0.20242E+01   -0.19608E+01 14952   0.317E+01
DAV:   6    -0.255798326254E+03   -0.22661E+00   -0.22154E+00 15816   0.102E+01    0.289E+01
DAV:   7    -0.215454632282E+03    0.40344E+02   -0.56948E+01 14592   0.936E+01    0.143E+01
DAV:   8    -0.216989687234E+03   -0.15351E+01   -0.62426E+00 16146   0.270E+01    0.126E+01
DAV:   9    -0.217451528828E+03   -0.46184E+00   -0.87022E-01 15728   0.107E+01    0.906E+00
DAV:  10    -0.217631433547E+03   -0.17990E+00   -0.10000E+00 15944   0.145E+01    0.402E+00
DAV:  11    -0.217751603035E+03   -0.12017E+00   -0.45230E-01 14440   0.974E+00    0.258E+00
DAV:  12    -0.217803372062E+03   -0.51769E-01   -0.18673E-01 13856   0.368E+00    0.141E+00
DAV:  13    -0.217803724403E+03   -0.35234E-03   -0.20721E-02 14680   0.275E+00    0.647E-01
DAV:  14    -0.217803744455E+03   -0.20052E-04   -0.27357E-02 15920   0.173E+00    0.345E-01
DAV:  15    -0.217804173000E+03   -0.42854E-03   -0.57079E-03 14984   0.963E-01    0.191E-01
DAV:  16    -0.217804268797E+03   -0.95797E-04   -0.85654E-04 12512   0.571E-01    0.823E-02
DAV:  17    -0.217804299004E+03   -0.30207E-04   -0.41432E-04 10632   0.166E-01    0.463E-02
DAV:  18    -0.217804301420E+03   -0.24157E-05   -0.47174E-05  6888   0.151E-01    0.264E-02
DAV:  19    -0.217804294304E+03    0.71157E-05   -0.38547E-05  5849   0.912E-02    0.153E-02
DAV:  20    -0.217804289973E+03    0.43312E-05   -0.25703E-05  5560   0.113E-01    0.689E-03
DAV:  21    -0.217804290698E+03   -0.72500E-06   -0.20806E-05  5297   0.817E-02
   1 F= -.21780429E+03 E0= -.21780429E+03  d E =-.203334E-10  mag=     5.0001
```

Transport needs the bands' slopes within a few kT of each edge, which a uniform mesh smooths over where a valley is narrow. So the levels were found on an 8×6×6 mesh, and its spacing was then halved, up to three times, wherever a band bends sharply near an edge. That gave 412 distinct k-points, 148 of them on the uniform mesh. 10 valence and 4 conduction levels come within 1.2 eV of the edges, and BoltzTraP2 fitted each by a Fourier series that reaches 93 Å in real space. The density, the levels and the fit took 4260 s on 16 CPUs (Intel Xeon @ 2.80GHz).

These are the levels in eV that VASP returned at the 160 k-points that come nearest to either edge, with the nearest first. V1 is the highest valence level and C1 the lowest conduction level.

| k | V3 | V2 | V1 | C1 | C2 | C3 |
| --- | --- | --- | --- | --- | --- | --- |
| (0.5, 0.5, 0) | 0.9848 | 1.1195 | 1.2579 | 2.1561 | 2.9883 | 3.1349 |
| (0.5, 0, 0.5) | 1.0575 | 1.1875 | 1.9120 | 2.6873 | 3.2150 | 3.3639 |
| (0.5, 0, 0.417) | 1.0548 | 1.1908 | 1.9111 | 2.6863 | 3.2166 | 3.3626 |
| (0.5, 0, 0.333) | 1.0547 | 1.1995 | 1.9087 | 2.6832 | 3.2215 | 3.3591 |
| (0.438, 0, 0.5) | 1.0644 | 1.1845 | 1.9080 | 2.6854 | 3.2181 | 3.3602 |
| (0.438, 0, 0.417) | 1.0596 | 1.1849 | 1.9071 | 2.6848 | 3.2204 | 3.3615 |
| (0.438, 0, −0.417) | 1.0623 | 1.1904 | 1.9071 | 2.6838 | 3.2176 | 3.3565 |
| (0.5, 0, 0.25) | 1.0659 | 1.2105 | 1.9054 | 2.6790 | 3.2291 | 3.3543 |
| (0.438, 0, 0.333) | 1.0496 | 1.1918 | 1.9047 | 2.6827 | 3.2244 | 3.3603 |
| (0.438, 0, −0.333) | 1.0558 | 1.1999 | 1.9046 | 2.6802 | 3.2191 | 3.3512 |
| (0.5, 0, 0.167) | 1.0757 | 1.2198 | 1.9020 | 2.6747 | 3.2381 | 3.3498 |
| (0.438, 0, 0.25) | 1.0556 | 1.2023 | 1.9015 | 2.6794 | 3.2302 | 3.3569 |
| (0.438, 0, −0.25) | 1.0670 | 1.2097 | 1.9012 | 2.6755 | 3.2231 | 3.3458 |
| (0.5, 0, 0.083) | 1.0820 | 1.2252 | 1.8995 | 2.6714 | 3.2456 | 3.3469 |
| (0.5, 0, 0) | 1.0842 | 1.2269 | 1.8985 | 2.6703 | 3.2486 | 3.3462 |
| (0.438, 0, 0.167) | 1.0658 | 1.2121 | 1.8981 | 2.6755 | 3.2365 | 3.3525 |
| (0.438, 0, −0.167) | 1.0752 | 1.2170 | 1.8978 | 2.6712 | 3.2295 | 3.3420 |
| (0.375, 0, 0.5) | 1.0819 | 1.1777 | 1.8965 | 2.6800 | 3.2260 | 3.3501 |
| (0.375, 0, 0.417) | 1.0737 | 1.1749 | 1.8962 | 2.6797 | 3.2281 | 3.3534 |
| (0.438, 0, 0.083) | 1.0738 | 1.2183 | 1.8956 | 2.6718 | 3.2408 | 3.3483 |
| (0.438, 0, −0.083) | 1.0790 | 1.2206 | 1.8953 | 2.6690 | 3.2363 | 3.3416 |
| (0.5, 0.5, 0.167) | 0.9872 | 1.1394 | 1.2801 | 2.1731 | 3.0042 | 3.1605 |
| (0.375, 0, −0.417) | 1.0803 | 1.1855 | 1.8951 | 2.6784 | 3.2215 | 3.3451 |
| (0.438, 0, 0) | 1.0784 | 1.2209 | 1.8945 | 2.6693 | 3.2408 | 3.3444 |
| (0.375, 0, 0.333) | 1.0591 | 1.1789 | 1.8944 | 2.6782 | 3.2282 | 3.3543 |
| (0.375, 0.5, −0.167) | 1.0067 | 1.1313 | 1.2618 | 2.1756 | 3.0103 | 3.1705 |
| (0.375, 0, −0.333) | 1.0713 | 1.1944 | 1.8925 | 2.6747 | 3.2157 | 3.3395 |
| (0.375, 0, 0.25) | 1.0462 | 1.1873 | 1.8915 | 2.6759 | 3.2274 | 3.3529 |
| (0.375, 0.5, 0) | 1.0045 | 1.1282 | 1.2711 | 2.1778 | 3.0179 | 3.1674 |
| (0.375, 0, −0.25) | 1.0596 | 1.2014 | 1.8891 | 2.6699 | 3.2114 | 3.3346 |
| (0.375, 0, 0.167) | 1.0472 | 1.1958 | 1.8883 | 2.6728 | 3.2261 | 3.3498 |
| (0.375, 0, −0.167) | 1.0652 | 1.2052 | 1.8861 | 2.6661 | 3.2108 | 3.3322 |
| (0.375, 0, 0.083) | 1.0561 | 1.2016 | 1.8855 | 2.6694 | 3.2236 | 3.3456 |
| (0.375, 0, −0.083) | 1.0660 | 1.2060 | 1.8842 | 2.6648 | 3.2140 | 3.3339 |
| (0.375, 0, 0) | 1.0627 | 1.2047 | 1.8840 | 2.6662 | 3.2192 | 3.3395 |
| (0.312, 0, 0.417) | 1.0906 | 1.1672 | 1.8804 | 2.6724 | 3.2368 | 3.3409 |
| (0.312, 0, 0.333) | 1.0703 | 1.1675 | 1.8801 | 2.6711 | 3.2306 | 3.3433 |
| (0.312, 0, 0.5) | 1.1030 | 1.1733 | 1.8794 | 2.6727 | 3.2354 | 3.3371 |
| (0.312, 0, 0.25) | 1.0596 | 1.1717 | 1.8785 | 2.6693 | 3.2203 | 3.3441 |
| (0.312, 0, −0.417) | 1.1031 | 1.1823 | 1.8774 | 2.6712 | 3.2255 | 3.3326 |
| (0.312, 0, 0.167) | 1.0590 | 1.1764 | 1.8759 | 2.6671 | 3.2087 | 3.3430 |
| (0.312, 0, −0.333) | 1.0955 | 1.1887 | 1.8747 | 2.6678 | 3.2099 | 3.3284 |
| (0.312, 0, 0.083) | 1.0589 | 1.1799 | 1.8732 | 2.6641 | 3.1975 | 3.3395 |
| (0.312, 0, −0.25) | 1.0840 | 1.1907 | 1.8721 | 2.6632 | 3.1946 | 3.3250 |
| (0.312, 0, 0) | 1.0587 | 1.1825 | 1.8710 | 2.6610 | 3.1883 | 3.3325 |
| (0.312, 0, −0.167) | 1.0716 | 1.1890 | 1.8704 | 2.6598 | 3.1850 | 3.3237 |
| (0.312, 0, −0.083) | 1.0623 | 1.1856 | 1.8699 | 2.6590 | 3.1832 | 3.3260 |
| (0.375, 0.5, −0.333) | 1.0196 | 1.1644 | 1.2970 | 2.1995 | 3.0321 | 3.2125 |
| (0.375, 0.5, 0.167) | 1.0118 | 1.1567 | 1.3130 | 2.2028 | 3.0490 | 3.2106 |
| (0.25, 0, 0.25) | 1.0667 | 1.1651 | 1.8651 | 2.6619 | 3.2083 | 3.3338 |
| (0.25, 0, 0.333) | 1.0779 | 1.1658 | 1.8644 | 2.6635 | 3.2287 | 3.3322 |
| (0.5, 0.083, −0.417) | 1.0500 | 1.1917 | 1.8644 | 2.6513 | 3.2208 | 3.3429 |
| (0.25, 0, 0.167) | 1.0748 | 1.1645 | 1.8642 | 2.6600 | 3.1864 | 3.3340 |
| (0.5, 0.083, −0.333) | 1.0551 | 1.1967 | 1.8632 | 2.6465 | 3.2222 | 3.3366 |
| (0.5, 0.083, 0.5) | 1.0572 | 1.1890 | 1.8630 | 2.6548 | 3.2223 | 3.3464 |
| (0.25, 0, 0.417) | 1.1045 | 1.1701 | 1.8626 | 2.6646 | 3.2420 | 3.3298 |
| (0.25, 0, 0.083) | 1.0842 | 1.1632 | 1.8622 | 2.6574 | 3.1673 | 3.3309 |
| (0.5, 0.5, 0.333) | 1.0255 | 1.1802 | 1.3295 | 2.2066 | 3.0357 | 3.2111 |
| (0.438, 0.083, −0.417) | 1.0562 | 1.1841 | 1.8609 | 2.6440 | 3.2218 | 3.3267 |
| (0.438, 0.083, 0.5) | 1.0634 | 1.1790 | 1.8603 | 2.6480 | 3.2251 | 3.3323 |
| (0.25, 0, 0.5) | 1.1199 | 1.1805 | 1.8602 | 2.6648 | 3.2420 | 3.3269 |
| (0.5, 0.083, −0.25) | 1.0625 | 1.2025 | 1.8597 | 2.6416 | 3.2270 | 3.3287 |
| (0.25, 0, 0) | 1.0911 | 1.1630 | 1.8595 | 2.6544 | 3.1543 | 3.3241 |
| (0.438, −0.083, 0.333) | 1.0526 | 1.1979 | 1.8595 | 2.6517 | 3.2260 | 3.3485 |
| (0.438, −0.083, 0.417) | 1.0537 | 1.1942 | 1.8595 | 2.6553 | 3.2251 | 3.3525 |
| (0.5, 0.083, 0.417) | 1.0578 | 1.1911 | 1.8593 | 2.6559 | 3.2260 | 3.3468 |
| (0.438, 0.083, −0.333) | 1.0505 | 1.1896 | 1.8585 | 2.6384 | 3.2202 | 3.3191 |
| (0.25, 0, −0.417) | 1.1230 | 1.1900 | 1.8577 | 2.6634 | 3.2270 | 3.3244 |
| (0.438, −0.083, 0.5) | 1.0616 | 1.1935 | 1.8574 | 2.6578 | 3.2255 | 3.3533 |
| (0.438, −0.083, 0.25) | 1.0592 | 1.2036 | 1.8573 | 2.6481 | 3.2290 | 3.3419 |
| (0.25, 0, −0.083) | 1.0974 | 1.1668 | 1.8571 | 2.6523 | 3.1502 | 3.3190 |
| (0.438, 0.083, 0.417) | 1.0632 | 1.1779 | 1.8570 | 2.6496 | 3.2294 | 3.3350 |
| (0.25, 0, −0.333) | 1.1200 | 1.1916 | 1.8559 | 2.6601 | 3.2019 | 3.3223 |
| (0.25, 0.5, −0.333) | 1.0439 | 1.1525 | 1.3001 | 2.2127 | 3.0587 | 3.2467 |
| (0.25, 0.5, −0.167) | 1.0457 | 1.1313 | 1.2985 | 2.2128 | 3.0569 | 3.2181 |
| (0.25, 0, −0.167) | 1.1051 | 1.1754 | 1.8554 | 2.6527 | 3.1574 | 3.3184 |
| (0.25, 0, −0.25) | 1.1135 | 1.1853 | 1.8550 | 2.6558 | 3.1760 | 3.3201 |
| (0.188, 0, 0.167) | 1.0709 | 1.1692 | 1.8549 | 2.6538 | 3.1625 | 3.3242 |
| (0.5, 0.083, −0.167) | 1.0685 | 1.2082 | 1.8547 | 2.6376 | 3.2348 | 3.3218 |
| (0.188, 0, 0.083) | 1.0865 | 1.1661 | 1.8544 | 2.6514 | 3.1379 | 3.3207 |
| (0.5, 0.083, 0.333) | 1.0496 | 1.1989 | 1.8544 | 2.6542 | 3.2313 | 3.3450 |
| (0.438, 0.083, −0.25) | 1.0577 | 1.1942 | 1.8538 | 2.6327 | 3.2213 | 3.3113 |
| (0.438, −0.083, −0.417) | 1.0624 | 1.1973 | 1.8537 | 2.6582 | 3.2265 | 3.3514 |
| (0.438, −0.083, 0.167) | 1.0654 | 1.2096 | 1.8535 | 2.6451 | 3.2347 | 3.3344 |
| (0.188, 0, 0.25) | 1.0628 | 1.1713 | 1.8533 | 2.6556 | 3.1924 | 3.3251 |
| (0.188, 0, 0) | 1.1018 | 1.1632 | 1.8521 | 2.6484 | 3.1231 | 3.3147 |
| (0.438, 0.083, 0.333) | 1.0531 | 1.1842 | 1.8516 | 2.6486 | 3.2338 | 3.3352 |
| (0.188, 0, 0.333) | 1.0857 | 1.1748 | 1.8502 | 2.6567 | 3.2213 | 3.3255 |
| (0.375, 0.083, 0.5) | 1.0768 | 1.1661 | 1.8499 | 2.6387 | 3.2320 | 3.3148 |
| (0.125, 0, 0.083) | 1.0770 | 1.1803 | 1.8498 | 2.6473 | 3.1134 | 3.3104 |
| (0.5, 0.083, −0.083) | 1.0718 | 1.2128 | 1.8496 | 2.6357 | 3.2429 | 3.3199 |
| (0.438, −0.083, −0.333) | 1.0545 | 1.2053 | 1.8494 | 2.6561 | 3.2284 | 3.3482 |
| (0.375, 0.083, −0.417) | 1.0703 | 1.1738 | 1.8493 | 2.6350 | 3.2255 | 3.3086 |
| (0.5, 0.083, 0.25) | 1.0569 | 1.2087 | 1.8493 | 2.6501 | 3.2375 | 3.3423 |
| (0.375, −0.083, 0.333) | 1.0491 | 1.1943 | 1.8492 | 2.6530 | 3.2325 | 3.3517 |
| (0.438, −0.083, 0.083) | 1.0702 | 1.2148 | 1.8490 | 2.6430 | 3.2409 | 3.3296 |
| (0.188, 0, −0.083) | 1.1161 | 1.1645 | 1.8487 | 2.6462 | 3.1211 | 3.3126 |
| (0.375, −0.083, 0.25) | 1.0481 | 1.1980 | 1.8487 | 2.6509 | 3.2296 | 3.3470 |
| (0.125, 0, 0) | 1.0947 | 1.1797 | 1.8486 | 2.6446 | 3.0989 | 3.3054 |
| (0.125, 0, 0.167) | 1.0633 | 1.1811 | 1.8482 | 2.6493 | 3.1408 | 3.3158 |
| (0.438, 0.083, −0.167) | 1.0621 | 1.1978 | 1.8479 | 2.6283 | 3.2251 | 3.3067 |
| (0.062, 0, 0) | 1.0926 | 1.1928 | 1.8477 | 2.6432 | 3.0840 | 3.2983 |
| (0.375, −0.083, 0.417) | 1.0656 | 1.1925 | 1.8477 | 2.6553 | 3.2348 | 3.3533 |
| (0, 0, 0) | 1.0949 | 1.1975 | 1.8476 | 2.6429 | 3.0790 | 3.2955 |
| (0.375, 0.083, 0.417) | 1.0753 | 1.1610 | 1.8475 | 2.6403 | 3.2352 | 3.3191 |
| (0.062, 0, 0.083) | 1.0808 | 1.1919 | 1.8474 | 2.6447 | 3.0964 | 3.3028 |
| (0.188, 0, 0.417) | 1.1171 | 1.1844 | 1.8464 | 2.6574 | 3.2409 | 3.3256 |
| (0.375, −0.083, 0.167) | 1.0529 | 1.2024 | 1.8462 | 2.6489 | 3.2281 | 3.3404 |
| (0, 0, 0.083) | 1.0960 | 1.1973 | 1.8459 | 2.6427 | 3.0881 | 3.2999 |
| (0.375, 0.083, −0.333) | 1.0586 | 1.1791 | 1.8458 | 2.6295 | 3.2170 | 3.3017 |
| (0.5, 0.083, 0) | 1.0719 | 1.2161 | 1.8458 | 2.6365 | 3.2476 | 3.3254 |
| (0.438, 0.083, 0.25) | 1.0450 | 1.1943 | 1.8457 | 2.6451 | 3.2375 | 3.3341 |
| (0.5, 0.083, 0.167) | 1.0641 | 1.2154 | 1.8456 | 2.6448 | 3.2435 | 3.3392 |
| (0.438, −0.083, −0.25) | 1.0604 | 1.2140 | 1.8454 | 2.6521 | 3.2320 | 3.3450 |
| (0.5, 0.5, 0.5) | 1.0606 | 1.2019 | 1.3557 | 2.2229 | 3.0516 | 3.2364 |
| (0.125, 0, −0.083) | 1.1123 | 1.1811 | 1.8452 | 2.6424 | 3.1001 | 3.3066 |
| (0.188, 0, −0.167) | 1.1276 | 1.1748 | 1.8451 | 2.6461 | 3.1337 | 3.3158 |
| (0.438, −0.083, 0) | 1.0724 | 1.2186 | 1.8451 | 2.6425 | 3.2439 | 3.3311 |
| (0.062, 0, −0.083) | 1.1056 | 1.1941 | 1.8449 | 2.6415 | 3.0891 | 3.3018 |
| (0.375, −0.083, 0.5) | 1.0752 | 1.1936 | 1.8446 | 2.6568 | 3.2343 | 3.3518 |
| (0.125, 0, 0.25) | 1.0688 | 1.1824 | 1.8444 | 2.6505 | 3.1760 | 3.3200 |
| (0.5, 0.083, 0.083) | 1.0692 | 1.2174 | 1.8443 | 2.6398 | 3.2474 | 3.3341 |
| (0.062, 0, 0.167) | 1.0782 | 1.1913 | 1.8441 | 2.6457 | 3.1241 | 3.3109 |
| (0.375, 0.5, 0.5) | 1.0497 | 1.1938 | 1.3457 | 2.2242 | 3.0623 | 3.2549 |
| (0.188, 0, 0.5) | 1.1325 | 1.2000 | 1.8431 | 2.6572 | 3.2431 | 3.3249 |
| (0.438, −0.083, −0.167) | 1.0674 | 1.2194 | 1.8430 | 2.6476 | 3.2370 | 3.3421 |
| (0.438, −0.083, −0.083) | 1.0715 | 1.2205 | 1.8429 | 2.6441 | 3.2419 | 3.3375 |
| (0.375, 0.5, 0.333) | 1.0391 | 1.1888 | 1.3524 | 2.2255 | 3.0713 | 3.2568 |
| (0.375, 0.083, 0.333) | 1.0646 | 1.1640 | 1.8425 | 2.6398 | 3.2349 | 3.3215 |
| (0.438, 0.083, −0.083) | 1.0631 | 1.2007 | 1.8424 | 2.6270 | 3.2303 | 3.3088 |
| (0.188, 0, −0.25) | 1.1346 | 1.1917 | 1.8423 | 2.6487 | 3.1599 | 3.3198 |
| (0.375, −0.083, 0.083) | 1.0578 | 1.2066 | 1.8423 | 2.6472 | 3.2278 | 3.3346 |
| (0, 0, 0.167) | 1.1047 | 1.1978 | 1.8416 | 2.6425 | 3.1140 | 3.3100 |
| (0.188, 0, −0.417) | 1.1373 | 1.2094 | 1.8411 | 2.6556 | 3.2255 | 3.3237 |
| (0.188, 0, −0.333) | 1.1376 | 1.2059 | 1.8409 | 2.6524 | 3.1940 | 3.3223 |
| (0.438, 0.083, 0.167) | 1.0519 | 1.2016 | 1.8408 | 2.6397 | 3.2394 | 3.3324 |
| (0.125, 0, −0.167) | 1.1296 | 1.1883 | 1.8406 | 2.6418 | 3.1180 | 3.3139 |
| (0.375, −0.083, −0.417) | 1.0755 | 1.1980 | 1.8406 | 2.6567 | 3.2304 | 3.3485 |
| (0.375, 0.083, −0.25) | 1.0467 | 1.1812 | 1.8403 | 2.6236 | 3.2090 | 3.2961 |
| (0.062, 0, −0.167) | 1.1219 | 1.1978 | 1.8401 | 2.6407 | 3.1115 | 3.3117 |
| (0.125, 0, 0.333) | 1.1039 | 1.1878 | 1.8395 | 2.6510 | 3.2109 | 3.3246 |
| (0.062, 0, 0.25) | 1.0971 | 1.1930 | 1.8389 | 2.6461 | 3.1619 | 3.3191 |
| (0.438, 0.083, 0) | 1.0612 | 1.2029 | 1.8389 | 2.6291 | 3.2352 | 3.3183 |
| (0.438, 0.083, 0.083) | 1.0573 | 1.2039 | 1.8383 | 2.6338 | 3.2385 | 3.3283 |
| (0.375, −0.083, 0) | 1.0616 | 1.2103 | 1.8381 | 2.6459 | 3.2266 | 3.3337 |
| (0.312, −0.083, 0.25) | 1.0395 | 1.1896 | 1.8370 | 2.6498 | 3.2287 | 3.3440 |
| (0.375, −0.083, −0.333) | 1.0664 | 1.2046 | 1.8368 | 2.6546 | 3.2252 | 3.3450 |
| (0.375, 0.083, 0.25) | 1.0479 | 1.1729 | 1.8364 | 2.6371 | 3.2312 | 3.3231 |
| (0.312, −0.083, 0.167) | 1.0343 | 1.1904 | 1.8363 | 2.6487 | 3.2171 | 3.3392 |
| (0.125, 0, −0.25) | 1.1425 | 1.2035 | 1.8360 | 2.6434 | 3.1501 | 3.3215 |
| (0, 0, 0.25) | 1.1260 | 1.2023 | 1.8359 | 2.6426 | 3.1520 | 3.3206 |
| (0.312, −0.083, 0.333) | 1.0600 | 1.1893 | 1.8351 | 2.6509 | 3.2399 | 3.3464 |
| (0.125, 0, 0.417) | 1.1336 | 1.2026 | 1.8349 | 2.6511 | 3.2354 | 3.3288 |
| (0.375, −0.083, −0.083) | 1.0631 | 1.2130 | 1.8348 | 2.6459 | 3.2236 | 3.3377 |
| (0.062, 0, −0.25) | 1.1406 | 1.2077 | 1.8347 | 2.6413 | 3.1477 | 3.3220 |
| (0.25, 0.5, 0) | 1.0369 | 1.1421 | 1.3328 | 2.2339 | 3.0823 | 3.2091 |
| (0.375, 0.083, −0.167) | 1.0488 | 1.1815 | 1.8342 | 2.6193 | 3.2042 | 3.2944 |
| (0.375, −0.083, −0.25) | 1.0552 | 1.2107 | 1.8341 | 2.6511 | 3.2214 | 3.3424 |
| (0.25, 0.5, 0.5) | 1.0681 | 1.1730 | 1.3459 | 2.2345 | 3.0855 | 3.2865 |
| (0.312, 0.083, 0.5) | 1.0948 | 1.1561 | 1.8337 | 2.6293 | 3.2387 | 3.2999 |

BoltzTraP2 returned 1.9120 eV for the valence band's top and 2.1563 eV for the conduction band's bottom. Their difference is a gap of 0.244 eV, against 0.210 eV in the run that relaxed the cell, which had rVV10 and other settings, and no Hubbard term. The gap is left as it is, with no hybrid's correction.

A series can swing between its points, so 40 further k-points beside the edges were calculated and kept out of the fit:

| k | V1 calculated | V1 fitted | C1 calculated | C1 fitted |
| --- | --- | --- | --- | --- |
| (0.384, −0.005, −0.493) | 1.8981 | 1.8982 | 2.6813 | 2.6813 |
| (0.381, 0.026, 0.481) | 1.8937 | 1.8937 | 2.6747 | 2.6747 |
| (0.351, 0.016, −0.453) | 1.8886 | 1.8886 | 2.6731 | 2.6731 |
| (0.331, 0.068, 0.462) | 1.8540 | 1.8540 | 2.6447 | 2.6447 |
| (0.384, 0.495, 0.007) | 1.2700 | 1.2699 | 2.1751 | 2.1752 |
| (0.381, −0.474, −0.019) | 1.2714 | 1.2710 | 2.1807 | 2.1806 |
| (0.351, −0.484, 0.047) | 1.2912 | 1.2914 | 2.1959 | 2.1959 |
| (0.331, −0.432, −0.038) | 1.3025 | 1.3020 | 2.2217 | 2.2217 |
| (0.384, 0.495, −0.326) | 1.2970 | 1.2970 | 2.1977 | 2.1977 |
| (0.381, −0.474, −0.352) | 1.3057 | 1.3058 | 2.2087 | 2.2087 |
| (0.351, −0.484, −0.286) | 1.2802 | 1.2807 | 2.1960 | 2.1961 |
| (0.331, −0.432, −0.371) | 1.3144 | 1.3152 | 2.2352 | 2.2354 |
| (0.384, 0.495, −0.159) | 1.2613 | 1.2612 | 2.1731 | 2.1731 |
| (0.381, −0.474, −0.185) | 1.2669 | 1.2668 | 2.1833 | 2.1832 |
| (0.351, −0.484, −0.119) | 1.2650 | 1.2648 | 2.1828 | 2.1828 |
| (0.331, −0.432, −0.205) | 1.2861 | 1.2861 | 2.2178 | 2.2179 |
| (−0.491, −0.005, 0.007) | 1.8983 | 1.8982 | 2.6700 | 2.6701 |
| (−0.493, 0.026, −0.019) | 1.8935 | 1.8935 | 2.6670 | 2.6671 |
| (0.476, 0.016, 0.047) | 1.8957 | 1.8957 | 2.6693 | 2.6692 |
| (0.456, 0.068, −0.038) | 1.8602 | 1.8602 | 2.6421 | 2.6421 |
| (−0.491, −0.005, 0.174) | 1.9023 | 1.9023 | 2.6742 | 2.6743 |
| (−0.493, 0.026, 0.148) | 1.8946 | 1.8946 | 2.6715 | 2.6715 |
| (0.476, 0.016, 0.214) | 1.9001 | 1.9001 | 2.6768 | 2.6768 |
| (0.456, 0.068, 0.129) | 1.8592 | 1.8592 | 2.6499 | 2.6499 |
| (−0.491, −0.005, 0.341) | 1.9090 | 1.9090 | 2.6829 | 2.6829 |
| (−0.493, 0.026, 0.315) | 1.9013 | 1.9013 | 2.6804 | 2.6804 |
| (0.476, 0.016, 0.381) | 1.9070 | 1.9070 | 2.6842 | 2.6842 |
| (0.456, 0.068, 0.295) | 1.8674 | 1.8674 | 2.6598 | 2.6598 |
| (−0.491, −0.005, −0.493) | 1.9117 | 1.9117 | 2.6872 | 2.6871 |
| (−0.493, 0.026, 0.481) | 1.9066 | 1.9066 | 2.6843 | 2.6843 |
| (0.476, 0.016, −0.453) | 1.9096 | 1.9096 | 2.6846 | 2.6847 |
| (0.456, 0.068, 0.462) | 1.8765 | 1.8765 | 2.6623 | 2.6623 |
| (−0.491, 0.495, 0.007) | 1.2581 | 1.2580 | 2.1563 | 2.1564 |
| (−0.493, −0.474, −0.019) | 1.2612 | 1.2610 | 2.1599 | 2.1600 |
| (0.476, −0.484, 0.047) | 1.2634 | 1.2632 | 2.1609 | 2.1610 |
| (0.456, −0.432, −0.038) | 1.2794 | 1.2786 | 2.1857 | 2.1858 |
| (−0.491, 0.495, 0.174) | 1.2799 | 1.2799 | 2.1738 | 2.1738 |
| (−0.493, −0.474, 0.148) | 1.2776 | 1.2777 | 2.1713 | 2.1714 |
| (0.476, −0.484, 0.214) | 1.3008 | 1.3007 | 2.1869 | 2.1869 |
| (0.456, −0.432, 0.129) | 1.3024 | 1.3022 | 2.1969 | 2.1970 |

Over all the bands, weighted by how near each level is to its edge, the root mean square miss is 0.1 meV. The series doesn't overshoot the calculated edges.

#### Valleys and band edges

A valley is a minimum of a band's distance from the gap. Minima with a barrier of under 15 meV between them count as one valley, which is placed at a point of symmetry if it holds one, and its depth is that of its lowest point. These lie within 0.3 eV of their edge. Copies are those that symmetry makes, less any that are joined in that way, and more copies or bands hold more carriers at the same energy. Each band here holds one electron to a cell, since the two spins are counted apart.

| Carriers | k | Depth (eV) | Copies | Bands |
| --- | --- | --- | --- | --- |
| holes | (0.5, 0, 0.5) | 0.000 | 1 | 1 |
| electrons | (0.5, 0.5, 0) | 0.000 | 1 | 1 |

The highest valence band is 0.65 eV wide among the calculated points, and the lowest conduction band 0.53 eV.

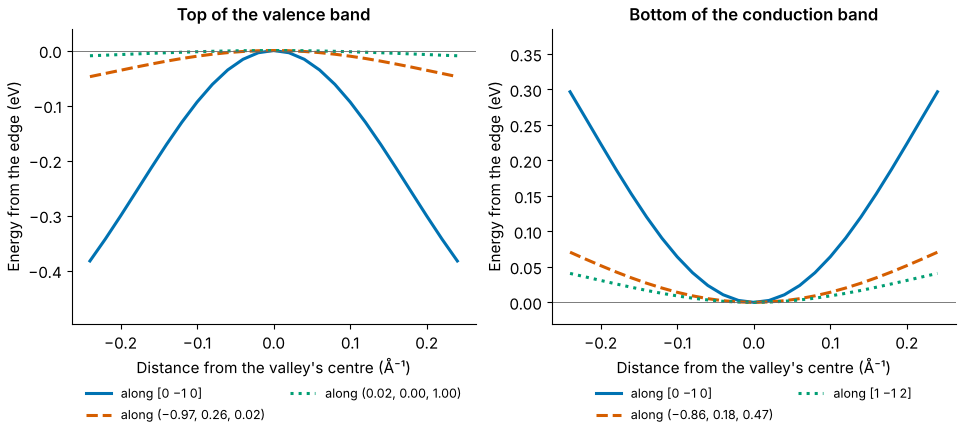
The interpolated bands of ordering F1-1 of ZnCr2CuI2Br8 (F1) near each edge, in r²SCAN+U, along the three principal axes of that side's conductivity. Thick lines are the band at the edge, and thin ones any of the next three that come into view. The two panels have their own scales.

The band at the holes' edge, in eV from that edge, through k = (0.5, 0, 0.5):

| Distance (Å⁻¹) | Along [0 −1 0] | Along (−0.97, 0.26, 0.02) | Along (0.02, 0.00, 1.00) |
| --- | --- | --- | --- |
| −0.24 | −0.3826 | −0.0475 | −0.0095 |
| −0.22 | −0.3429 | −0.0417 | −0.0085 |
| −0.20 | −0.3008 | −0.0359 | −0.0073 |
| −0.18 | −0.2573 | −0.0301 | −0.0062 |
| −0.16 | −0.2136 | −0.0246 | −0.0051 |
| −0.14 | −0.1709 | −0.0193 | −0.0040 |
| −0.12 | −0.1305 | −0.0145 | −0.0031 |
| −0.10 | −0.0936 | −0.0103 | −0.0022 |
| −0.08 | −0.0615 | −0.0067 | −0.0014 |
| −0.06 | −0.0353 | −0.0038 | −0.0008 |
| −0.04 | −0.0159 | −0.0017 | −0.0003 |
| −0.02 | −0.0040 | −0.0004 | −0.0001 |
| 0.00 | 0.0000 | 0.0000 | 0.0000 |
| 0.02 | −0.0040 | −0.0004 | −0.0001 |
| 0.04 | −0.0159 | −0.0017 | −0.0003 |
| 0.06 | −0.0353 | −0.0038 | −0.0008 |
| 0.08 | −0.0615 | −0.0067 | −0.0014 |
| 0.10 | −0.0936 | −0.0103 | −0.0022 |
| 0.12 | −0.1305 | −0.0145 | −0.0031 |
| 0.14 | −0.1709 | −0.0193 | −0.0040 |
| 0.16 | −0.2136 | −0.0246 | −0.0051 |
| 0.18 | −0.2573 | −0.0301 | −0.0062 |
| 0.20 | −0.3008 | −0.0359 | −0.0073 |
| 0.22 | −0.3429 | −0.0417 | −0.0085 |
| 0.24 | −0.3826 | −0.0475 | −0.0095 |

Its rise is its mean move away from the gap at ±0.04 Å⁻¹, and a parabola has m/mₑ = 3.81 eV Å² × k² over that rise. These masses are the fitted series' at this one point, and the next section's average over all the warm carriers.

| Along | Rise (meV) | Mass (mₑ) |
| --- | --- | --- |
| [0 −1 0] | 15.90 | 0.38 |
| (−0.97, 0.26, 0.02) | 1.70 | 3.6 |
| (0.02, 0.00, 1.00) | 0.30 | 20 |

The band at the electrons' edge, in eV from that edge, through k = (0.5, 0.5, 0):

| Distance (Å⁻¹) | Along [0 −1 0] | Along (−0.86, 0.18, 0.47) | Along [1 −1 2] |
| --- | --- | --- | --- |
| −0.24 | 0.2966 | 0.0705 | 0.0406 |
| −0.22 | 0.2601 | 0.0609 | 0.0357 |
| −0.20 | 0.2234 | 0.0516 | 0.0307 |
| −0.18 | 0.1873 | 0.0427 | 0.0258 |
| −0.16 | 0.1527 | 0.0344 | 0.0211 |
| −0.14 | 0.1201 | 0.0268 | 0.0166 |
| −0.12 | 0.0903 | 0.0200 | 0.0125 |
| −0.10 | 0.0640 | 0.0140 | 0.0089 |
| −0.08 | 0.0416 | 0.0090 | 0.0057 |
| −0.06 | 0.0236 | 0.0050 | 0.0032 |
| −0.04 | 0.0105 | 0.0021 | 0.0013 |
| −0.02 | 0.0025 | 0.0004 | 0.0002 |
| 0.00 | −0.0002 | −0.0002 | −0.0002 |
| 0.02 | 0.0025 | 0.0004 | 0.0002 |
| 0.04 | 0.0105 | 0.0021 | 0.0013 |
| 0.06 | 0.0236 | 0.0050 | 0.0032 |
| 0.08 | 0.0416 | 0.0090 | 0.0057 |
| 0.10 | 0.0640 | 0.0140 | 0.0089 |
| 0.12 | 0.0903 | 0.0200 | 0.0125 |
| 0.14 | 0.1201 | 0.0268 | 0.0166 |
| 0.16 | 0.1527 | 0.0344 | 0.0211 |
| 0.18 | 0.1873 | 0.0427 | 0.0258 |
| 0.20 | 0.2234 | 0.0516 | 0.0307 |
| 0.22 | 0.2601 | 0.0609 | 0.0357 |
| 0.24 | 0.2966 | 0.0705 | 0.0406 |

Its rises and masses are found in the same way.

| Along | Rise (meV) | Mass (mₑ) |
| --- | --- | --- |
| [0 −1 0] | 10.70 | 0.57 |
| (−0.86, 0.18, 0.47) | 2.30 | 2.7 |
| [1 −1 2] | 1.50 | 4.1 |

#### Effective masses

The mass that counts for conduction averages over every valley and band that the carriers occupy. With one time τ between collisions, σ = ne²τ/m, so the calculated σ/τ and n give the tensor 1/m without any knowledge of τ.

For holes at 300 K, BoltzTraP2 returned these densities and conductivities, with σ/τ in 10¹⁶ S/(m s):

| Fermi level into the band (eV) | Holes per cm³ | xx | xy | xz | yy | yz | zz |
| --- | --- | --- | --- | --- | --- | --- | --- |
| −0.220 | 1.44×10¹⁶ | 0.0120 | 0.0240 | −0.0002 | 0.0961 | −0.0004 | 0.0005 |
| −0.200 | 3.13×10¹⁶ | 0.0260 | 0.0520 | −0.0005 | 0.2083 | −0.0010 | 0.0010 |
| −0.180 | 6.79×10¹⁶ | 0.0564 | 0.1128 | −0.0011 | 0.4515 | −0.0021 | 0.0022 |
| −0.160 | 1.47×10¹⁷ | 0.1222 | 0.2444 | −0.0024 | 0.9783 | −0.0046 | 0.0047 |
| −0.140 | 3.18×10¹⁷ | 0.2646 | 0.5292 | −0.0052 | 2.1186 | −0.0099 | 0.0101 |
| −0.120 | 6.89×10¹⁷ | 0.5722 | 1.1449 | −0.0113 | 4.5836 | −0.0214 | 0.0218 |
| −0.100 | 1.49×10¹⁸ | 1.2340 | 2.4715 | −0.0245 | 9.8944 | −0.0460 | 0.0470 |
| −0.080 | 3.20×10¹⁸ | 2.6454 | 5.3099 | −0.0526 | 21.2577 | −0.0981 | 0.1005 |
| −0.060 | 6.81×10¹⁸ | 5.6022 | 11.2962 | −0.1116 | 45.2227 | −0.2055 | 0.2119 |
| −0.040 | 1.42×10¹⁹ | 11.5754 | 23.5619 | −0.2318 | 94.3227 | −0.4162 | 0.4343 |
| −0.020 | 2.87×10¹⁹ | 22.8523 | 47.3845 | −0.4620 | 189.6600 | −0.7914 | 0.8463 |
| 0.000 | 5.46×10¹⁹ | 41.8874 | 89.8050 | −0.8603 | 359.2800 | −1.3654 | 1.5306 |
| +0.020 | 9.64×10¹⁹ | 69.4162 | 157.0160 | −1.4562 | 627.4460 | −2.0825 | 2.5356 |

Between those rows, the 5.5×10¹⁷ holes per cm³ of a net doping of 10¹⁷ have this σ/τ, in the same unit:

```
    0.4588     0.9178    -0.0091
    0.9178     3.6744    -0.0171
   -0.0091    -0.0171     0.0175
```

Dividing by ne²/mₑ = 1.557, also in that unit, gives 1/m in 1/mₑ:

```
    0.295     0.590    -0.006
    0.590     2.361    -0.011
   -0.006    -0.011     0.011
```

Its principal masses are 0.40 along [0 1 0], 7.2 along (0.97, −0.26, −0.02) and over 30 along (0.02, 0.00, 1.00). The conductivity mass of grains side by side is their harmonic mean, 1.13 mₑ. The Fermi level lies 0.126 eV from the edge, inside the gap, where one parabolic band of free electrons would hold 1.93×10¹⁷ per cm³. The density-of-states mass is therefore (5.52×10¹⁷/1.93×10¹⁷)^(2/3) = 2.01 mₑ.

With four different tenths of the k-points left out of the fit, though never the two at the edges, the conductivity mass is 1.125, 1.125, 1.125 and 1.125. Its largest change, 8.4×10⁻⁵ mₑ, is taken as the error from the sampling.

For electrons at 300 K, BoltzTraP2 returned these densities and conductivities, with σ/τ in 10¹⁶ S/(m s):

| Fermi level into the band (eV) | Electrons per cm³ | xx | xy | xz | yy | yz | zz |
| --- | --- | --- | --- | --- | --- | --- | --- |
| −0.214 | 1.12×10¹⁶ | 0.0080 | 0.0084 | −0.0016 | 0.0468 | 0.0002 | 0.0041 |
| −0.194 | 2.42×10¹⁶ | 0.0173 | 0.0181 | −0.0034 | 0.1015 | 0.0005 | 0.0090 |
| −0.174 | 5.25×10¹⁶ | 0.0374 | 0.0393 | −0.0074 | 0.2200 | 0.0011 | 0.0195 |
| −0.154 | 1.14×10¹⁷ | 0.0810 | 0.0852 | −0.0160 | 0.4767 | 0.0023 | 0.0421 |
| −0.134 | 2.47×10¹⁷ | 0.1754 | 0.1846 | −0.0346 | 1.0323 | 0.0050 | 0.0912 |
| −0.114 | 5.33×10¹⁷ | 0.3793 | 0.3993 | −0.0747 | 2.2330 | 0.0109 | 0.1971 |
| −0.094 | 1.15×10¹⁸ | 0.8182 | 0.8623 | −0.1610 | 4.8191 | 0.0235 | 0.4244 |
| −0.074 | 2.47×10¹⁸ | 1.7551 | 1.8537 | −0.3447 | 10.3481 | 0.0506 | 0.9069 |
| −0.054 | 5.27×10¹⁸ | 3.7216 | 3.9491 | −0.7280 | 21.9926 | 0.1075 | 1.9075 |
| −0.034 | 1.10×10¹⁹ | 7.7152 | 8.2644 | −1.4967 | 45.8021 | 0.2239 | 3.8898 |
| −0.014 | 2.22×10¹⁹ | 15.3572 | 16.7471 | −2.9305 | 91.9810 | 0.4482 | 7.5006 |
| +0.006 | 4.26×10¹⁹ | 28.6886 | 32.2625 | −5.3096 | 174.5480 | 0.8385 | 13.2477 |
| +0.026 | 7.63×10¹⁹ | 49.3155 | 58.1242 | −8.6725 | 307.6640 | 1.4173 | 20.8591 |

Between those rows, the 5.5×10¹⁷ electrons per cm³ of a net doping of 10¹⁷ have this σ/τ, in the same unit:

```
    0.3929     0.4136    -0.0774
    0.4136     2.3127     0.0113
   -0.0774     0.0113     0.2041
```

Dividing by ne²/mₑ = 1.557, also in that unit, gives 1/m in 1/mₑ:

```
    0.252     0.266    -0.050
    0.266     1.486     0.007
   -0.050     0.007     0.131
```

Its principal masses are 0.65 along [0 1 0], 4.5 along (0.86, −0.18, −0.47) and 9.6 along [1 −1 2]. The conductivity mass of grains side by side is their harmonic mean, 1.60 mₑ. The Fermi level lies 0.113 eV from the edge, inside the gap, where one parabolic band of free electrons would hold 3.10×10¹⁷ per cm³. The density-of-states mass is therefore (5.52×10¹⁷/3.10×10¹⁷)^(2/3) = 1.47 mₑ.

With four different tenths of the k-points left out of the fit, though never the two at the edges, the conductivity mass is 1.605, 1.605, 1.608 and 1.605. Its largest change, 0.0032 mₑ, is taken as the error from the sampling. BoltzTraP2's four fits and sums, for both carriers, took 15 s on 4 CPUs (AMD EPYC).

Hotter carriers reach further from the edge, where a band is no longer a parabola and other valleys begin:

| Carriers | T (K) | Lightest | Middle | Heaviest | Conductivity mass | Density-of-states mass |
| --- | --- | --- | --- | --- | --- | --- |
| holes | 300 | 0.397 | 7.23 | over 30 | 1.13 | 2.01 |
| holes | 600 | 0.438 | 14.6 | over 30 | 1.27 | 1.86 |
| holes | 900 | 0.490 | 23.5 | over 30 | 1.44 | 1.68 |
| electrons | 300 | 0.649 | 4.45 | 9.60 | 1.60 | 1.47 |
| electrons | 600 | 0.738 | 7.84 | 19.5 | 1.96 | 1.61 |
| electrons | 900 | 0.833 | 12.4 | over 30 | 2.29 | 1.59 |

#### The undoped crystal

A band holds carriers as N = 2(m kT/2πħ²)^(3/2) levels at its edge would, with m the density-of-states mass above. Heat then excites nᵢ = √(N_c N_v) exp(−E_g/2kT) of each kind. The gap is 0.244 eV, as these bands have it, and is kept at its value for atoms at rest.

| T (K) | N_c (per cm³) | N_v (per cm³) | E_g/2kT | nᵢ (per cm³) | Fermi level above the valence top (eV) |
| --- | --- | --- | --- | --- | --- |
| 300 | 4.47×10¹⁹ | 7.17×10¹⁹ | 4.73 | 5.02×10¹⁷ | 0.128 |
| 600 | 1.45×10²⁰ | 1.80×10²⁰ | 2.36 | 1.52×10¹⁹ | 0.128 |
| 900 | 2.63×10²⁰ | 2.83×10²⁰ | 1.58 | 5.64×10¹⁹ | 0.125 |

### Ordering F1-205

#### The bands

The cell, in Å, is the one relaxed in r²SCAN+rVV10, with 28 atoms. Tensors below are in its Cartesian frame, directions in square brackets are the nearest short multiples of its vectors, within 8°, and k-points are fractions of its reciprocal vectors.

```
    8.7139     0.0000     0.0000
   -0.1716     9.0152     0.0000
   -1.7835    -3.6837    10.1084
```

The density was found in r²SCAN+U without spin–orbit coupling, in VASP, with plane waves to 500 eV on a 3×3×3 mesh. rVV10, which serves the forces, is left out. U − J is 2.2 eV on Cr d, as fixed by matching HSE06's moment in this compound. The moments were started parallel, which needn't be the lowest order, and the cell ended with 12.0 μB. The relaxed orderings of this polymorph have up to 14 in as many atoms, so some moments here are smaller or opposed. That state is kept at every temperature. That parts the two spins' edges by 206 meV for holes and 297 meV for electrons. Once heat disorders the moments both spins would count alike, which can double a band's effective density of states and add up to (k/e) ln 2 to the size of its Seebeck coefficient.

VASP printed these iterations, with the energy, its change and the residuals:

```
       N       E                     dE             d eps       ncg     rms          rms(c)
DAV:   1     0.375490260842E+04    0.37549E+04   -0.86785E+04  9475   0.165E+03
DAV:   2     0.495297676278E+03   -0.32596E+04   -0.30958E+04 12550   0.745E+02
DAV:   3    -0.341716690133E+03   -0.83701E+03   -0.78542E+03 15500   0.430E+02
DAV:   4    -0.488973561126E+03   -0.14726E+03   -0.14153E+03 17360   0.227E+02
DAV:   5    -0.508231701919E+03   -0.19258E+02   -0.18652E+02 17360   0.111E+02
DAV:   6    -0.511069816523E+03   -0.28381E+01   -0.27472E+01 17360   0.432E+01    0.408E+01
DAV:   7    -0.430822589607E+03    0.80247E+02   -0.95006E+01 16130   0.979E+01    0.216E+01
DAV:   8    -0.434883145254E+03   -0.40606E+01   -0.46369E+01 16530   0.371E+01    0.239E+01
DAV:   9    -0.434163720039E+03    0.71943E+00   -0.80997E+00 15090   0.236E+01    0.171E+01
DAV:  10    -0.434633143377E+03   -0.46942E+00   -0.36196E+00 14370   0.165E+01    0.126E+01
DAV:  11    -0.435052123033E+03   -0.41898E+00   -0.38075E+00 16020   0.133E+01    0.743E+00
DAV:  12    -0.435311077815E+03   -0.25895E+00   -0.10067E+00 16960   0.716E+00    0.451E+00
DAV:  13    -0.435422536837E+03   -0.11146E+00   -0.33292E-01 15530   0.706E+00    0.219E+00
DAV:  14    -0.435469514762E+03   -0.46978E-01   -0.22007E-01 15570   0.325E+00    0.122E+00
DAV:  15    -0.435470732896E+03   -0.12181E-02   -0.19242E-02 15460   0.175E+00    0.805E-01
DAV:  16    -0.435469357540E+03    0.13754E-02   -0.16383E-02 17040   0.926E-01    0.609E-01
DAV:  17    -0.435467096909E+03    0.22606E-02   -0.10751E-02 13790   0.146E+00    0.372E-01
DAV:  18    -0.435468606744E+03   -0.15098E-02   -0.12148E-02 15690   0.558E-01    0.244E-01
DAV:  19    -0.435468342776E+03    0.26397E-03   -0.16325E-03 12860   0.539E-01    0.155E-01
DAV:  20    -0.435468406907E+03   -0.64131E-04   -0.17482E-03 12820   0.229E-01    0.115E-01
DAV:  21    -0.435468346771E+03    0.60136E-04   -0.18493E-04  8730   0.191E-01    0.751E-02
DAV:  22    -0.435468338793E+03    0.79781E-05   -0.77136E-05  6400   0.127E-01    0.372E-02
DAV:  23    -0.435468338298E+03    0.49490E-06   -0.73561E-05  5850   0.963E-02    0.158E-02
DAV:  24    -0.435468343051E+03   -0.47533E-05   -0.56484E-05  5600   0.108E-01    0.787E-03
DAV:  25    -0.435468347194E+03   -0.41429E-05   -0.39491E-05  5600   0.789E-02
   1 F= -.43546835E+03 E0= -.43546835E+03  d E =-.207738E-16  mag=    12.0000
```

Transport needs the bands' slopes within a few kT of each edge, which a uniform mesh smooths over where a valley is narrow. So the levels were found on a 6×6×4 mesh. No band bends sharply enough near an edge to need a finer spacing there. The mesh has 76 distinct k-points. 28 valence and 3 conduction levels come within 1.2 eV of the edges, and BoltzTraP2 fitted each by a Fourier series that reaches 95 Å in real space. The density, the levels and the fit took 2064 s on 60 CPUs (AMD EPYC).

These are the levels in eV that VASP returned at those k-points, beginning with the nearest to either edge. V1 is the highest valence level and C1 the lowest conduction level.

| k | V3 | V2 | V1 | C1 | C2 | C3 |
| --- | --- | --- | --- | --- | --- | --- |
| (0.5, 0, 0.5) | 1.1743 | 1.2974 | 1.4690 | 1.8948 | 2.2633 | 3.0253 |
| (0.5, 0.5, 0) | 1.1848 | 1.2837 | 1.3969 | 1.8669 | 2.2189 | 3.0990 |
| (0.5, 0.333, 0) | 1.1850 | 1.2815 | 1.3891 | 1.8674 | 2.2255 | 3.0841 |
| (0.5, 0.167, 0.5) | 1.1973 | 1.2795 | 1.4670 | 1.9004 | 2.2597 | 3.0500 |
| (0.333, 0.333, 0) | 1.1845 | 1.2638 | 1.3879 | 1.8716 | 2.2225 | 3.0643 |
| (0.333, 0.5, 0) | 1.1812 | 1.2668 | 1.3936 | 1.8734 | 2.2103 | 3.0897 |
| (0.5, 0.167, 0) | 1.1791 | 1.2544 | 1.3870 | 1.8740 | 2.2398 | 3.0480 |
| (0.333, −0.333, 0) | 1.1765 | 1.2287 | 1.4015 | 1.8743 | 2.2081 | 3.0711 |
| (0.333, 0.167, 0) | 1.1805 | 1.2215 | 1.3956 | 1.8769 | 2.2332 | 3.0182 |
| (0.333, 0.167, −0.25) | 1.1756 | 1.2253 | 1.4326 | 1.8785 | 2.2353 | 3.0267 |
| (0.5, 0.167, −0.25) | 1.1601 | 1.2473 | 1.4222 | 1.8786 | 2.2389 | 3.0467 |
| (0.333, −0.167, 0) | 1.1817 | 1.2361 | 1.3861 | 1.8798 | 2.2181 | 3.0281 |
| (0.167, 0.333, 0) | 1.1975 | 1.1992 | 1.4076 | 1.8806 | 2.2093 | 3.0334 |
| (0.5, 0, 0) | 1.1726 | 1.2346 | 1.3883 | 1.8807 | 2.2473 | 3.0276 |
| (0.333, 0.333, −0.25) | 1.1831 | 1.2180 | 1.4169 | 1.8818 | 2.2295 | 3.0783 |
| (0.5, 0.333, −0.25) | 1.1553 | 1.2365 | 1.3992 | 1.8827 | 2.2268 | 3.0871 |
| (0.167, 0.5, 0) | 1.1866 | 1.2244 | 1.4043 | 1.8830 | 2.2010 | 3.0662 |
| (0.333, −0.167, 0.25) | 1.1552 | 1.2429 | 1.3781 | 1.8833 | 2.2100 | 3.0184 |
| (0.333, 0, 0) | 1.1810 | 1.2261 | 1.3854 | 1.8848 | 2.2310 | 3.0000 |
| (0.167, 0.333, −0.25) | 1.1926 | 1.2099 | 1.4056 | 1.8853 | 2.2087 | 3.0459 |
| (0.167, −0.333, 0) | 1.1691 | 1.1741 | 1.4024 | 1.8854 | 2.1891 | 3.0396 |
| (0, 0.5, 0) | 1.1994 | 1.2017 | 1.4149 | 1.8859 | 2.2000 | 3.0479 |
| (0.167, 0.167, −0.25) | 1.1890 | 1.2030 | 1.3899 | 1.8862 | 2.1974 | 2.9834 |
| (0.167, −0.167, 0.25) | 1.1537 | 1.2210 | 1.3439 | 1.8871 | 2.1733 | 2.9627 |
| (0.333, −0.333, 0.25) | 1.1712 | 1.2277 | 1.3756 | 1.8871 | 2.2060 | 3.0588 |
| (0, 0.333, 0) | 1.1650 | 1.1975 | 1.4090 | 1.8877 | 2.1935 | 3.0188 |
| (0.167, 0.167, 0) | 1.1843 | 1.1976 | 1.3971 | 1.8877 | 2.2061 | 2.9738 |
| (0.5, 0, 0.25) | 1.1708 | 1.2711 | 1.4316 | 1.8879 | 2.2550 | 3.0265 |
| (0.333, 0, 0.25) | 1.1674 | 1.2601 | 1.3895 | 1.8901 | 2.2303 | 2.9924 |
| (0, 0.167, −0.25) | 1.1726 | 1.2094 | 1.3423 | 1.8904 | 2.1639 | 2.9495 |
| (0.5, 0.333, 0.5) | 1.2131 | 1.2423 | 1.4444 | 1.9131 | 2.2512 | 3.1021 |
| (0, 0.333, −0.25) | 1.1894 | 1.2121 | 1.3682 | 1.8909 | 2.1805 | 3.0162 |
| (0.167, −0.167, 0) | 1.1720 | 1.2052 | 1.3836 | 1.8913 | 2.1852 | 2.9800 |
| (0.333, 0, −0.25) | 1.1732 | 1.2430 | 1.4281 | 1.8913 | 2.2369 | 3.0053 |
| (0.167, −0.333, 0.25) | 1.1952 | 1.2069 | 1.3553 | 1.8915 | 2.1804 | 3.0171 |
| (0.167, 0, 0.25) | 1.1604 | 1.2193 | 1.3599 | 1.8927 | 2.1894 | 2.9336 |
| (0, 0, 0.5) | 1.1367 | 1.2144 | 1.3344 | 1.8929 | 2.1634 | 2.9052 |
| (0.167, 0, 0.5) | 1.1443 | 1.2355 | 1.3614 | 1.8955 | 2.1865 | 2.9366 |
| (0.5, 0.5, 0.25) | 1.2035 | 1.2505 | 1.4125 | 1.8959 | 2.2327 | 3.1106 |
| (0.5, 0.333, 0.25) | 1.2313 | 1.2768 | 1.4393 | 1.9014 | 2.2502 | 3.0967 |
| (0.333, 0, 0.5) | 1.1621 | 1.2765 | 1.4304 | 1.8961 | 2.2367 | 2.9968 |
| (0.333, −0.333, −0.25) | 1.2039 | 1.2226 | 1.4388 | 1.9073 | 2.2286 | 3.0925 |
| (0.167, 0, 0) | 1.1924 | 1.2158 | 1.3774 | 1.8965 | 2.1939 | 2.9472 |
| (0.5, 0.167, 0.25) | 1.2134 | 1.2886 | 1.4376 | 1.8971 | 2.2604 | 3.0512 |
| (0, 0.167, 0) | 1.1821 | 1.1915 | 1.3875 | 1.8972 | 2.1800 | 2.9556 |
| (0.333, 0.167, 0.25) | 1.2143 | 1.2830 | 1.4009 | 1.8977 | 2.2462 | 3.0105 |
| (0.333, 0.167, 0.5) | 1.2011 | 1.2811 | 1.4375 | 1.8981 | 2.2479 | 3.0189 |
| (0, 0, 0.25) | 1.1677 | 1.2030 | 1.3560 | 1.8983 | 2.1679 | 2.9140 |
| (0.333, 0.5, −0.25) | 1.1992 | 1.2066 | 1.4137 | 1.8983 | 2.2255 | 3.1064 |
| (0.167, 0, −0.25) | 1.1777 | 1.2146 | 1.3819 | 1.8989 | 2.1909 | 2.9517 |
| (0.333, −0.167, −0.25) | 1.2057 | 1.2334 | 1.4363 | 1.9034 | 2.2341 | 3.0401 |
| (0.333, 0.5, 0.25) | 1.2274 | 1.2839 | 1.3918 | 1.8991 | 2.2236 | 3.0873 |
| (0.167, 0.167, 0.5) | 1.1949 | 1.2371 | 1.3684 | 1.9003 | 2.2018 | 2.9654 |
| (0.167, 0.5, −0.25) | 1.1839 | 1.2300 | 1.4103 | 1.9011 | 2.2130 | 3.0676 |
| (0.167, 0.167, 0.25) | 1.2072 | 1.2088 | 1.3855 | 1.9015 | 2.2110 | 2.9580 |
| (0, 0.167, 0.5) | 1.1899 | 1.1913 | 1.3479 | 1.9019 | 2.1722 | 2.9369 |
| (0.333, −0.167, 0.5) | 1.1886 | 1.2367 | 1.4333 | 1.9053 | 2.2264 | 3.0278 |
| (0.333, 0.333, 0.5) | 1.2286 | 1.2660 | 1.4329 | 1.9100 | 2.2491 | 3.0794 |
| (0.333, 0.333, 0.25) | 1.2453 | 1.3066 | 1.4031 | 1.9033 | 2.2434 | 3.0635 |
| (0, 0.5, 0.25) | 1.2034 | 1.2512 | 1.3918 | 1.9041 | 2.1996 | 3.0448 |
| (0.167, 0.5, 0.25) | 1.2471 | 1.2629 | 1.3740 | 1.9048 | 2.2030 | 3.0570 |
| (0.167, −0.167, 0.5) | 1.1900 | 1.1942 | 1.3811 | 1.9050 | 2.1851 | 2.9672 |
| (0, 0, 0) | 1.1993 | 1.2170 | 1.3736 | 1.9053 | 2.1730 | 2.9232 |
| (0, 0.167, 0.25) | 1.1674 | 1.2137 | 1.3905 | 1.9073 | 2.1879 | 2.9427 |
| (0.167, 0.333, 0.25) | 1.2440 | 1.2512 | 1.3904 | 1.9094 | 2.2176 | 3.0240 |
| (0.167, −0.167, −0.25) | 1.1783 | 1.2109 | 1.4083 | 1.9101 | 2.1965 | 2.9852 |
| (0.5, 0.5, 0.5) | 1.1979 | 1.2131 | 1.4231 | 1.9197 | 2.2462 | 3.1291 |
| (0, 0.333, 0.25) | 1.1604 | 1.2556 | 1.4047 | 1.9123 | 2.2030 | 3.0078 |
| (0.167, 0.333, 0.5) | 1.2436 | 1.2437 | 1.3848 | 1.9124 | 2.2162 | 3.0362 |
| (0.167, −0.333, −0.25) | 1.1520 | 1.2408 | 1.4219 | 1.9127 | 2.2072 | 3.0431 |
| (0.333, −0.333, 0.5) | 1.1917 | 1.2141 | 1.4213 | 1.9165 | 2.2264 | 3.0764 |
| (0, 0.333, 0.5) | 1.1878 | 1.2484 | 1.3615 | 1.9158 | 2.1904 | 3.0049 |
| (0.167, −0.333, 0.5) | 1.1660 | 1.2368 | 1.3866 | 1.9168 | 2.1988 | 3.0202 |
| (0.333, 0.5, 0.5) | 1.2182 | 1.2215 | 1.4143 | 1.9190 | 2.2378 | 3.1024 |
| (0.167, 0.5, 0.5) | 1.2200 | 1.2503 | 1.3862 | 1.9194 | 2.2146 | 3.0577 |
| (0, 0.5, 0.5) | 1.2084 | 1.2627 | 1.3658 | 1.9207 | 2.1997 | 3.0422 |

BoltzTraP2 returned 1.4690 eV for the valence band's top and 1.8662 eV for the conduction band's bottom. Their difference is a gap of 0.397 eV, against 0.398 eV in the run that relaxed the cell, which had rVV10 and other settings, and no Hubbard term. The gap is left as it is, with no hybrid's correction.

A series can swing between its points, so 40 further k-points beside the edges were calculated and kept out of the fit:

| k | V1 calculated | V1 fitted | C1 calculated | C1 fitted |
| --- | --- | --- | --- | --- |
| (0.341, 0.345, −0.007) | 1.3867 | 1.3874 | 1.8708 | 1.8709 |
| (0.315, 0.342, 0.039) | 1.3870 | 1.3880 | 1.8759 | 1.8755 |
| (0.381, 0.301, 0.024) | 1.3853 | 1.3862 | 1.8718 | 1.8716 |
| (0.295, 0.274, 0.102) | 1.3915 | 1.3909 | 1.8849 | 1.8842 |
| (0.341, −0.488, −0.007) | 1.3959 | 1.3951 | 1.8731 | 1.8731 |
| (0.315, −0.491, 0.039) | 1.3902 | 1.3916 | 1.8754 | 1.8755 |
| (0.381, 0.468, 0.024) | 1.3890 | 1.3912 | 1.8710 | 1.8711 |
| (0.295, 0.441, 0.102) | 1.3819 | 1.3876 | 1.8831 | 1.8830 |
| (0.341, −0.322, −0.007) | 1.4022 | 1.4022 | 1.8746 | 1.8744 |
| (0.315, −0.325, 0.039) | 1.3927 | 1.3933 | 1.8736 | 1.8741 |
| (0.381, −0.365, 0.024) | 1.3965 | 1.3962 | 1.8700 | 1.8703 |
| (0.295, −0.392, 0.102) | 1.3839 | 1.3856 | 1.8768 | 1.8776 |
| (0.341, −0.322, −0.257) | 1.4408 | 1.4410 | 1.9080 | 1.9080 |
| (0.315, −0.325, −0.211) | 1.4354 | 1.4350 | 1.9031 | 1.9029 |
| (0.381, −0.365, −0.226) | 1.4367 | 1.4359 | 1.9012 | 1.9011 |
| (0.295, −0.392, −0.148) | 1.4239 | 1.4215 | 1.8927 | 1.8923 |
| (−0.493, 0.012, 0.493) | 1.4689 | 1.4689 | 1.8949 | 1.8949 |
| (0.481, 0.009, −0.461) | 1.4681 | 1.4680 | 1.8944 | 1.8945 |
| (−0.453, −0.032, −0.476) | 1.4646 | 1.4645 | 1.8951 | 1.8951 |
| (0.462, −0.059, −0.398) | 1.4637 | 1.4635 | 1.8967 | 1.8970 |
| (−0.493, 0.178, 0.493) | 1.4663 | 1.4664 | 1.9018 | 1.9018 |
| (0.481, 0.175, −0.461) | 1.4644 | 1.4644 | 1.8978 | 1.8978 |
| (−0.453, 0.135, −0.476) | 1.4617 | 1.4616 | 1.8986 | 1.8987 |
| (0.462, 0.108, −0.398) | 1.4621 | 1.4618 | 1.8907 | 1.8911 |
| (−0.493, 0.345, −0.007) | 1.3894 | 1.3894 | 1.8669 | 1.8670 |
| (0.481, 0.342, 0.039) | 1.3936 | 1.3932 | 1.8704 | 1.8701 |
| (−0.453, 0.301, 0.024) | 1.3971 | 1.3957 | 1.8708 | 1.8706 |
| (0.462, 0.274, 0.102) | 1.4004 | 1.4001 | 1.8798 | 1.8791 |
| (−0.493, 0.345, 0.243) | 1.4381 | 1.4379 | 1.9004 | 1.9005 |
| (0.481, 0.342, 0.289) | 1.4418 | 1.4417 | 1.9063 | 1.9063 |
| (−0.453, 0.301, 0.274) | 1.4483 | 1.4491 | 1.9054 | 1.9054 |
| (0.462, 0.274, 0.352) | 1.4526 | 1.4525 | 1.9090 | 1.9089 |
| (−0.493, 0.345, 0.493) | 1.4425 | 1.4425 | 1.9144 | 1.9145 |
| (0.481, 0.342, −0.461) | 1.4389 | 1.4391 | 1.9105 | 1.9103 |
| (−0.453, 0.301, −0.476) | 1.4422 | 1.4422 | 1.9103 | 1.9103 |
| (0.462, 0.274, −0.398) | 1.4432 | 1.4437 | 1.8977 | 1.8975 |
| (−0.493, −0.488, −0.007) | 1.3968 | 1.3968 | 1.8670 | 1.8670 |
| (0.481, −0.491, 0.039) | 1.3966 | 1.3967 | 1.8678 | 1.8679 |
| (−0.453, 0.468, 0.024) | 1.3998 | 1.3986 | 1.8683 | 1.8683 |
| (0.462, 0.441, 0.102) | 1.4025 | 1.4018 | 1.8756 | 1.8756 |

Over all the bands, weighted by how near each level is to its edge, the root mean square miss is 1.2 meV. The series overshoots the calculated edges by 1 meV at most.

#### Valleys and band edges

A valley is a minimum of a band's distance from the gap. Minima with a barrier of under 15 meV between them count as one valley, which is placed at a point of symmetry if it holds one, and its depth is that of its lowest point. These lie within 0.3 eV of their edge. Copies are those that symmetry makes, less any that are joined in that way, and more copies or bands hold more carriers at the same energy. Each band here holds one electron to a cell, since the two spins are counted apart.

| Carriers | k | Depth (eV) | Copies | Bands |
| --- | --- | --- | --- | --- |
| holes | (0.5, 0, 0.5) | 0.000 | 1 | 1 |
| holes | (0.5, 0, 0.5) | 0.161 | 1 | 1 |
| holes | (0, 0.5, 0.5) | 0.198 | 1 | 1 |
| electrons | (0.5, 0.5, 0) | 0.000 | 1 | 1 |
| electrons | (0, 0, 0.5) | 0.295 | 1 | 1 |

The highest valence band is 0.13 eV wide among the calculated points, and the lowest conduction band 0.05 eV.

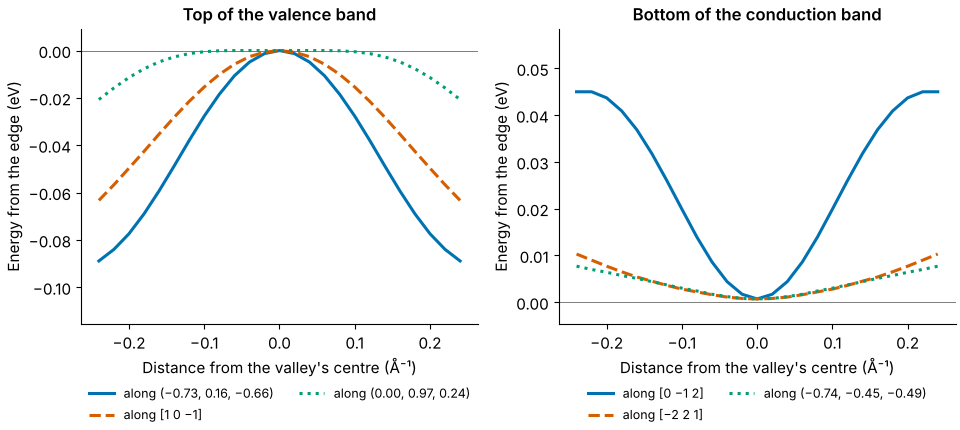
The interpolated bands of ordering F1-205 of ZnCr2CuI2Br8 (F1) near each edge, in r²SCAN+U, along the three principal axes of that side's conductivity. Thick lines are the band at the edge, and thin ones any of the next three that come into view. The two panels have their own scales.

The band at the holes' edge, in eV from that edge, through k = (0.5, 0, 0.5):

| Distance (Å⁻¹) | Along (−0.73, 0.16, −0.66) | Along [1 0 −1] | Along (0.00, 0.97, 0.24) |
| --- | --- | --- | --- |
| −0.24 | −0.0889 | −0.0633 | −0.0207 |
| −0.22 | −0.0840 | −0.0567 | −0.0158 |
| −0.20 | −0.0774 | −0.0497 | −0.0114 |
| −0.18 | −0.0690 | −0.0426 | −0.0077 |
| −0.16 | −0.0593 | −0.0353 | −0.0048 |
| −0.14 | −0.0488 | −0.0282 | −0.0027 |
| −0.12 | −0.0380 | −0.0215 | −0.0013 |
| −0.10 | −0.0277 | −0.0154 | −0.0005 |
| −0.08 | −0.0185 | −0.0101 | −0.0001 |
| −0.06 | −0.0107 | −0.0058 | 0.0000 |
| −0.04 | −0.0049 | −0.0026 | 0.0000 |
| −0.02 | −0.0013 | −0.0007 | 0.0000 |
| 0.00 | 0.0000 | 0.0000 | 0.0000 |
| 0.02 | −0.0013 | −0.0007 | 0.0000 |
| 0.04 | −0.0049 | −0.0026 | 0.0000 |
| 0.06 | −0.0107 | −0.0058 | 0.0000 |
| 0.08 | −0.0185 | −0.0101 | −0.0001 |
| 0.10 | −0.0277 | −0.0154 | −0.0005 |
| 0.12 | −0.0380 | −0.0215 | −0.0013 |
| 0.14 | −0.0488 | −0.0282 | −0.0027 |
| 0.16 | −0.0593 | −0.0353 | −0.0048 |
| 0.18 | −0.0690 | −0.0426 | −0.0077 |
| 0.20 | −0.0774 | −0.0497 | −0.0114 |
| 0.22 | −0.0840 | −0.0567 | −0.0158 |
| 0.24 | −0.0889 | −0.0633 | −0.0207 |

Its rise is its mean move away from the gap at ±0.04 Å⁻¹, and a parabola has m/mₑ = 3.81 eV Å² × k² over that rise. These masses are the fitted series' at this one point, and the next section's average over all the warm carriers.

| Along | Rise (meV) | Mass (mₑ) |
| --- | --- | --- |
| (−0.73, 0.16, −0.66) | 4.90 | 1.2 |
| [1 0 −1] | 2.60 | 2.3 |
| (0.00, 0.97, 0.24) | 0.00 | flat |

The band at the electrons' edge, in eV from that edge, through k = (0.5, 0.5, 0):

| Distance (Å⁻¹) | Along [0 −1 2] | Along [−2 2 1] | Along (−0.74, −0.45, −0.49) |
| --- | --- | --- | --- |
| −0.24 | 0.0450 | 0.0103 | 0.0077 |
| −0.22 | 0.0450 | 0.0090 | 0.0070 |
| −0.20 | 0.0437 | 0.0077 | 0.0064 |
| −0.18 | 0.0409 | 0.0065 | 0.0057 |
| −0.16 | 0.0369 | 0.0054 | 0.0051 |
| −0.14 | 0.0318 | 0.0045 | 0.0044 |
| −0.12 | 0.0260 | 0.0036 | 0.0037 |
| −0.10 | 0.0199 | 0.0028 | 0.0030 |
| −0.08 | 0.0139 | 0.0022 | 0.0024 |
| −0.06 | 0.0086 | 0.0016 | 0.0017 |
| −0.04 | 0.0044 | 0.0011 | 0.0012 |
| −0.02 | 0.0017 | 0.0008 | 0.0008 |
| 0.00 | 0.0007 | 0.0007 | 0.0007 |
| 0.02 | 0.0017 | 0.0008 | 0.0008 |
| 0.04 | 0.0044 | 0.0011 | 0.0012 |
| 0.06 | 0.0086 | 0.0016 | 0.0017 |
| 0.08 | 0.0139 | 0.0022 | 0.0024 |
| 0.10 | 0.0199 | 0.0028 | 0.0030 |
| 0.12 | 0.0260 | 0.0036 | 0.0037 |
| 0.14 | 0.0318 | 0.0045 | 0.0044 |
| 0.16 | 0.0369 | 0.0054 | 0.0051 |
| 0.18 | 0.0409 | 0.0065 | 0.0057 |
| 0.20 | 0.0437 | 0.0077 | 0.0064 |
| 0.22 | 0.0450 | 0.0090 | 0.0070 |
| 0.24 | 0.0450 | 0.0103 | 0.0077 |

Its rises and masses are found in the same way. A rise that is smaller than the fit's miss gives only a rough mass.

| Along | Rise (meV) | Mass (mₑ) |
| --- | --- | --- |
| [0 −1 2] | 3.70 | 1.6 |
| [−2 2 1] | 0.40 | 15 |
| (−0.74, −0.45, −0.49) | 0.50 | 12 |

#### Effective masses

The mass that counts for conduction averages over every valley and band that the carriers occupy. With one time τ between collisions, σ = ne²τ/m, so the calculated σ/τ and n give the tensor 1/m without any knowledge of τ.

For holes at 300 K, BoltzTraP2 returned these densities and conductivities, with σ/τ in 10¹⁶ S/(m s):

| Fermi level into the band (eV) | Holes per cm³ | xx | xy | xz | yy | yz | zz |
| --- | --- | --- | --- | --- | --- | --- | --- |
| −0.240 | 1.32×10¹⁶ | 0.0085 | −0.0008 | 0.0035 | 0.0027 | −0.0013 | 0.0077 |
| −0.220 | 2.86×10¹⁶ | 0.0185 | −0.0018 | 0.0077 | 0.0058 | −0.0028 | 0.0168 |
| −0.200 | 6.21×10¹⁶ | 0.0401 | −0.0040 | 0.0167 | 0.0127 | −0.0061 | 0.0363 |
| −0.180 | 1.35×10¹⁷ | 0.0869 | −0.0086 | 0.0361 | 0.0274 | −0.0133 | 0.0787 |
| −0.160 | 2.92×10¹⁷ | 0.1883 | −0.0187 | 0.0782 | 0.0595 | −0.0288 | 0.1705 |
| −0.140 | 6.32×10¹⁷ | 0.4076 | −0.0405 | 0.1693 | 0.1288 | −0.0623 | 0.3691 |
| −0.120 | 1.37×10¹⁸ | 0.8811 | −0.0876 | 0.3660 | 0.2785 | −0.1347 | 0.7980 |
| −0.100 | 2.95×10¹⁸ | 1.8984 | −0.1889 | 0.7893 | 0.6006 | −0.2907 | 1.7202 |
| −0.080 | 6.36×10¹⁸ | 4.0627 | −0.4051 | 1.6920 | 1.2881 | −0.6240 | 3.6843 |
| −0.060 | 1.36×10¹⁹ | 8.5713 | −0.8587 | 3.5821 | 2.7295 | −1.3245 | 7.7865 |
| −0.040 | 2.85×10¹⁹ | 17.5761 | −1.7773 | 7.3972 | 5.6466 | −2.7500 | 16.0226 |
| −0.020 | 5.82×10¹⁹ | 34.1898 | −3.5149 | 14.5820 | 11.1660 | −5.4788 | 31.3721 |

Between those rows, the 1.8×10¹⁷ holes per cm³ of a net doping of 10¹⁷ have this σ/τ, in the same unit:

```
    0.114932    -0.011413     0.047721
   -0.011413     0.036300    -0.017559
    0.047721    -0.017559     0.104071
```

Dividing by ne²/mₑ = 0.5015, also in that unit, gives 1/m in 1/mₑ:

```
    0.22916    -0.02276     0.09515
   -0.02276     0.07238    -0.03501
    0.09515    -0.03501     0.20751
```

Its principal masses are 3.1 along (0.73, −0.16, 0.66), 8.0 along [−1 0 1] and 16 along (0.00, 0.97, 0.24). The conductivity mass of grains side by side is their harmonic mean, 5.89 mₑ. The Fermi level lies 0.173 eV from the edge, inside the gap, where one parabolic band of free electrons would hold 3.14×10¹⁶ per cm³. The density-of-states mass is therefore (1.78×10¹⁷/3.14×10¹⁶)^(2/3) = 3.18 mₑ.

With four different tenths of the k-points left out of the fit, though never the two at the edges, the conductivity mass is 5.952, 5.824, 5.935 and 5.918. Its largest change, 0.070 mₑ, is taken as the error from the sampling.

For electrons at 300 K, BoltzTraP2 returned these densities and conductivities, with σ/τ in 10¹⁶ S/(m s):

| Fermi level into the band (eV) | Electrons per cm³ | xx | xy | xz | yy | yz | zz |
| --- | --- | --- | --- | --- | --- | --- | --- |
| −0.277 | 1.01×10¹⁶ | 0.0004 | 0.0002 | −0.0003 | 0.0014 | −0.0013 | 0.0021 |
| −0.257 | 2.20×10¹⁶ | 0.0009 | 0.0005 | −0.0007 | 0.0030 | −0.0029 | 0.0045 |
| −0.237 | 4.76×10¹⁶ | 0.0019 | 0.0011 | −0.0016 | 0.0065 | −0.0063 | 0.0097 |
| −0.217 | 1.03×10¹⁷ | 0.0040 | 0.0024 | −0.0035 | 0.0141 | −0.0137 | 0.0211 |
| −0.197 | 2.24×10¹⁷ | 0.0087 | 0.0051 | −0.0075 | 0.0306 | −0.0297 | 0.0456 |
| −0.177 | 4.84×10¹⁷ | 0.0188 | 0.0111 | −0.0163 | 0.0663 | −0.0643 | 0.0988 |
| −0.157 | 1.05×10¹⁸ | 0.0408 | 0.0240 | −0.0353 | 0.1436 | −0.1393 | 0.2140 |
| −0.137 | 2.27×10¹⁸ | 0.0882 | 0.0520 | −0.0764 | 0.3105 | −0.3012 | 0.4629 |
| −0.117 | 4.91×10¹⁸ | 0.1901 | 0.1122 | −0.1647 | 0.6700 | −0.6498 | 0.9984 |
| −0.097 | 1.06×10¹⁹ | 0.4069 | 0.2406 | −0.3530 | 1.4381 | −1.3941 | 2.1415 |
| −0.077 | 2.27×10¹⁹ | 0.8591 | 0.5100 | −0.7471 | 3.0520 | −2.9564 | 4.5380 |
| −0.057 | 4.79×10¹⁹ | 1.7617 | 1.0542 | −1.5397 | 6.3263 | −6.1186 | 9.3776 |
| −0.037 | 9.85×10¹⁹ | 3.4082 | 2.0722 | −3.0094 | 12.5074 | −12.0592 | 18.4244 |

Between those rows, the 1.8×10¹⁷ electrons per cm³ of a net doping of 10¹⁷ have this σ/τ, in the same unit:

```
    0.006925     0.004082    -0.005995
    0.004082     0.024364    -0.023634
   -0.005995    -0.023634     0.036326
```

Dividing by ne²/mₑ = 0.5015, also in that unit, gives 1/m in 1/mₑ:

```
    0.01381     0.00814    -0.01195
    0.00814     0.04858    -0.04712
   -0.01195    -0.04712     0.07243
```

Its principal masses are 9.0 along [0 −1 2], over 30 along [2 −2 −1] and over 30 along (0.74, 0.46, 0.49). The conductivity mass of grains side by side is their harmonic mean, 22.3 mₑ. The Fermi level lies 0.203 eV from the edge, inside the gap, where one parabolic band of free electrons would hold 9.74×10¹⁵ per cm³. The density-of-states mass is therefore (1.78×10¹⁷/9.74×10¹⁵)^(2/3) = 6.94 mₑ.

With four different tenths of the k-points left out of the fit, though never the two at the edges, the conductivity mass is 22.54, 22.52, 22.56 and 22.44. Its largest change, 0.31 mₑ, is taken as the error from the sampling. BoltzTraP2's four fits and sums, for both carriers, took 11 s on 4 CPUs (AMD EPYC).

Hotter carriers reach further from the edge, where a band is no longer a parabola and other valleys begin:

| Carriers | T (K) | Lightest | Middle | Heaviest | Conductivity mass | Density-of-states mass |
| --- | --- | --- | --- | --- | --- | --- |
| holes | 300 | 3.12 | 8.03 | 15.7 | 5.89 | 3.18 |
| holes | 600 | 6.22 | 15.4 | 25.2 | 11.3 | 3.12 |
| holes | 900 | 9.94 | 19.6 | 30.0 | 16.2 | 2.96 |
| electrons | 300 | 8.99 | over 30 | over 30 | 22.3 | 6.94 |
| electrons | 600 | 17.6 | over 30 | over 30 | over 30 | 4.76 |
| electrons | 900 | 27.3 | over 30 | over 30 | over 30 | 3.55 |

#### The undoped crystal

A band holds carriers as N = 2(m kT/2πħ²)^(3/2) levels at its edge would, with m the density-of-states mass above. Heat then excites nᵢ = √(N_c N_v) exp(−E_g/2kT) of each kind. The gap is 0.397 eV, as these bands have it, and is kept at its value for atoms at rest.

| T (K) | N_c (per cm³) | N_v (per cm³) | E_g/2kT | nᵢ (per cm³) | Fermi level above the valence top (eV) |
| --- | --- | --- | --- | --- | --- |
| 300 | 4.59×10²⁰ | 1.42×10²⁰ | 7.68 | 1.18×10¹⁷ | 0.183 |
| 600 | 7.36×10²⁰ | 3.92×10²⁰ | 3.84 | 1.15×10¹⁹ | 0.182 |
| 900 | 8.70×10²⁰ | 6.64×10²⁰ | 2.56 | 5.88×10¹⁹ | 0.188 |

### Ordering F1-21

#### The bands

The cell, in Å, is the one relaxed in r²SCAN+rVV10, with 28 atoms. Tensors below are in its Cartesian frame, directions in square brackets are the nearest short multiples of its vectors, within 8°, and k-points are fractions of its reciprocal vectors.

```
    8.5396    -0.0167    -0.0105
   -0.3193     8.9953     0.0004
   -1.3936    -3.6800    10.2645
```

The density was found in r²SCAN+U without spin–orbit coupling, in VASP, with plane waves to 500 eV on a 3×3×3 mesh. rVV10, which serves the forces, is left out. U − J is 2.2 eV on Cr d, as fixed by matching HSE06's moment in this compound. The moments were started parallel, which needn't be the lowest order, with a net 13 μB. The cell ended with 12.0 μB, so some have changed size or turned. That state is kept at every temperature. That parts the two spins' edges by 48 meV for holes and 89 meV for electrons. Once heat disorders the moments both spins would count alike, which can double a band's effective density of states and add up to (k/e) ln 2 to the size of its Seebeck coefficient.

VASP printed these iterations, with the energy, its change and the residuals:

```
       N       E                     dE             d eps       ncg     rms          rms(c)
DAV:   1     0.376271796991E+04    0.37627E+04   -0.87010E+04  9540   0.166E+03
DAV:   2     0.501776643206E+03   -0.32609E+04   -0.30948E+04 12550   0.745E+02
DAV:   3    -0.338452859602E+03   -0.84023E+03   -0.78845E+03 15480   0.432E+02
DAV:   4    -0.488276216333E+03   -0.14982E+03   -0.14390E+03 17360   0.229E+02
DAV:   5    -0.507939591087E+03   -0.19663E+02   -0.19029E+02 17360   0.112E+02
DAV:   6    -0.510852872933E+03   -0.29133E+01   -0.28215E+01 17360   0.433E+01    0.412E+01
DAV:   7    -0.430575613554E+03    0.80277E+02   -0.91704E+01 16090   0.972E+01    0.204E+01
DAV:   8    -0.433711346315E+03   -0.31357E+01   -0.15074E+01 16880   0.308E+01    0.189E+01
DAV:   9    -0.434785815005E+03   -0.10745E+01   -0.33835E+00 17110   0.151E+01    0.137E+01
DAV:  10    -0.435244566614E+03   -0.45875E+00   -0.20353E+00 16350   0.151E+01    0.691E+00
DAV:  11    -0.435417515672E+03   -0.17295E+00   -0.12688E+00 17130   0.798E+00    0.426E+00
DAV:  12    -0.435568629141E+03   -0.15111E+00   -0.36778E-01 14710   0.825E+00    0.147E+00
DAV:  13    -0.435578779746E+03   -0.10151E-01   -0.70640E-02 16870   0.175E+00    0.111E+00
DAV:  14    -0.435583167187E+03   -0.43874E-02   -0.18355E-02 15910   0.107E+00    0.474E-01
DAV:  15    -0.435582280163E+03    0.88702E-03   -0.38973E-03 16810   0.500E-01    0.315E-01
DAV:  16    -0.435582789609E+03   -0.50945E-03   -0.29512E-03 17040   0.326E-01    0.958E-02
DAV:  17    -0.435582818539E+03   -0.28930E-04   -0.31029E-04 10220   0.167E-01    0.540E-02
DAV:  18    -0.435582824174E+03   -0.56352E-05   -0.80491E-05  7420   0.112E-01    0.356E-02
DAV:  19    -0.435582808636E+03    0.15538E-04   -0.64487E-05  7220   0.944E-02    0.228E-02
DAV:  20    -0.435582798459E+03    0.10177E-04   -0.46685E-05  6970   0.108E-01    0.919E-03
DAV:  21    -0.435582799653E+03   -0.11941E-05   -0.34862E-05  6410   0.750E-02
   1 F= -.43558280E+03 E0= -.43558280E+03  d E =-.161179E-49  mag=    11.9999
```

Transport needs the bands' slopes within a few kT of each edge, which a uniform mesh smooths over where a valley is narrow. So the levels were found on a 6×6×4 mesh. No band bends sharply enough near an edge to need a finer spacing there. The mesh has 76 distinct k-points. 25 valence and 10 conduction levels come within 1.2 eV of the edges, and BoltzTraP2 fitted each by a Fourier series that reaches 94 Å in real space. The density, the levels and the fit took 1504 s on 60 CPUs (AMD EPYC).

These are the levels in eV that VASP returned at those k-points, beginning with the nearest to either edge. V1 is the highest valence level and C1 the lowest conduction level.

| k | V3 | V2 | V1 | C1 | C2 | C3 |
| --- | --- | --- | --- | --- | --- | --- |
| (0.5, 0, 0.5) | 1.2496 | 1.5762 | 1.6241 | 2.4042 | 2.4732 | 3.1153 |
| (0, 0, 0.5) | 1.2168 | 1.4242 | 1.4910 | 2.2750 | 2.3643 | 2.9938 |
| (0, 0.167, 0.5) | 1.2056 | 1.4458 | 1.4985 | 2.2878 | 2.3700 | 3.0312 |
| (0.5, 0.167, 0.5) | 1.2337 | 1.5723 | 1.6081 | 2.4012 | 2.4680 | 3.1218 |
| (0, 0, 0.25) | 1.2072 | 1.4170 | 1.4724 | 2.2981 | 2.3738 | 2.9780 |
| (0.5, 0.167, 0.25) | 1.2562 | 1.5717 | 1.5970 | 2.3830 | 2.4602 | 3.1334 |
| (0.333, 0.167, 0.5) | 1.2280 | 1.5565 | 1.5968 | 2.3851 | 2.4465 | 3.1021 |
| (0, 0.167, −0.25) | 1.1764 | 1.4125 | 1.4747 | 2.3042 | 2.3742 | 3.0092 |
| (0.167, −0.167, 0.5) | 1.2157 | 1.4648 | 1.5100 | 2.3046 | 2.3915 | 3.0530 |
| (0.167, −0.167, −0.25) | 1.2312 | 1.4764 | 1.5143 | 2.3068 | 2.3962 | 3.0607 |
| (0, 0.167, 0.25) | 1.2256 | 1.4596 | 1.5028 | 2.3077 | 2.3866 | 3.0124 |
| (0.167, 0, 0.5) | 1.2287 | 1.4649 | 1.5227 | 2.3082 | 2.3920 | 3.0244 |
| (0.333, 0, 0.5) | 1.2443 | 1.5409 | 1.5902 | 2.3727 | 2.4466 | 3.0846 |
| (0.5, 0, 0.25) | 1.2398 | 1.5612 | 1.5878 | 2.3854 | 2.4527 | 3.1154 |
| (0.167, 0, −0.25) | 1.2215 | 1.4537 | 1.5050 | 2.3123 | 2.3877 | 3.0239 |
| (0, 0.333, 0.5) | 1.1919 | 1.4817 | 1.5106 | 2.3127 | 2.3768 | 3.1029 |
| (0.167, −0.333, −0.25) | 1.2629 | 1.4996 | 1.5313 | 2.3149 | 2.4021 | 3.1287 |
| (0.5, 0.333, 0.25) | 1.2742 | 1.5595 | 1.5797 | 2.3710 | 2.4561 | 3.1608 |
| (0, 0, 0) | 1.2112 | 1.4133 | 1.4572 | 2.3200 | 2.3833 | 2.9609 |
| (0, 0.333, −0.25) | 1.1830 | 1.4559 | 1.5052 | 2.3203 | 2.3849 | 3.0513 |
| (0.333, 0.167, 0.25) | 1.2560 | 1.5522 | 1.5783 | 2.3822 | 2.4505 | 3.0879 |
| (0.167, −0.333, 0.5) | 1.2095 | 1.4854 | 1.5105 | 2.3215 | 2.3924 | 3.0889 |
| (0.333, 0.333, 0.25) | 1.2751 | 1.5521 | 1.5772 | 2.3780 | 2.4528 | 3.1222 |
| (0, 0.167, 0) | 1.2159 | 1.4304 | 1.4812 | 2.3231 | 2.3908 | 2.9898 |
| (0.167, −0.167, 0.25) | 1.1996 | 1.4298 | 1.4765 | 2.3237 | 2.3985 | 3.0202 |
| (0.333, 0.333, 0.5) | 1.2158 | 1.5543 | 1.5750 | 2.3866 | 2.4397 | 3.1174 |
| (0.167, −0.333, 0) | 1.2607 | 1.4665 | 1.5173 | 2.3242 | 2.4162 | 3.0649 |
| (0.167, 0.167, −0.25) | 1.1916 | 1.4636 | 1.5168 | 2.3246 | 2.3847 | 3.0655 |
| (0, 0.333, 0.25) | 1.2601 | 1.4912 | 1.5332 | 2.3248 | 2.4007 | 3.0706 |
| (0, 0.5, 0.5) | 1.1642 | 1.4989 | 1.5150 | 2.3249 | 2.3779 | 3.1295 |
| (0.167, −0.167, 0) | 1.2234 | 1.4455 | 1.4827 | 2.3256 | 2.4038 | 3.0307 |
| (0.167, 0.167, 0.5) | 1.2153 | 1.4934 | 1.5398 | 2.3289 | 2.3977 | 3.0569 |
| (0.167, 0.5, −0.25) | 1.2537 | 1.5070 | 1.5367 | 2.3292 | 2.3969 | 3.1502 |
| (0.167, 0, 0.25) | 1.2175 | 1.4556 | 1.4962 | 2.3308 | 2.4020 | 3.0038 |
| (0.5, 0.333, 0.5) | 1.2258 | 1.5529 | 1.5681 | 2.3946 | 2.4556 | 3.1187 |
| (0.167, −0.333, 0.25) | 1.2137 | 1.4537 | 1.4965 | 2.3312 | 2.4062 | 3.0429 |
| (0, 0.5, 0.25) | 1.2437 | 1.4906 | 1.5330 | 2.3313 | 2.3985 | 3.0770 |
| (0.333, 0.5, 0) | 1.2985 | 1.5039 | 1.5409 | 2.3318 | 2.4305 | 3.1762 |
| (0, 0.333, 0) | 1.2556 | 1.4637 | 1.5267 | 2.3320 | 2.4080 | 3.0320 |
| (0.333, −0.333, 0) | 1.2715 | 1.4951 | 1.5257 | 2.3324 | 2.4303 | 3.1558 |
| (0.333, 0, −0.25) | 1.2343 | 1.5287 | 1.5663 | 2.3564 | 2.4266 | 3.0903 |
| (0.5, 0.5, 0) | 1.3005 | 1.5127 | 1.5427 | 2.3331 | 2.4361 | 3.2456 |
| (0.167, 0.333, −0.25) | 1.1933 | 1.4938 | 1.5316 | 2.3335 | 2.3879 | 3.1298 |
| (0.167, 0.5, 0) | 1.2937 | 1.4865 | 1.5435 | 2.3340 | 2.4211 | 3.0894 |
| (0.167, 0, 0) | 1.2165 | 1.4466 | 1.4798 | 2.3342 | 2.3968 | 3.0046 |
| (0.333, −0.167, −0.25) | 1.2459 | 1.5339 | 1.5638 | 2.3463 | 2.4335 | 3.1247 |
| (0.333, −0.167, 0.5) | 1.2298 | 1.5281 | 1.5632 | 2.3616 | 2.4409 | 3.1002 |
| (0, 0.5, 0) | 1.2909 | 1.4775 | 1.5482 | 2.3376 | 2.4174 | 3.0490 |
| (0.333, 0.167, −0.25) | 1.2057 | 1.5272 | 1.5604 | 2.3605 | 2.4165 | 3.1222 |
| (0.333, −0.333, −0.25) | 1.2692 | 1.5324 | 1.5531 | 2.3387 | 2.4300 | 3.1710 |
| (0.167, 0.167, 0) | 1.2203 | 1.4687 | 1.5100 | 2.3412 | 2.3999 | 3.0371 |
| (0.167, 0.5, 0.5) | 1.1887 | 1.5127 | 1.5265 | 2.3419 | 2.3955 | 3.1098 |
| (0.167, 0.333, 0) | 1.2622 | 1.4899 | 1.5393 | 2.3424 | 2.4119 | 3.0858 |
| (0.5, 0.167, −0.25) | 1.2149 | 1.5384 | 1.5565 | 2.3784 | 2.4403 | 3.1432 |
| (0.5, 0.333, 0) | 1.2734 | 1.5230 | 1.5401 | 2.3435 | 2.4343 | 3.2135 |
| (0.333, 0.5, −0.25) | 1.2668 | 1.5244 | 1.5380 | 2.3439 | 2.4183 | 3.1821 |
| (0.167, 0.333, 0.5) | 1.1994 | 1.5177 | 1.5429 | 2.3457 | 2.4003 | 3.1121 |
| (0.333, 0.333, 0) | 1.2687 | 1.5206 | 1.5445 | 2.3459 | 2.4244 | 3.1745 |
| (0.167, 0.167, 0.25) | 1.2409 | 1.4968 | 1.5323 | 2.3463 | 2.4139 | 3.0309 |
| (0.333, −0.167, 0) | 1.2342 | 1.4993 | 1.5143 | 2.3469 | 2.4251 | 3.1259 |
| (0.167, 0.333, 0.25) | 1.2678 | 1.5166 | 1.5518 | 2.3553 | 2.4250 | 3.0787 |
| (0.167, 0.5, 0.25) | 1.2555 | 1.4981 | 1.5355 | 2.3474 | 2.4204 | 3.0709 |
| (0.333, 0, 0.25) | 1.2351 | 1.5248 | 1.5508 | 2.3736 | 2.4419 | 3.0740 |
| (0.5, 0, 0) | 1.2252 | 1.5465 | 1.5473 | 2.3671 | 2.4305 | 3.1135 |
| (0.333, 0.333, −0.25) | 1.2172 | 1.5256 | 1.5436 | 2.3555 | 2.4115 | 3.1729 |
| (0.333, 0.5, 0.25) | 1.2714 | 1.5174 | 1.5436 | 2.3641 | 2.4432 | 3.1103 |
| (0.5, 0.5, 0.5) | 1.2275 | 1.5378 | 1.5428 | 2.3910 | 2.4486 | 3.1130 |
| (0.5, 0.167, 0) | 1.2348 | 1.5389 | 1.5426 | 2.3604 | 2.4315 | 3.1466 |
| (0.333, −0.333, 0.25) | 1.2370 | 1.4824 | 1.5067 | 2.3565 | 2.4321 | 3.0927 |
| (0.5, 0.5, 0.25) | 1.2745 | 1.5280 | 1.5425 | 2.3626 | 2.4424 | 3.1588 |
| (0.333, 0.167, 0) | 1.2282 | 1.5235 | 1.5398 | 2.3572 | 2.4193 | 3.1041 |
| (0.333, 0, 0) | 1.2230 | 1.5134 | 1.5250 | 2.3575 | 2.4203 | 3.0802 |
| (0.333, 0.5, 0.5) | 1.2175 | 1.5316 | 1.5402 | 2.3750 | 2.4309 | 3.1067 |
| (0.333, −0.167, 0.25) | 1.2176 | 1.4911 | 1.5138 | 2.3618 | 2.4328 | 3.0893 |
| (0.333, −0.333, 0.5) | 1.2256 | 1.5189 | 1.5352 | 2.3625 | 2.4320 | 3.1039 |
| (0.5, 0.333, −0.25) | 1.2341 | 1.5174 | 1.5278 | 2.3676 | 2.4342 | 3.1500 |

BoltzTraP2 returned 1.6240 eV for the valence band's top and 2.2751 eV for the conduction band's bottom. Their difference is a gap of 0.651 eV, against 0.391 eV in the run that relaxed the cell, which had rVV10 and other settings, and no Hubbard term. The gap is left as it is, with no hybrid's correction.

A series can swing between its points, so 40 further k-points beside the edges were calculated and kept out of the fit:

| k | V1 calculated | V1 fitted | C1 calculated | C1 fitted |
| --- | --- | --- | --- | --- |
| (−0.012, −0.007, 0.257) | 1.4728 | 1.4730 | 2.2963 | 2.2965 |
| (−0.009, 0.019, 0.211) | 1.4705 | 1.4706 | 2.3032 | 2.3030 |
| (0.032, −0.047, 0.226) | 1.4661 | 1.4660 | 2.3038 | 2.3038 |
| (0.059, 0.038, 0.148) | 1.4715 | 1.4709 | 2.3186 | 2.3181 |
| (−0.012, −0.007, −0.493) | 1.4912 | 1.4912 | 2.2754 | 2.2753 |
| (−0.009, 0.019, 0.461) | 1.4910 | 1.4910 | 2.2758 | 2.2759 |
| (0.032, −0.047, 0.476) | 1.4908 | 1.4908 | 2.2770 | 2.2772 |
| (0.059, 0.038, 0.398) | 1.4946 | 1.4948 | 2.2887 | 2.2888 |
| (−0.012, 0.159, −0.493) | 1.4963 | 1.4963 | 2.2860 | 2.2860 |
| (−0.009, 0.185, 0.461) | 1.5028 | 1.5027 | 2.2906 | 2.2905 |
| (0.032, 0.12, 0.476) | 1.5000 | 1.5002 | 2.2862 | 2.2862 |
| (0.059, 0.205, 0.398) | 1.5179 | 1.5181 | 2.3092 | 2.3090 |
| (−0.012, 0.159, −0.243) | 1.4720 | 1.4720 | 2.3045 | 2.3045 |
| (−0.009, 0.185, −0.289) | 1.4781 | 1.4781 | 2.3016 | 2.3018 |
| (0.032, 0.12, −0.274) | 1.4766 | 1.4768 | 2.2987 | 2.2989 |
| (0.059, 0.205, −0.352) | 1.4975 | 1.4975 | 2.3037 | 2.3042 |
| (0.155, −0.174, −0.493) | 1.5081 | 1.5081 | 2.3016 | 2.3016 |
| (0.158, −0.148, 0.461) | 1.5038 | 1.5040 | 2.3039 | 2.3039 |
| (0.199, −0.214, 0.476) | 1.5113 | 1.5115 | 2.3177 | 2.3176 |
| (0.226, −0.129, 0.398) | 1.5142 | 1.5147 | 2.3301 | 2.3300 |
| (0.322, −0.007, −0.493) | 1.5852 | 1.5852 | 2.3675 | 2.3675 |
| (0.325, 0.019, 0.461) | 1.5866 | 1.5868 | 2.3734 | 2.3732 |
| (0.365, −0.047, 0.476) | 1.5934 | 1.5935 | 2.3805 | 2.3803 |
| (0.392, 0.038, 0.398) | 1.6039 | 1.6043 | 2.3937 | 2.3932 |
| (0.322, 0.159, −0.493) | 1.5936 | 1.5935 | 2.3810 | 2.3810 |
| (0.325, 0.185, 0.461) | 1.5952 | 1.5954 | 2.3862 | 2.3859 |
| (0.365, 0.12, 0.476) | 1.6065 | 1.6067 | 2.3919 | 2.3916 |
| (0.392, 0.205, 0.398) | 1.6070 | 1.6074 | 2.3991 | 2.3986 |
| (0.488, −0.007, −0.493) | 1.6238 | 1.6238 | 2.4039 | 2.4039 |
| (0.491, 0.019, 0.461) | 1.6233 | 1.6233 | 2.4038 | 2.4037 |
| (−0.468, −0.047, 0.476) | 1.6217 | 1.6218 | 2.4029 | 2.4029 |
| (−0.441, 0.038, 0.398) | 1.6150 | 1.6149 | 2.3933 | 2.3934 |
| (0.488, 0.159, 0.257) | 1.5989 | 1.5990 | 2.3856 | 2.3856 |
| (0.491, 0.185, 0.211) | 1.5889 | 1.5886 | 2.3778 | 2.3779 |
| (−0.468, 0.12, 0.226) | 1.5898 | 1.5896 | 2.3779 | 2.3780 |
| (−0.441, 0.205, 0.148) | 1.5676 | 1.5669 | 2.3601 | 2.3600 |
| (0.488, 0.159, −0.493) | 1.6099 | 1.6099 | 2.4021 | 2.4021 |
| (0.491, 0.185, 0.461) | 1.6095 | 1.6096 | 2.4013 | 2.4013 |
| (−0.468, 0.12, 0.476) | 1.6136 | 1.6136 | 2.3991 | 2.3991 |
| (−0.441, 0.205, 0.398) | 1.5985 | 1.5984 | 2.3861 | 2.3861 |

Over all the bands, weighted by how near each level is to its edge, the root mean square miss is 0.4 meV. The series doesn't overshoot the calculated edges.

#### Valleys and band edges

A valley is a minimum of a band's distance from the gap. Minima with a barrier of under 15 meV between them count as one valley, which is placed at a point of symmetry if it holds one, and its depth is that of its lowest point. These lie within 0.3 eV of their edge. Copies are those that symmetry makes, less any that are joined in that way, and more copies or bands hold more carriers at the same energy. Each band here holds one electron to a cell, since the two spins are counted apart.

| Carriers | k | Depth (eV) | Copies | Bands |
| --- | --- | --- | --- | --- |
| holes | (0.5, 0, 0.5) | 0.000 | 1 | 1 |
| holes | (0.5, 0, 0.5) | 0.044 | 1 | 1 |
| electrons | (0, 0, 0.5) | 0.000 | 1 | 1 |
| electrons | (0, 0, 0.5) | 0.089 | 1 | 1 |

The highest valence band is 0.17 eV wide among the calculated points, and the lowest conduction band 0.13 eV.

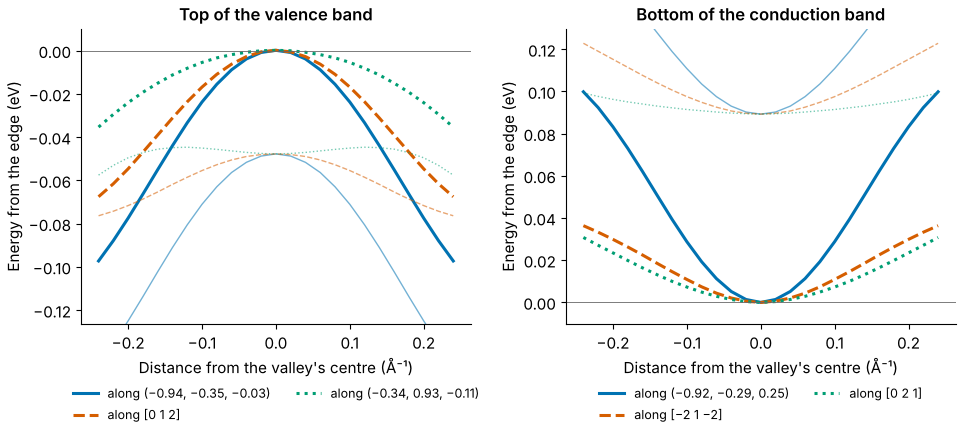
The interpolated bands of ordering F1-21 of ZnCr2CuI2Br8 (F1) near each edge, in r²SCAN+U, along the three principal axes of that side's conductivity. Thick lines are the band at the edge, and thin ones any of the next three that come into view. The two panels have their own scales.

The band at the holes' edge, in eV from that edge, through k = (0.5, 0, 0.5):

| Distance (Å⁻¹) | Along (−0.94, −0.35, −0.03) | Along [0 1 2] | Along (−0.34, 0.93, −0.11) |
| --- | --- | --- | --- |
| −0.24 | −0.0973 | −0.0676 | −0.0354 |
| −0.22 | −0.0879 | −0.0616 | −0.0295 |
| −0.20 | −0.0775 | −0.0547 | −0.0241 |
| −0.18 | −0.0664 | −0.0470 | −0.0193 |
| −0.16 | −0.0551 | −0.0391 | −0.0151 |
| −0.14 | −0.0440 | −0.0312 | −0.0113 |
| −0.12 | −0.0334 | −0.0237 | −0.0082 |
| −0.10 | −0.0238 | −0.0169 | −0.0055 |
| −0.08 | −0.0156 | −0.0110 | −0.0034 |
| −0.06 | −0.0089 | −0.0063 | −0.0019 |
| −0.04 | −0.0039 | −0.0028 | −0.0008 |
| −0.02 | −0.0009 | −0.0006 | −0.0001 |
| 0.00 | 0.0001 | 0.0001 | 0.0001 |
| 0.02 | −0.0009 | −0.0006 | −0.0001 |
| 0.04 | −0.0039 | −0.0028 | −0.0008 |
| 0.06 | −0.0089 | −0.0063 | −0.0019 |
| 0.08 | −0.0156 | −0.0110 | −0.0034 |
| 0.10 | −0.0238 | −0.0169 | −0.0055 |
| 0.12 | −0.0334 | −0.0237 | −0.0082 |
| 0.14 | −0.0440 | −0.0312 | −0.0113 |
| 0.16 | −0.0551 | −0.0391 | −0.0151 |
| 0.18 | −0.0664 | −0.0470 | −0.0193 |
| 0.20 | −0.0775 | −0.0547 | −0.0241 |
| 0.22 | −0.0879 | −0.0616 | −0.0295 |
| 0.24 | −0.0973 | −0.0676 | −0.0354 |

Its rise is its mean move away from the gap at ±0.04 Å⁻¹, and a parabola has m/mₑ = 3.81 eV Å² × k² over that rise. These masses are the fitted series' at this one point, and the next section's average over all the warm carriers.

| Along | Rise (meV) | Mass (mₑ) |
| --- | --- | --- |
| (−0.94, −0.35, −0.03) | 4.00 | 1.5 |
| [0 1 2] | 2.90 | 2.1 |
| (−0.34, 0.93, −0.11) | 0.90 | 6.8 |

The band at the electrons' edge, in eV from that edge, through k = (0, 0, 0.5):

| Distance (Å⁻¹) | Along (−0.92, −0.29, 0.25) | Along [−2 1 −2] | Along [0 2 1] |
| --- | --- | --- | --- |
| −0.24 | 0.0998 | 0.0363 | 0.0307 |
| −0.22 | 0.0923 | 0.0332 | 0.0270 |
| −0.20 | 0.0832 | 0.0298 | 0.0234 |
| −0.18 | 0.0730 | 0.0262 | 0.0198 |
| −0.16 | 0.0620 | 0.0224 | 0.0163 |
| −0.14 | 0.0506 | 0.0184 | 0.0130 |
| −0.12 | 0.0393 | 0.0145 | 0.0099 |
| −0.10 | 0.0287 | 0.0108 | 0.0072 |
| −0.08 | 0.0192 | 0.0073 | 0.0048 |
| −0.06 | 0.0112 | 0.0043 | 0.0028 |
| −0.04 | 0.0051 | 0.0020 | 0.0013 |
| −0.02 | 0.0013 | 0.0005 | 0.0003 |
| 0.00 | −0.0001 | −0.0001 | −0.0001 |
| 0.02 | 0.0013 | 0.0005 | 0.0003 |
| 0.04 | 0.0051 | 0.0020 | 0.0013 |
| 0.06 | 0.0112 | 0.0043 | 0.0028 |
| 0.08 | 0.0192 | 0.0073 | 0.0048 |
| 0.10 | 0.0287 | 0.0108 | 0.0072 |
| 0.12 | 0.0393 | 0.0145 | 0.0099 |
| 0.14 | 0.0506 | 0.0184 | 0.0130 |
| 0.16 | 0.0620 | 0.0224 | 0.0163 |
| 0.18 | 0.0730 | 0.0262 | 0.0198 |
| 0.20 | 0.0832 | 0.0298 | 0.0234 |
| 0.22 | 0.0923 | 0.0332 | 0.0270 |
| 0.24 | 0.0998 | 0.0363 | 0.0307 |

Its rises and masses are found in the same way.

| Along | Rise (meV) | Mass (mₑ) |
| --- | --- | --- |
| (−0.92, −0.29, 0.25) | 5.20 | 1.2 |
| [−2 1 −2] | 2.10 | 2.9 |
| [0 2 1] | 1.40 | 4.4 |

#### Effective masses

The mass that counts for conduction averages over every valley and band that the carriers occupy. With one time τ between collisions, σ = ne²τ/m, so the calculated σ/τ and n give the tensor 1/m without any knowledge of τ.

For holes at 300 K, BoltzTraP2 returned these densities and conductivities, with σ/τ in 10¹⁶ S/(m s):

| Fermi level into the band (eV) | Holes per cm³ | xx | xy | xz | yy | yz | zz |
| --- | --- | --- | --- | --- | --- | --- | --- |
| −0.240 | 1.07×10¹⁶ | 0.0092 | 0.0023 | 0.0000 | 0.0037 | 0.0003 | 0.0055 |
| −0.220 | 2.31×10¹⁶ | 0.0199 | 0.0051 | 0.0001 | 0.0080 | 0.0007 | 0.0119 |
| −0.200 | 5.01×10¹⁶ | 0.0431 | 0.0110 | 0.0002 | 0.0173 | 0.0016 | 0.0257 |
| −0.180 | 1.09×10¹⁷ | 0.0934 | 0.0238 | 0.0004 | 0.0374 | 0.0035 | 0.0557 |
| −0.160 | 2.35×10¹⁷ | 0.2024 | 0.0515 | 0.0008 | 0.0810 | 0.0076 | 0.1207 |
| −0.140 | 5.10×10¹⁷ | 0.4384 | 0.1115 | 0.0018 | 0.1755 | 0.0164 | 0.2613 |
| −0.120 | 1.10×10¹⁸ | 0.9487 | 0.2412 | 0.0039 | 0.3797 | 0.0355 | 0.5652 |
| −0.100 | 2.39×10¹⁸ | 2.0485 | 0.5207 | 0.0082 | 0.8201 | 0.0764 | 1.2193 |
| −0.080 | 5.15×10¹⁸ | 4.4042 | 1.1192 | 0.0167 | 1.7635 | 0.1629 | 2.6161 |
| −0.060 | 1.10×10¹⁹ | 9.3832 | 2.3830 | 0.0316 | 3.7588 | 0.3414 | 5.5498 |
| −0.040 | 2.34×10¹⁹ | 19.6317 | 4.9792 | 0.0492 | 7.8707 | 0.6899 | 11.5080 |
| −0.020 | 4.85×10¹⁹ | 39.7183 | 10.0467 | 0.0348 | 15.9466 | 1.2997 | 22.8717 |
| 0.000 | 9.70×10¹⁹ | 76.0697 | 19.1423 | −0.1453 | 30.6065 | 2.1638 | 42.3771 |

Between those rows, the 1.0×10¹⁷ holes per cm³ of a net doping of 10¹⁷ have this σ/τ, in the same unit:

```
    0.085981     0.021862     0.000357
    0.021862     0.034415     0.003227
    0.000357     0.003227     0.051263
```

Dividing by ne²/mₑ = 0.2818, also in that unit, gives 1/m in 1/mₑ:

```
    0.30511     0.07758     0.00127
    0.07758     0.12213     0.01145
    0.00127     0.01145     0.18191
```

Its principal masses are 3.0 along (0.94, 0.35, 0.03), 5.5 along [0 1 2] and 11 along (−0.34, 0.93, −0.11). The conductivity mass of grains side by side is their harmonic mean, 4.92 mₑ. The Fermi level lies 0.182 eV from the edge, inside the gap, where one parabolic band of free electrons would hold 2.19×10¹⁶ per cm³. The density-of-states mass is therefore (1.00×10¹⁷/2.19×10¹⁶)^(2/3) = 2.76 mₑ.

With four different tenths of the k-points left out of the fit, though never the two at the edges, the conductivity mass is 4.967, 4.937, 4.936 and 4.917. Its largest change, 0.042 mₑ, is taken as the error from the sampling.

For electrons at 300 K, BoltzTraP2 returned these densities and conductivities, with σ/τ in 10¹⁶ S/(m s):

| Fermi level into the band (eV) | Electrons per cm³ | xx | xy | xz | yy | yz | zz |
| --- | --- | --- | --- | --- | --- | --- | --- |
| −0.241 | 1.33×10¹⁶ | 0.0089 | 0.0021 | −0.0018 | 0.0024 | −0.0009 | 0.0024 |
| −0.221 | 2.88×10¹⁶ | 0.0192 | 0.0046 | −0.0039 | 0.0053 | −0.0020 | 0.0052 |
| −0.201 | 6.23×10¹⁶ | 0.0417 | 0.0099 | −0.0084 | 0.0114 | −0.0042 | 0.0112 |
| −0.181 | 1.35×10¹⁷ | 0.0904 | 0.0215 | −0.0182 | 0.0248 | −0.0092 | 0.0243 |
| −0.161 | 2.93×10¹⁷ | 0.1958 | 0.0465 | −0.0395 | 0.0537 | −0.0199 | 0.0526 |
| −0.141 | 6.34×10¹⁷ | 0.4241 | 0.1006 | −0.0855 | 0.1162 | −0.0430 | 0.1138 |
| −0.121 | 1.37×10¹⁸ | 0.9174 | 0.2176 | −0.1850 | 0.2511 | −0.0930 | 0.2461 |
| −0.101 | 2.97×10¹⁸ | 1.9797 | 0.4692 | −0.3990 | 0.5413 | −0.2006 | 0.5305 |
| −0.081 | 6.40×10¹⁸ | 4.2504 | 1.0056 | −0.8561 | 1.1590 | −0.4297 | 1.1370 |
| −0.061 | 1.37×10¹⁹ | 9.0282 | 2.1282 | −1.8157 | 2.4482 | −0.9085 | 2.4065 |
| −0.041 | 2.90×10¹⁹ | 18.7651 | 4.3899 | −3.7630 | 5.0313 | −1.8713 | 4.9668 |
| −0.021 | 6.00×10¹⁹ | 37.4346 | 8.6266 | −7.4676 | 9.8191 | −3.6734 | 9.7871 |

Between those rows, the 1.0×10¹⁷ electrons per cm³ of a net doping of 10¹⁷ have this σ/τ, in the same unit:

```
    0.066911     0.015881    -0.013495
    0.015881     0.018334    -0.006791
   -0.013495    -0.006791     0.017957
```

Dividing by ne²/mₑ = 0.2818, also in that unit, gives 1/m in 1/mₑ:

```
    0.23744     0.05636    -0.04789
    0.05636     0.06506    -0.02410
   -0.04789    -0.02410     0.06372
```

Its principal masses are 3.7 along (0.92, 0.29, −0.25), 17 along [2 −1 2] and 25 along [0 2 1]. The conductivity mass of grains side by side is their harmonic mean, 8.19 mₑ. The Fermi level lies 0.189 eV from the edge, inside the gap, where one parabolic band of free electrons would hold 1.69×10¹⁶ per cm³. The density-of-states mass is therefore (1.00×10¹⁷/1.69×10¹⁶)^(2/3) = 3.27 mₑ.

With four different tenths of the k-points left out of the fit, though never the two at the edges, the conductivity mass is 8.309, 8.206, 8.221 and 8.233. Its largest change, 0.12 mₑ, is taken as the error from the sampling. BoltzTraP2's four fits and sums, for both carriers, took 22 s on 4 CPUs (AMD EPYC).

Hotter carriers reach further from the edge, where a band is no longer a parabola and other valleys begin:

| Carriers | T (K) | Lightest | Middle | Heaviest | Conductivity mass | Density-of-states mass |
| --- | --- | --- | --- | --- | --- | --- |
| holes | 300 | 3.00 | 5.47 | 10.8 | 4.92 | 2.76 |
| holes | 600 | 5.44 | 12.7 | 18.3 | 9.46 | 3.30 |
| holes | 900 | 8.01 | 20.2 | 25.7 | 14.1 | 3.19 |
| electrons | 300 | 3.73 | 17.1 | 25.0 | 8.19 | 3.27 |
| electrons | 600 | 7.45 | over 30 | over 30 | 16.5 | 3.51 |
| electrons | 900 | 11.3 | over 30 | over 30 | 25.2 | 3.24 |

#### The undoped crystal

A band holds carriers as N = 2(m kT/2πħ²)^(3/2) levels at its edge would, with m the density-of-states mass above. Heat then excites nᵢ = √(N_c N_v) exp(−E_g/2kT) of each kind. The gap is 0.651 eV, as these bands have it, and is kept at its value for atoms at rest.

| T (K) | N_c (per cm³) | N_v (per cm³) | E_g/2kT | nᵢ (per cm³) | Fermi level above the valence top (eV) |
| --- | --- | --- | --- | --- | --- |
| 300 | 1.49×10²⁰ | 1.15×10²⁰ | 12.59 | 4.44×10¹⁴ | 0.322 |
| 600 | 4.67×10²⁰ | 4.25×10²⁰ | 6.30 | 8.21×10¹⁷ | 0.323 |
| 900 | 7.61×10²⁰ | 7.43×10²⁰ | 4.20 | 1.13×10¹⁹ | 0.325 |

### The polymorph's means

Each ordering counts by the share that it stands for at 300 K, among those that have the value.

| Ordering | Share | Holes' mass | Electrons' mass |
| --- | --- | --- | --- |
| F1-1 | 0.030 | 1.13 | 1.60 |
| F1-205 | 0.519 | 5.89 | 22.3 |
| F1-21 | 0.306 | 4.92 | 8.19 |
| Mean | 0.855 | 5.38 | 16.5 |

#### Limits

A mass's error bar is its largest change when a tenth of the k-points is left out of the fit. That covers the sampling alone, and not the functional or the model. Along (0.97, −0.26, −0.02) and (0.02, 0.00, 1.00) the holes' mass is over 3, so their motion that way would be by hopping, and band transport's values along it aren't to be believed. Along (0.86, −0.18, −0.47) and [1 −1 2] the electrons' mass is over 3, so their motion that way would be by hopping, and band transport's values along it aren't to be believed. Heat excites so many carriers across this gap that a net doping of 10¹⁷ means 5.5×10¹⁷ holes or 5.5×10¹⁷ electrons per cm³ at 300 K, and the masses are for those. Spin–orbit coupling is left out of F1-1, F1-205 and F1-21, though heavy elements make up much of a band edge in the run that relaxed the cell, so that side's mass is uncertain. U − J is 2.2 eV on Cr d, as fixed by matching HSE06's moment in this compound. For F1-1: The moments were started parallel, as in the lowest of the calculated orders that fit this cell, with a net 6 μB. The cell ended with 5.0 μB, so some have changed size or turned. That state is kept at every temperature. That parts the two spins' edges by 667 meV for holes and over 1.2 eV for electrons. For F1-205: The moments were started parallel, which needn't be the lowest order, and the cell ended with 12.0 μB. The relaxed orderings of this polymorph have up to 14 in as many atoms, so some moments here are smaller or opposed. That state is kept at every temperature. That parts the two spins' edges by 206 meV for holes and 297 meV for electrons. For F1-21: The moments were started parallel, which needn't be the lowest order, with a net 13 μB. The cell ended with 12.0 μB, so some have changed size or turned. That state is kept at every temperature. That parts the two spins' edges by 48 meV for holes and 89 meV for electrons. Once heat disorders the moments both spins would count alike, which can double a band's effective density of states and add up to (k/e) ln 2 to the size of its Seebeck coefficient. Any open shell's filling is the one in which the run settled, and wasn't compared with others. No Boltzmann mobility is given. Moments that heat has disordered would scatter the carriers and change their bands, which this calculation leaves out. Whether the crystal can be doped is a question for its defects.

## Thermoelectric transport

The bands are VASP's, in r²SCAN, with a Hubbard U where the polymorph has one.

### Thermoelectric transport in ZnCr2CuI2Br8 (F1)

The values are means over the orderings F1-1 (3%), F1-205 (52%) and F1-21 (31%), by the shares that they stand for at 300 K. The other 15% of the polymorph is left out, and may differ. Each is treated as a perfect crystal, so the scattering by disorder among them is left out. The bands, and any rates of scattering, are those of the calculation of the carriers.

### Ordering F1-1

#### From the bands alone

The Seebeck coefficient S is the mean entropy that a carrier takes with it, over its charge. It depends on how the time between collisions changes with energy, and not on its size, so with few carriers, all of one kind, the bands nearly settle it. Rigid bands are filled to each doping. Two simple models show how much it hangs on the scattering: one time for all carriers, and a rate in proportion to the density of states, as sound waves give. σ/τ is the conductivity for each second of that one time. A mean S is tr(σS)/tr σ, in which each direction counts by its conductivity, so off-diagonal terms can put it outside the three entries shown. The second model's rate can turn the sign of S, which is that model's doing and no prediction. Where heat excites about as many carriers as the doping gives, electrons and holes cancel in S, which then hangs on the gap and on the ratio of their times.

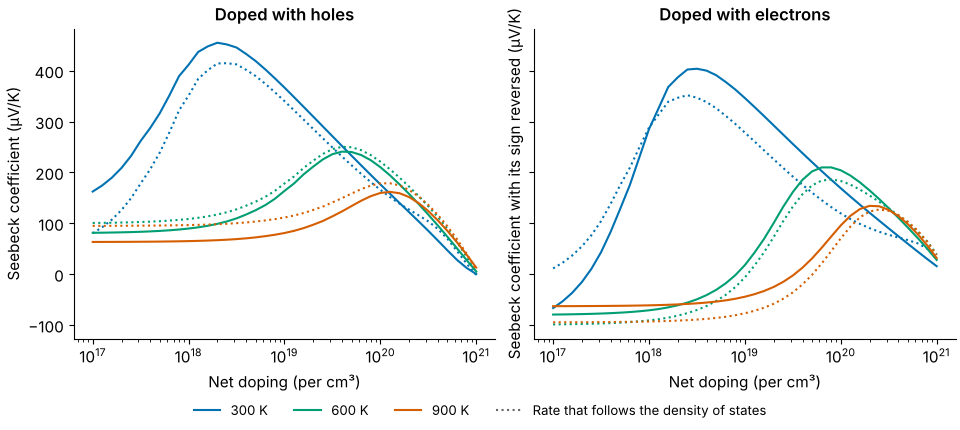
The Seebeck coefficient of ordering F1-1 of ZnCr2CuI2Br8 (F1) from its bands alone, for grains side by side. Solid lines give every carrier the same time between collisions, and dotted ones a rate of scattering in proportion to the density of states.

With holes, BoltzTraP2's sums give the following, with S in μV/K:

| T (K) | Net doping per cm³ | Fermi level into the band (eV) | S xx | S yy | S zz | Mean S | Mean S in the second model | σ/τ (S/(m s)) |
| --- | --- | --- | --- | --- | --- | --- | --- | --- |
| 300 | 10¹⁷ | −0.126 | +14 | +145 | −445 | +162 | +80 | 2.21×10¹⁶ |
| 300 | 3×10¹⁷ | −0.121 | +106 | +236 | −418 | +255 | +171 | 2.35×10¹⁶ |
| 300 | 10¹⁸ | −0.105 | +296 | +400 | −254 | +412 | +351 | 3.41×10¹⁶ |
| 300 | 3×10¹⁸ | −0.081 | +374 | +447 | +163 | +447 | +413 | 7.85×10¹⁶ |
| 300 | 10¹⁹ | −0.050 | +304 | +369 | +305 | +367 | +340 | 2.51×10¹⁷ |
| 300 | 3×10¹⁹ | −0.019 | +211 | +278 | +245 | +276 | +253 | 7.44×10¹⁷ |
| 300 | 10²⁰ | +0.021 | +104 | +178 | +159 | +176 | +166 | 2.42×10¹⁸ |
| 300 | 3×10²⁰ | +0.076 | −1 | +89 | +79 | +89 | +107 | 6.75×10¹⁸ |
| 300 | 10²¹ | +0.267 | +26 | +3 | +51 | 0 | −2 | 1.45×10¹⁹ |
| 600 | 10¹⁷ | −0.128 | −52 | +62 | −234 | +81 | +101 | 5.41×10¹⁷ |
| 600 | 3×10¹⁷ | −0.127 | −50 | +64 | −233 | +83 | +102 | 5.42×10¹⁷ |
| 600 | 10¹⁸ | −0.126 | −45 | +70 | −232 | +90 | +109 | 5.45×10¹⁷ |
| 600 | 3×10¹⁸ | −0.122 | −30 | +88 | −227 | +108 | +126 | 5.55×10¹⁷ |
| 600 | 10¹⁹ | −0.110 | +21 | +144 | −200 | +164 | +178 | 6.07×10¹⁷ |
| 600 | 3×10¹⁹ | −0.079 | +112 | +222 | −80 | +235 | +245 | 8.77×10¹⁷ |
| 600 | 10²⁰ | −0.018 | +123 | +208 | +138 | +210 | +221 | 2.23×10¹⁸ |
| 600 | 3×10²⁰ | +0.064 | +38 | +121 | +137 | +122 | +138 | 6.12×10¹⁸ |
| 600 | 10²¹ | +0.266 | +91 | +9 | +103 | +5 | +2 | 1.36×10¹⁹ |
| 900 | 10¹⁷ | −0.125 | −40 | +45 | −130 | +63 | +95 | 1.69×10¹⁸ |
| 900 | 3×10¹⁷ | −0.125 | −40 | +45 | −130 | +64 | +95 | 1.69×10¹⁸ |
| 900 | 10¹⁸ | −0.124 | −39 | +46 | −129 | +65 | +96 | 1.69×10¹⁸ |
| 900 | 3×10¹⁸ | −0.123 | −37 | +50 | −127 | +69 | +100 | 1.70×10¹⁸ |
| 900 | 10¹⁹ | −0.117 | −28 | +62 | −121 | +81 | +111 | 1.73×10¹⁸ |
| 900 | 3×10¹⁹ | −0.102 | −4 | +92 | −99 | +111 | +139 | 1.85×10¹⁸ |
| 900 | 10²⁰ | −0.052 | +55 | +146 | +8 | +160 | +178 | 2.60×10¹⁸ |
| 900 | 3×10²⁰ | +0.045 | +65 | +125 | +149 | +128 | +140 | 5.62×10¹⁸ |
| 900 | 10²¹ | +0.260 | +115 | +14 | +136 | +13 | +8 | 1.21×10¹⁹ |

With four different tenths of the k-points left out of the fit, the mean S at 300 K and 10¹⁹ holes per cm³ is +366.7, +366.7, +366.8 and +366.7.

With electrons, BoltzTraP2's sums give the following, with S in μV/K:

| T (K) | Net doping per cm³ | Fermi level into the band (eV) | S xx | S yy | S zz | Mean S | Mean S in the second model | σ/τ (S/(m s)) |
| --- | --- | --- | --- | --- | --- | --- | --- | --- |
| 300 | 10¹⁷ | −0.113 | −74 | +51 | −461 | +67 | −11 | 2.12×10¹⁶ |
| 300 | 3×10¹⁷ | −0.108 | −159 | −47 | −466 | −35 | −97 | 2.15×10¹⁶ |
| 300 | 10¹⁸ | −0.093 | −340 | −289 | −453 | −285 | −288 | 2.65×10¹⁶ |
| 300 | 3×10¹⁸ | −0.069 | −399 | −406 | −387 | −403 | −348 | 5.61×10¹⁶ |
| 300 | 10¹⁹ | −0.037 | −328 | −349 | −289 | −346 | −278 | 1.75×10¹⁷ |
| 300 | 3×10¹⁹ | −0.005 | −239 | −263 | −197 | −260 | −196 | 5.14×10¹⁷ |
| 300 | 10²⁰ | +0.036 | −143 | −171 | −103 | −169 | −119 | 1.62×10¹⁸ |
| 300 | 3×10²⁰ | +0.090 | −52 | −93 | −32 | −93 | −79 | 4.35×10¹⁸ |
| 300 | 10²¹ | +0.224 | +60 | −8 | +66 | −16 | −31 | 1.05×10¹⁹ |
| 600 | 10¹⁷ | −0.116 | −53 | +60 | −234 | +79 | +99 | 5.40×10¹⁷ |
| 600 | 3×10¹⁷ | −0.116 | −55 | +58 | −235 | +78 | +97 | 5.39×10¹⁷ |
| 600 | 10¹⁸ | −0.115 | −60 | +52 | −236 | +71 | +91 | 5.36×10¹⁷ |
| 600 | 3×10¹⁸ | −0.111 | −74 | +33 | −239 | +51 | +72 | 5.32×10¹⁷ |
| 600 | 10¹⁹ | −0.099 | −118 | −33 | −244 | −18 | +6 | 5.31×10¹⁷ |
| 600 | 3×10¹⁹ | −0.068 | −184 | −161 | −227 | −155 | −126 | 6.45×10¹⁷ |
| 600 | 10²⁰ | −0.007 | −168 | −204 | −152 | −204 | −183 | 1.46×10¹⁸ |
| 600 | 3×10²⁰ | +0.071 | −77 | −132 | −60 | −134 | −132 | 3.87×10¹⁸ |
| 600 | 10²¹ | +0.229 | +58 | −20 | +70 | −28 | −39 | 9.57×10¹⁸ |
| 900 | 10¹⁷ | −0.119 | −41 | +44 | −130 | +63 | +95 | 1.69×10¹⁸ |
| 900 | 3×10¹⁷ | −0.119 | −41 | +44 | −130 | +63 | +94 | 1.69×10¹⁸ |
| 900 | 10¹⁸ | −0.118 | −42 | +43 | −131 | +61 | +93 | 1.68×10¹⁸ |
| 900 | 3×10¹⁸ | −0.117 | −44 | +39 | −132 | +58 | +90 | 1.68×10¹⁸ |
| 900 | 10¹⁹ | −0.111 | −52 | +27 | −137 | +44 | +77 | 1.66×10¹⁸ |
| 900 | 3×10¹⁹ | −0.096 | −73 | −10 | −145 | +6 | +39 | 1.64×10¹⁸ |
| 900 | 10²⁰ | −0.047 | −110 | −103 | −138 | −96 | −70 | 1.90×10¹⁸ |
| 900 | 3×10²⁰ | +0.045 | −81 | −127 | −74 | −128 | −126 | 3.60×10¹⁸ |
| 900 | 10²¹ | +0.228 | +42 | −26 | +55 | −32 | −38 | 8.37×10¹⁸ |

With four different tenths of the k-points left out of the fit, the mean S at 300 K and 10¹⁹ electrons per cm³ is −346.1, −346.2, −346.6 and −346.2.

### Ordering F1-205

#### From the bands alone

The Seebeck coefficient S is the mean entropy that a carrier takes with it, over its charge. It depends on how the time between collisions changes with energy, and not on its size, so with few carriers, all of one kind, the bands nearly settle it. Rigid bands are filled to each doping. Two simple models show how much it hangs on the scattering: one time for all carriers, and a rate in proportion to the density of states, as sound waves give. σ/τ is the conductivity for each second of that one time. A mean S is tr(σS)/tr σ, in which each direction counts by its conductivity, so off-diagonal terms can put it outside the three entries shown. The second model's rate can turn the sign of S, which is that model's doing and no prediction. Where heat excites about as many carriers as the doping gives, electrons and holes cancel in S, which then hangs on the gap and on the ratio of their times.

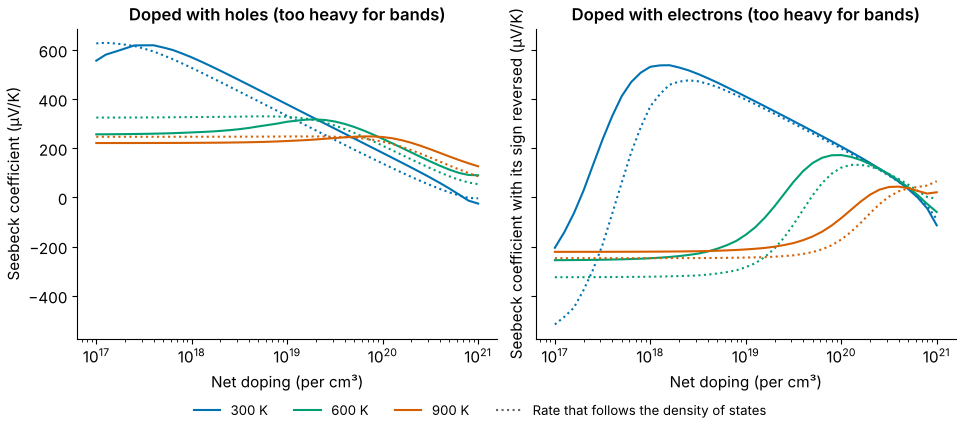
The Seebeck coefficient of ordering F1-205 of ZnCr2CuI2Br8 (F1) from its bands alone, for grains side by side. Solid lines give every carrier the same time between collisions, and dotted ones a rate of scattering in proportion to the density of states. Where the carriers are too heavy for bands, the values are only formal.

With holes, which are too heavy for band transport, so that these are formal values, BoltzTraP2's sums give the following, with S in μV/K:

| T (K) | Net doping per cm³ | Fermi level into the band (eV) | S xx | S yy | S zz | Mean S | Mean S in the second model | σ/τ (S/(m s)) |
| --- | --- | --- | --- | --- | --- | --- | --- | --- |
| 300 | 10¹⁷ | −0.173 | +654 | +409 | +519 | +556 | +627 | 9.56×10¹⁴ |
| 300 | 3×10¹⁷ | −0.156 | +641 | +571 | +599 | +619 | +608 | 1.68×10¹⁵ |
| 300 | 10¹⁸ | −0.128 | +565 | +577 | +565 | +570 | +527 | 4.86×10¹⁵ |
| 300 | 3×10¹⁸ | −0.100 | +473 | +496 | +478 | +481 | +435 | 1.43×10¹⁶ |
| 300 | 10¹⁹ | −0.068 | +370 | +394 | +376 | +378 | +332 | 4.71×10¹⁶ |
| 300 | 3×10¹⁹ | −0.039 | +276 | +300 | +281 | +284 | +238 | 1.37×10¹⁷ |
| 300 | 10²⁰ | −0.004 | +173 | +197 | +178 | +181 | +138 | 4.14×10¹⁷ |
| 300 | 3×10²⁰ | +0.034 | +79 | +105 | +81 | +85 | +54 | 9.44×10¹⁷ |
| 300 | 10²¹ | +0.110 | −21 | +28 | −33 | −25 | −4 | 1.03×10¹⁸ |
| 600 | 10¹⁷ | −0.182 | +357 | +214 | +226 | +257 | +325 | 3.60×10¹⁶ |
| 600 | 3×10¹⁷ | −0.181 | +358 | +216 | +227 | +259 | +325 | 3.62×10¹⁶ |
| 600 | 10¹⁸ | −0.180 | +358 | +224 | +233 | +265 | +327 | 3.68×10¹⁶ |
| 600 | 3×10¹⁸ | −0.175 | +358 | +242 | +244 | +277 | +328 | 3.90×10¹⁶ |
| 600 | 10¹⁹ | −0.160 | +354 | +296 | +278 | +308 | +328 | 4.82×10¹⁶ |
| 600 | 3×10¹⁹ | −0.125 | +319 | +337 | +293 | +310 | +295 | 8.52×10¹⁶ |
| 600 | 10²⁰ | −0.065 | +234 | +287 | +229 | +238 | +210 | 2.35×10¹⁷ |
| 600 | 3×10²⁰ | +0.001 | +144 | +210 | +141 | +150 | +123 | 5.92×10¹⁷ |
| 600 | 10²¹ | +0.106 | +75 | +162 | +71 | +90 | +54 | 1.26×10¹⁸ |
| 900 | 10¹⁷ | −0.188 | +276 | +254 | +189 | +221 | +247 | 1.24×10¹⁷ |
| 900 | 3×10¹⁷ | −0.188 | +276 | +254 | +190 | +221 | +247 | 1.24×10¹⁷ |
| 900 | 10¹⁸ | −0.187 | +276 | +255 | +190 | +222 | +247 | 1.24×10¹⁷ |
| 900 | 3×10¹⁸ | −0.186 | +276 | +257 | +192 | +224 | +247 | 1.26×10¹⁷ |
| 900 | 10¹⁹ | −0.181 | +276 | +264 | +197 | +230 | +248 | 1.31×10¹⁷ |
| 900 | 3×10¹⁹ | −0.167 | +273 | +280 | +210 | +241 | +247 | 1.47×10¹⁷ |
| 900 | 10²⁰ | −0.124 | +251 | +298 | +223 | +246 | +227 | 2.23×10¹⁷ |
| 900 | 3×10²⁰ | −0.045 | +189 | +262 | +184 | +199 | +166 | 4.83×10¹⁷ |
| 900 | 10²¹ | +0.081 | +108 | +183 | +111 | +127 | +86 | 1.23×10¹⁸ |

With four different tenths of the k-points left out of the fit, the mean S at 300 K and 10¹⁹ holes per cm³ is +378.2, +376.9, +378.5 and +378.0.

With electrons, which are too heavy for band transport, so that these are formal values, BoltzTraP2's sums give the following, with S in μV/K:

| T (K) | Net doping per cm³ | Fermi level into the band (eV) | S xx | S yy | S zz | Mean S | Mean S in the second model | σ/τ (S/(m s)) |
| --- | --- | --- | --- | --- | --- | --- | --- | --- |
| 300 | 10¹⁷ | −0.203 | +566 | −20 | +228 | +205 | +516 | 6.09×10¹⁴ |
| 300 | 3×10¹⁷ | −0.186 | +339 | −347 | −91 | −216 | +219 | 6.29×10¹⁴ |
| 300 | 10¹⁸ | −0.158 | −261 | −561 | −459 | −531 | −371 | 1.35×10¹⁵ |
| 300 | 3×10¹⁸ | −0.130 | −448 | −519 | −489 | −505 | −473 | 3.82×10¹⁵ |
| 300 | 10¹⁹ | −0.099 | −389 | −422 | −403 | −410 | −398 | 1.26×10¹⁶ |
| 300 | 3×10¹⁹ | −0.070 | −297 | −327 | −309 | −315 | −305 | 3.70×10¹⁶ |
| 300 | 10²⁰ | −0.037 | −189 | −219 | −201 | −207 | −199 | 1.16×10¹⁷ |
| 300 | 3×10²⁰ | −0.002 | −80 | −109 | −91 | −98 | −94 | 2.85×10¹⁷ |
| 300 | 10²¹ | +0.066 | +130 | +102 | +121 | +113 | +89 | 2.58×10¹⁷ |
| 600 | 10¹⁷ | −0.215 | +357 | +212 | +224 | +255 | +324 | 3.59×10¹⁶ |
| 600 | 3×10¹⁷ | −0.214 | +357 | +210 | +223 | +253 | +324 | 3.57×10¹⁶ |
| 600 | 10¹⁸ | −0.213 | +356 | +202 | +218 | +247 | +322 | 3.51×10¹⁶ |
| 600 | 3×10¹⁸ | −0.208 | +355 | +181 | +203 | +230 | +317 | 3.35×10¹⁶ |
| 600 | 10¹⁹ | −0.193 | +338 | +99 | +144 | +152 | +283 | 3.00×10¹⁶ |
| 600 | 3×10¹⁹ | −0.158 | +237 | −78 | −2 | −53 | +123 | 3.10×10¹⁶ |
| 600 | 10²⁰ | −0.098 | −46 | −179 | −136 | −172 | −121 | 6.36×10¹⁶ |
| 600 | 3×10²⁰ | −0.032 | −102 | −106 | −88 | −100 | −100 | 1.50×10¹⁷ |
| 600 | 10²¹ | +0.097 | −157 | +49 | +105 | +59 | +5 | 1.53×10¹⁷ |
| 900 | 10¹⁷ | −0.209 | +276 | +254 | +189 | +221 | +247 | 1.24×10¹⁷ |
| 900 | 3×10¹⁷ | −0.209 | +276 | +254 | +189 | +221 | +247 | 1.24×10¹⁷ |
| 900 | 10¹⁸ | −0.209 | +276 | +253 | +189 | +220 | +247 | 1.23×10¹⁷ |
| 900 | 3×10¹⁸ | −0.207 | +276 | +251 | +187 | +219 | +246 | 1.22×10¹⁷ |
| 900 | 10¹⁹ | −0.202 | +275 | +242 | +180 | +211 | +244 | 1.18×10¹⁷ |
| 900 | 3×10¹⁹ | −0.188 | +271 | +217 | +161 | +187 | +236 | 1.08×10¹⁷ |
| 900 | 10²⁰ | −0.144 | +225 | +117 | +91 | +84 | +171 | 9.49×10¹⁶ |
| 900 | 3×10²⁰ | −0.061 | +22 | −21 | +3 | −41 | +3 | 1.22×10¹⁷ |
| 900 | 10²¹ | +0.113 | −183 | −22 | +74 | −21 | −66 | 1.61×10¹⁷ |

With four different tenths of the k-points left out of the fit, the mean S at 300 K and 10¹⁹ electrons per cm³ is −410.3, −410.1, −410.1 and −410.0.

### Ordering F1-21

#### From the bands alone

The Seebeck coefficient S is the mean entropy that a carrier takes with it, over its charge. It depends on how the time between collisions changes with energy, and not on its size, so with few carriers, all of one kind, the bands nearly settle it. Rigid bands are filled to each doping. Two simple models show how much it hangs on the scattering: one time for all carriers, and a rate in proportion to the density of states, as sound waves give. σ/τ is the conductivity for each second of that one time. A mean S is tr(σS)/tr σ, in which each direction counts by its conductivity, so off-diagonal terms can put it outside the three entries shown. The second model's rate can turn the sign of S, which is that model's doing and no prediction. Where heat excites about as many carriers as the doping gives, electrons and holes cancel in S, which then hangs on the gap and on the ratio of their times.

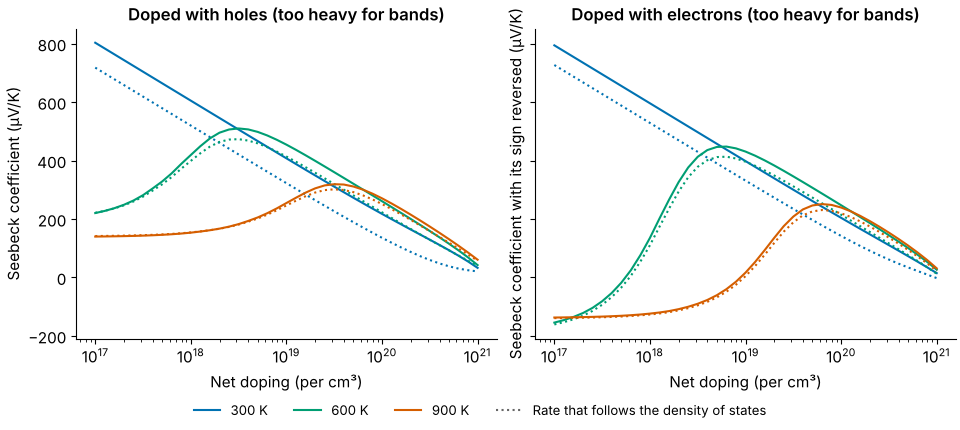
The Seebeck coefficient of ordering F1-21 of ZnCr2CuI2Br8 (F1) from its bands alone, for grains side by side. Solid lines give every carrier the same time between collisions, and dotted ones a rate of scattering in proportion to the density of states. Where the carriers are too heavy for bands, the values are only formal.

With holes, which are too heavy for band transport, so that these are formal values, BoltzTraP2's sums give the following, with S in μV/K:

| T (K) | Net doping per cm³ | Fermi level into the band (eV) | S xx | S yy | S zz | Mean S | Mean S in the second model | σ/τ (S/(m s)) |
| --- | --- | --- | --- | --- | --- | --- | --- | --- |
| 300 | 10¹⁷ | −0.182 | +814 | +818 | +780 | +803 | +718 | 5.72×10¹⁴ |
| 300 | 3×10¹⁷ | −0.154 | +719 | +724 | +685 | +709 | +624 | 1.72×10¹⁵ |
| 300 | 10¹⁸ | −0.123 | +616 | +620 | +581 | +605 | +520 | 5.72×10¹⁵ |
| 300 | 3×10¹⁸ | −0.094 | +521 | +526 | +487 | +511 | +426 | 1.71×10¹⁶ |
| 300 | 10¹⁹ | −0.063 | +418 | +423 | +384 | +408 | +323 | 5.65×10¹⁶ |
| 300 | 3×10¹⁹ | −0.033 | +326 | +330 | +291 | +315 | +231 | 1.65×10¹⁷ |
| 300 | 10²⁰ | +0.001 | +228 | +232 | +192 | +218 | +136 | 5.10×10¹⁷ |
| 300 | 3×10²⁰ | +0.037 | +143 | +147 | +105 | +133 | +63 | 1.28×10¹⁸ |
| 300 | 10²¹ | +0.090 | +39 | +46 | +2 | +33 | +21 | 2.63×10¹⁸ |
| 600 | 10¹⁷ | −0.320 | +150 | +364 | +314 | +220 | +221 | 3.92×10¹⁵ |
| 600 | 3×10¹⁷ | −0.314 | +211 | +406 | +357 | +277 | +273 | 4.11×10¹⁵ |
| 600 | 10¹⁸ | −0.293 | +376 | +501 | +457 | +419 | +399 | 5.15×10¹⁵ |
| 600 | 3×10¹⁸ | −0.253 | +501 | +539 | +504 | +509 | +473 | 9.91×10¹⁵ |
| 600 | 10¹⁹ | −0.193 | +458 | +468 | +437 | +455 | +414 | 2.99×10¹⁶ |
| 600 | 3×10¹⁹ | −0.136 | +370 | +377 | +346 | +365 | +324 | 8.80×10¹⁶ |
| 600 | 10²⁰ | −0.072 | +266 | +273 | +242 | +261 | +223 | 2.81×10¹⁷ |
| 600 | 3×10²⁰ | −0.008 | +168 | +175 | +145 | +164 | +133 | 7.55×10¹⁷ |
| 600 | 10²¹ | +0.081 | +43 | +55 | +27 | +42 | +39 | 1.69×10¹⁸ |
| 900 | 10¹⁷ | −0.324 | +87 | +269 | +194 | +140 | +142 | 3.52×10¹⁶ |
| 900 | 3×10¹⁷ | −0.324 | +90 | +271 | +196 | +143 | +145 | 3.53×10¹⁶ |
| 900 | 10¹⁸ | −0.321 | +101 | +278 | +205 | +153 | +154 | 3.56×10¹⁶ |
| 900 | 3×10¹⁸ | −0.314 | +131 | +296 | +227 | +181 | +179 | 3.68×10¹⁶ |
| 900 | 10¹⁹ | −0.291 | +216 | +338 | +283 | +255 | +247 | 4.28×10¹⁶ |
| 900 | 3×10¹⁹ | −0.239 | +304 | +355 | +323 | +319 | +302 | 7.11×10¹⁶ |
| 900 | 10²⁰ | −0.151 | +268 | +287 | +265 | +271 | +251 | 1.96×10¹⁷ |
| 900 | 3×10²⁰ | −0.059 | +177 | +193 | +174 | +179 | +163 | 5.28×10¹⁷ |
| 900 | 10²¹ | +0.066 | +53 | +79 | +68 | +61 | +57 | 1.24×10¹⁸ |

With four different tenths of the k-points left out of the fit, the mean S at 300 K and 10¹⁹ holes per cm³ is +407.6, +407.9, +407.1 and +407.5.

With electrons, which are too heavy for band transport, so that these are formal values, BoltzTraP2's sums give the following, with S in μV/K:

| T (K) | Net doping per cm³ | Fermi level into the band (eV) | S xx | S yy | S zz | Mean S | Mean S in the second model | σ/τ (S/(m s)) |
| --- | --- | --- | --- | --- | --- | --- | --- | --- |
| 300 | 10¹⁷ | −0.189 | −807 | −769 | −793 | −795 | −727 | 3.44×10¹⁴ |
| 300 | 3×10¹⁷ | −0.160 | −712 | −675 | −699 | −700 | −633 | 1.03×10¹⁵ |
| 300 | 10¹⁸ | −0.129 | −608 | −571 | −595 | −596 | −529 | 3.44×10¹⁵ |
| 300 | 3×10¹⁸ | −0.101 | −514 | −477 | −501 | −502 | −434 | 1.03×10¹⁶ |
| 300 | 10¹⁹ | −0.069 | −410 | −373 | −398 | −398 | −332 | 3.39×10¹⁶ |
| 300 | 3×10¹⁹ | −0.040 | −316 | −279 | −305 | −305 | −239 | 9.90×10¹⁶ |
| 300 | 10²⁰ | −0.006 | −215 | −178 | −209 | −204 | −142 | 3.01×10¹⁷ |
| 300 | 3×10²⁰ | +0.030 | −123 | −86 | −128 | −115 | −64 | 7.24×10¹⁷ |
| 300 | 10²¹ | +0.088 | −22 | +19 | −34 | −15 | +2 | 1.28×10¹⁸ |
| 600 | 10¹⁷ | −0.325 | +81 | +312 | +262 | +154 | +161 | 3.80×10¹⁵ |
| 600 | 3×10¹⁷ | −0.319 | +13 | +256 | +206 | +87 | +99 | 3.73×10¹⁵ |
| 600 | 10¹⁸ | −0.298 | −198 | +44 | +1 | −135 | −110 | 3.88×10¹⁵ |
| 600 | 3×10¹⁸ | −0.257 | −431 | −304 | −335 | −406 | −372 | 6.10×10¹⁵ |
| 600 | 10¹⁹ | −0.198 | −439 | −399 | −428 | −431 | −396 | 1.72×10¹⁶ |
| 600 | 3×10¹⁹ | −0.141 | −357 | −328 | −358 | −350 | −316 | 5.02×10¹⁶ |
| 600 | 10²⁰ | −0.076 | −254 | −226 | −256 | −247 | −215 | 1.59×10¹⁷ |
| 600 | 3×10²⁰ | −0.012 | −155 | −127 | −160 | −149 | −121 | 4.17×10¹⁷ |
| 600 | 10²¹ | +0.080 | −32 | −2 | −39 | −27 | −13 | 8.58×10¹⁷ |
| 900 | 10¹⁷ | −0.326 | +84 | +267 | +192 | +137 | +139 | 3.51×10¹⁶ |
| 900 | 3×10¹⁷ | −0.325 | +81 | +265 | +189 | +134 | +136 | 3.50×10¹⁶ |
| 900 | 10¹⁸ | −0.323 | +70 | +257 | +181 | +124 | +127 | 3.47×10¹⁶ |
| 900 | 3×10¹⁸ | −0.316 | +38 | +234 | +154 | +93 | +98 | 3.41×10¹⁶ |
| 900 | 10¹⁹ | −0.293 | −67 | +141 | +56 | −17 | −5 | 3.40×10¹⁶ |
| 900 | 3×10¹⁹ | −0.240 | −229 | −84 | −150 | −202 | −182 | 4.47×10¹⁶ |
| 900 | 10²⁰ | −0.152 | −247 | −205 | −236 | −239 | −220 | 1.10×10¹⁷ |
| 900 | 3×10²⁰ | −0.059 | −163 | −140 | −165 | −158 | −141 | 2.87×10¹⁷ |
| 900 | 10²¹ | +0.070 | −35 | −16 | −40 | −31 | −22 | 6.17×10¹⁷ |

With four different tenths of the k-points left out of the fit, the mean S at 300 K and 10¹⁹ electrons per cm³ is −399.3, −398.1, −398.1 and −398.6.

#### Limits

The error bar on a Seebeck coefficient from the bands alone is its largest change when a tenth of the k-points is left out of the fit. That covers the sampling alone, and not the functional or the model. Along (0.97, −0.26, −0.02) and (0.02, 0.00, 1.00) the holes' mass is over 3, so their motion that way would be by hopping, and band transport's values along it aren't to be believed. Along (0.86, −0.18, −0.47) and [1 −1 2] the electrons' mass is over 3, so their motion that way would be by hopping, and band transport's values along it aren't to be believed. Heat excites so many carriers across this gap that a net doping of 10¹⁷ means 5.5×10¹⁷ holes or 5.5×10¹⁷ electrons per cm³ at 300 K, and the masses are for those. Spin–orbit coupling is left out of F1-1, F1-205 and F1-21, though heavy elements make up much of a band edge in the run that relaxed the cell, so that side's mass is uncertain. U − J is 2.2 eV on Cr d, as fixed by matching HSE06's moment in this compound. For F1-1: The moments were started parallel, as in the lowest of the calculated orders that fit this cell, with a net 6 μB. The cell ended with 5.0 μB, so some have changed size or turned. That state is kept at every temperature. That parts the two spins' edges by 667 meV for holes and over 1.2 eV for electrons. For F1-205: The moments were started parallel, which needn't be the lowest order, and the cell ended with 12.0 μB. The relaxed orderings of this polymorph have up to 14 in as many atoms, so some moments here are smaller or opposed. That state is kept at every temperature. That parts the two spins' edges by 206 meV for holes and 297 meV for electrons. For F1-21: The moments were started parallel, which needn't be the lowest order, with a net 13 μB. The cell ended with 12.0 μB, so some have changed size or turned. That state is kept at every temperature. That parts the two spins' edges by 48 meV for holes and 89 meV for electrons. Once heat disorders the moments both spins would count alike, which can double a band's effective density of states and add up to (k/e) ln 2 to the size of its Seebeck coefficient. Any open shell's filling is the one in which the run settled, and wasn't compared with others. No power factor is given. Moments that heat has disordered would scatter the carriers and change their bands, which this calculation leaves out. The bands are taken as rigid, and as they are at 0 K. Whether the crystal can be doped so far, or survives these temperatures, isn't decided here.
